# Simulated properties of LuGa2W3, polymorph S3

LuGa2W3 is treated as an alloy, with no charges. A structure search gave the polymorphs and their orderings their names. “The learned potential” is the interatomic potential of that search. PET-MAD and PET-OMat are open learned potentials, and are named wherever they're used. Our DFT code, like VASP, is a plane-wave DFT code. These logs supplement a report on the compound, whose other calculations supply the inputs that aren't derived here.

S3, an ordered state, as relaxed in r²SCAN+rVV10 with no U, in fractional coordinates:
P-1; a 6.568, b 9.396, c 14.287, α 87.7, β 83.4, γ 69.5
Lu 2i 0.276 0.374 0.149
Lu 2i 0.475 0.120 0.857
Lu 2i 0.026 0.874 0.148
Lu 2i 0.223 0.626 0.852
Ga 2i 0.633 0.125 0.213
Ga 2i 0.295 0.873 0.961
Ga 2i 0.115 0.374 0.788
Ga 2i 0.383 0.626 0.212
Ga 2i 0.885 0.624 0.038
Ga 2i 0.472 0.624 0.038
Ga 2i 0.136 0.125 0.213
Ga 2i 0.851 0.873 0.961
W 2i 0.188 0.375 0.498
W 2i 0.478 0.375 0.339
W 2i 0.273 0.125 0.661
W 2i 0.562 0.125 0.502
W 2i 0.350 0.125 0.351
W 2i 0.400 0.375 0.650
W 2i 0.938 0.875 0.498
W 2i 0.228 0.875 0.339
W 2i 0.022 0.625 0.661
W 2i 0.312 0.625 0.501
W 2i 0.100 0.625 0.350
W 2i 0.150 0.875 0.649
Lu has 14 or 15 neighbours at 2.87–3.66 Å (uncounted ones from 3.26); Ga has 9 or 10 neighbours at 2.47–3.32 Å (uncounted ones from 2.92); W has 10 to 14 neighbours at 2.55–3.29 Å (uncounted ones from 3.28).

A calculation below may use another cell or other axes, or relax the structure again.

## Charges and bonding of LuGa2W3 in polymorph S3

It is one ordered structure, in space group P-1.

Bader's analysis divides space at the surfaces across which the electron density has no gradient, so that each nucleus has a basin. The basins were found in the density of all electrons, rebuilt from the projector-augmented waves, with the weights of Yu and Trinkle in critic2. The smooth valence density was then added up in them, since a grid can't resolve the cusps at the nuclei.

The cell has 48 atoms, and these vectors in Å, which fix the axes x, y and z and all fractional coordinates: a₁ = (6.5675, 0.0000, 0.0000); a₂ = (3.2832, 8.8038, 0.0000); a₃ = (1.6385, 0.0043, 14.1925). The density is that of r²SCAN+rVV10 in VASP at 600 eV, on a 4×3×2 mesh of k-points, and is tabulated on a grid of 120×160×240 points.

```
       N       E                     dE             d eps       ncg     rms          rms(c)
DAV:   1    -0.176094952871E+04   -0.17609E+04   -0.12185E-03 14715   0.441E-02    0.216E-02
DAV:   2    -0.176094954111E+04   -0.12406E-04   -0.14059E-04  9585   0.126E-02    0.209E-02
DAV:   3    -0.176094954237E+04   -0.12550E-05   -0.22795E-05  8595   0.652E-03    0.202E-02
DAV:   4    -0.176094954178E+04    0.58784E-06   -0.57989E-06  8295   0.615E-03    0.193E-02
DAV:   5    -0.176094953675E+04    0.50330E-05   -0.24570E-06  8055   0.622E-03
   1 F= -.17609495E+04 E0= -.17609232E+04  d E =-.526599E-01
```

This is critic2's table, with the atoms in order of atomic number. Volumes are in bohr³, each of 0.14818 Å³. The last column has the valence electrons in each basin, and the columns cp, ncp and mult, which label the sites, aren't used. Nor are Pop and Lap, the sums of the whole density and its Laplacian, which the cusps spoil.

```
* Integrated atomic properties
# Integrable properties 1 to 4
# Id   cp   ncp   Name  Z   mult     Volume            Pop             Lap          electrons
  1    1    1      Ga   31  --   1.17269315E+02  3.92642433E+01 -5.63481055E+00  1.37841495E+01
  2    2    2      Ga   31  --   1.35120980E+02  3.04128766E+01  4.73756779E-01  1.35981705E+01
  3    3    3      Ga   31  --   1.19030068E+02  3.30696767E+01  1.54523489E+01  1.37812447E+01
  4    4    2      Ga   31  --   1.35120980E+02  3.04128766E+01  4.73756793E-01  1.35981705E+01
  5    5    4      Ga   31  --   1.18760900E+02  3.84824735E+01 -3.66802082E+01  1.37787493E+01
  6    6    5      Ga   31  --   1.32177323E+02  3.31344138E+01  3.24428804E-01  1.35380950E+01
  7    7    5      Ga   31  --   1.32177323E+02  3.31344138E+01  3.24428803E-01  1.35380950E+01
  8    8    6      Ga   31  --   1.32512502E+02  3.09187927E+01  2.51773748E+01  1.35410615E+01
  9    9    7      Ga   31  --   1.17365052E+02  3.23659187E+01 -2.49471742E-01  1.37847366E+01
  10   10   8      Ga   31  --   1.35401424E+02  3.06776847E+01  8.33124402E-01  1.36022693E+01
  11   11   4      Ga   31  --   1.18760900E+02  3.84824735E+01 -3.66802088E+01  1.37787493E+01
  12   12   8      Ga   31  --   1.35401424E+02  3.06776847E+01  8.33124400E-01  1.36022693E+01
  13   13   3      Ga   31  --   1.19030068E+02  3.30696767E+01  1.54523489E+01  1.37812447E+01
  14   14   6      Ga   31  --   1.32512502E+02  3.09187927E+01  2.51773749E+01  1.35410615E+01
  15   15   1      Ga   31  --   1.17269315E+02  3.92642433E+01 -5.63481056E+00  1.37841495E+01
  16   16   7      Ga   31  --   1.17365052E+02  3.23659187E+01 -2.49471726E-01  1.37847366E+01
  17   17   9      Lu   71  --   1.01333578E+02  6.87726454E+01 -4.15089934E+01  2.35454975E+01
  18   18   10     Lu   71  --   1.02061670E+02  6.74040022E+01 -1.93893614E+00  2.35363641E+01
  19   19   11     Lu   71  --   1.00685922E+02  6.73484361E+01  2.22338885E+00  2.35466441E+01
  20   20   12     Lu   71  --   1.00216058E+02  6.71526731E+01 -4.74833358E+00  2.35436349E+01
  21   21   12     Lu   71  --   1.00216058E+02  6.71526731E+01 -4.74833356E+00  2.35436349E+01
  22   22   11     Lu   71  --   1.00685922E+02  6.73484361E+01  2.22338885E+00  2.35466441E+01
  23   23   10     Lu   71  --   1.02061670E+02  6.74040022E+01 -1.93893612E+00  2.35363641E+01
  24   24   9      Lu   71  --   1.01333578E+02  6.87726454E+01 -4.15089936E+01  2.35454975E+01
  25   25   13     W    74  --   1.06249614E+02  7.11295557E+01  1.51047695E+01  1.39323378E+01
  26   26   14     W    74  --   1.20678837E+02  7.13822875E+01 -2.48187312E+01  1.41089185E+01
  27   27   15     W    74  --   1.20776982E+02  7.18045523E+01 -3.09197427E+01  1.40964044E+01
  28   28   16     W    74  --   1.06062424E+02  7.06923594E+01 -2.14758559E+00  1.39270261E+01
  29   29   17     W    74  --   1.11858423E+02  7.89793982E+01  4.04844945E+01  1.40707874E+01
  30   30   18     W    74  --   1.12868454E+02  6.06407726E+02 -2.74207299E+02  1.40765503E+01
  31   31   19     W    74  --   1.06195793E+02  7.07778280E+01  9.03161546E-01  1.39310457E+01
  32   32   20     W    74  --   1.20784415E+02  7.13225387E+01 -2.90556183E+01  1.40966827E+01
  33   33   21     W    74  --   1.20774493E+02  7.12845105E+01 -1.53154048E+01  1.41111668E+01
  34   34   22     W    74  --   1.06120906E+02  7.13453428E+01 -1.25462065E+01  1.39266974E+01
  35   35   23     W    74  --   1.12023672E+02  1.83157516E+02  3.86392938E+02  1.40663493E+01
  36   36   24     W    74  --   1.12504022E+02  1.10056189E+02 -7.59844409E+00  1.40754226E+01
  37   37   22     W    74  --   1.06120906E+02  7.13453428E+01 -1.25462065E+01  1.39266974E+01
  38   38   21     W    74  --   1.20774493E+02  7.12845105E+01 -1.53154048E+01  1.41111668E+01
  39   39   20     W    74  --   1.20784415E+02  7.13225387E+01 -2.90556183E+01  1.40966827E+01
  40   40   19     W    74  --   1.06195793E+02  7.07778280E+01  9.03161546E-01  1.39310457E+01
  41   41   24     W    74  --   1.12504022E+02  1.10056189E+02 -7.59844414E+00  1.40754226E+01
  42   42   23     W    74  --   1.12023672E+02  1.83157516E+02  3.86392938E+02  1.40663493E+01
  43   43   16     W    74  --   1.06062424E+02  7.06923594E+01 -2.14758557E+00  1.39270261E+01
  44   44   15     W    74  --   1.20776982E+02  7.18045523E+01 -3.09197427E+01  1.40964044E+01
  45   45   14     W    74  --   1.20678837E+02  7.13822875E+01 -2.48187312E+01  1.41089185E+01
  46   46   13     W    74  --   1.06249614E+02  7.11295557E+01  1.51047695E+01  1.39323378E+01
  47   47   18     W    74  --   1.12868454E+02  6.06407726E+02 -2.74207300E+02  1.40765503E+01
  48   48   17     W    74  --   1.11858423E+02  7.89793982E+01  4.04844944E+01  1.40707874E+01
------------------------------------------------------------------------------------------------
  Sum                            5.53766565E+03  4.17468728E+03 -1.46464174E-10  7.44000012E+02
```

critic2 took 14.0 s, reading the grids included, with 16 threads (AMD EPYC).

The basins hold 744.000 of the cell's 744 valence electrons, and fill 820.60 of its 820.60 Å³. An atom's charge is the valence count that the calculation gives it, less the electrons N in its basin. Its radius is that of a sphere of the basin's volume.

| Site | Atoms | Fractional position | Valence | N | Charge (e) | Volume (Å³) | Radius (Å) |
| --- | --- | --- | --- | --- | --- | --- | --- |
| Lu1 | 2 | 0.276 0.374 0.149 | 25 | 23.546 | +1.454 | 15.02 | 1.53 |
| Lu2 | 2 | 0.475 0.120 0.857 | 25 | 23.536 | +1.464 | 15.12 | 1.53 |
| Lu3 | 2 | 0.026 0.874 0.148 | 25 | 23.547 | +1.453 | 14.92 | 1.53 |
| Lu4 | 2 | 0.223 0.626 0.852 | 25 | 23.544 | +1.456 | 14.85 | 1.52 |
| Ga1 | 2 | 0.633 0.125 0.213 | 13 | 13.784 | -0.784 | 17.38 | 1.61 |
| Ga2 | 2 | 0.295 0.873 0.961 | 13 | 13.598 | -0.598 | 20.02 | 1.68 |
| Ga3 | 2 | 0.115 0.374 0.788 | 13 | 13.781 | -0.781 | 17.64 | 1.61 |
| Ga4 | 2 | 0.383 0.626 0.212 | 13 | 13.779 | -0.779 | 17.60 | 1.61 |
| Ga5 | 2 | 0.885 0.624 0.038 | 13 | 13.538 | -0.538 | 19.59 | 1.67 |
| Ga6 | 2 | 0.472 0.624 0.038 | 13 | 13.541 | -0.541 | 19.64 | 1.67 |
| Ga7 | 2 | 0.136 0.125 0.213 | 13 | 13.785 | -0.785 | 17.39 | 1.61 |
| Ga8 | 2 | 0.851 0.873 0.961 | 13 | 13.602 | -0.602 | 20.06 | 1.69 |
| W1 | 2 | 0.188 0.375 0.498 | 14 | 13.932 | +0.068 | 15.74 | 1.55 |
| W2 | 2 | 0.478 0.375 0.339 | 14 | 14.109 | -0.109 | 17.88 | 1.62 |
| W3 | 2 | 0.273 0.125 0.661 | 14 | 14.096 | -0.096 | 17.90 | 1.62 |
| W4 | 2 | 0.562 0.125 0.502 | 14 | 13.927 | +0.073 | 15.72 | 1.55 |
| W5 | 2 | 0.350 0.125 0.351 | 14 | 14.071 | -0.071 | 16.58 | 1.58 |
| W6 | 2 | 0.400 0.375 0.650 | 14 | 14.077 | -0.077 | 16.73 | 1.59 |
| W7 | 2 | 0.938 0.875 0.498 | 14 | 13.931 | +0.069 | 15.74 | 1.55 |
| W8 | 2 | 0.228 0.875 0.339 | 14 | 14.097 | -0.097 | 17.90 | 1.62 |
| W9 | 2 | 0.022 0.625 0.661 | 14 | 14.111 | -0.111 | 17.90 | 1.62 |
| W10 | 2 | 0.312 0.625 0.501 | 14 | 13.927 | +0.073 | 15.73 | 1.55 |
| W11 | 2 | 0.100 0.625 0.350 | 14 | 14.066 | -0.066 | 16.60 | 1.58 |
| W12 | 2 | 0.150 0.875 0.649 | 14 | 14.075 | -0.075 | 16.67 | 1.58 |

For an error bar the charges were found again in r²SCAN with lighter settings: 500 eV, a 4×3×2 mesh, a grid of 96×144×200 points and no rVV10.

```
* Integrated atomic properties
# Integrable properties 1 to 4
# Id   cp   ncp   Name  Z   mult     Volume            Pop             Lap          electrons
  1    1    1      Ga   31  --   1.17261504E+02  3.05971195E+01 -1.29294031E+00  1.37813075E+01
  2    2    2      Ga   31  --   1.35110608E+02  3.09658461E+01  1.13326446E+00  1.35987690E+01
  3    3    3      Ga   31  --   1.19054851E+02  3.10017854E+01 -9.07132321E-01  1.37789746E+01
  4    4    2      Ga   31  --   1.35110608E+02  3.09658461E+01  1.13326446E+00  1.35987690E+01
  5    5    4      Ga   31  --   1.18742365E+02  3.08599446E+01 -3.02320450E+00  1.37756687E+01
  6    6    5      Ga   31  --   1.32297108E+02  3.07193277E+01 -1.37070091E+00  1.35403500E+01
  7    7    5      Ga   31  --   1.32297108E+02  3.07193277E+01 -1.37070091E+00  1.35403500E+01
  8    8    6      Ga   31  --   1.32711953E+02  3.06040651E+01  7.15278738E-01  1.35442179E+01
  9    9    7      Ga   31  --   1.17377152E+02  3.13791659E+01 -1.75541513E+00  1.37823078E+01
  10   10   8      Ga   31  --   1.35582063E+02  3.05124356E+01 -5.77804332E-02  1.36051762E+01
  11   11   4      Ga   31  --   1.18742365E+02  3.08599446E+01 -3.02320450E+00  1.37756687E+01
  12   12   8      Ga   31  --   1.35582063E+02  3.05124356E+01 -5.77804330E-02  1.36051762E+01
  13   13   3      Ga   31  --   1.19054851E+02  3.10017854E+01 -9.07132320E-01  1.37789746E+01
  14   14   6      Ga   31  --   1.32711953E+02  3.06040651E+01  7.15278739E-01  1.35442179E+01
  15   15   1      Ga   31  --   1.17261504E+02  3.05971195E+01 -1.29294031E+00  1.37813075E+01
  16   16   7      Ga   31  --   1.17377152E+02  3.13791659E+01 -1.75541513E+00  1.37823078E+01
  17   17   9      Lu   71  --   1.00954722E+02  6.61752737E+01  1.13048294E+00  2.35379070E+01
  18   18   10     Lu   71  --   1.01779184E+02  6.56409989E+01  1.90335221E-01  2.35302403E+01
  19   19   11     Lu   71  --   1.00351742E+02  6.46097439E+01  2.82740381E+00  2.35399413E+01
  20   20   12     Lu   71  --   1.00024967E+02  6.40389734E+01  9.32899392E-01  2.35386583E+01
  21   21   12     Lu   71  --   1.00024967E+02  6.40389734E+01  9.32899392E-01  2.35386583E+01
  22   22   11     Lu   71  --   1.00351742E+02  6.46097439E+01  2.82740381E+00  2.35399413E+01
  23   23   10     Lu   71  --   1.01779184E+02  6.56409989E+01  1.90335222E-01  2.35302403E+01
  24   24   9      Lu   71  --   1.00954722E+02  6.61752737E+01  1.13048294E+00  2.35379070E+01
  25   25   13     W    74  --   1.06248940E+02  7.62587761E+01  4.31364282E-01  1.39320384E+01
  26   26   14     W    74  --   1.21069831E+02  8.35090974E+01  2.74860488E+00  1.41206756E+01
  27   27   15     W    74  --   1.21178576E+02  7.86588828E+01  5.68730794E+00  1.41082118E+01
  28   28   16     W    74  --   1.06063654E+02  7.44046394E+01  3.78356461E-01  1.39268123E+01
  29   29   17     W    74  --   1.11637888E+02  7.27023150E+01 -2.30033615E+00  1.40661866E+01
  30   30   18     W    74  --   1.12631544E+02  7.40252799E+01 -2.45017281E+00  1.40716353E+01
  31   31   19     W    74  --   1.06197910E+02  7.45760045E+01  6.66548124E-01  1.39309014E+01
  32   32   20     W    74  --   1.21201350E+02  8.27721938E+01 -2.94541863E-01  1.41088705E+01
  33   33   21     W    74  --   1.21159917E+02  8.46510797E+01  2.46897426E+00  1.41227492E+01
  34   34   22     W    74  --   1.06122834E+02  7.73881944E+01 -8.01109332E-01  1.39265215E+01
  35   35   23     W    74  --   1.11800078E+02  7.44737488E+01 -2.21192447E+00  1.40614411E+01
  36   36   24     W    74  --   1.12272085E+02  7.36757813E+01 -2.84556229E+00  1.40704462E+01
  37   37   22     W    74  --   1.06122834E+02  7.73881944E+01 -8.01109332E-01  1.39265215E+01
  38   38   21     W    74  --   1.21159917E+02  8.46510797E+01  2.46897426E+00  1.41227492E+01
  39   39   20     W    74  --   1.21201350E+02  8.27721938E+01 -2.94541863E-01  1.41088705E+01
  40   40   19     W    74  --   1.06197910E+02  7.45760045E+01  6.66548124E-01  1.39309014E+01
  41   41   24     W    74  --   1.12272085E+02  7.36757813E+01 -2.84556229E+00  1.40704462E+01
  42   42   23     W    74  --   1.11800078E+02  7.44737488E+01 -2.21192447E+00  1.40614411E+01
  43   43   16     W    74  --   1.06063654E+02  7.44046394E+01  3.78356461E-01  1.39268123E+01
  44   44   15     W    74  --   1.21178576E+02  7.86588828E+01  5.68730794E+00  1.41082118E+01
  45   45   14     W    74  --   1.21069831E+02  8.35090974E+01  2.74860488E+00  1.41206756E+01
  46   46   13     W    74  --   1.06248940E+02  7.62587761E+01  4.31364282E-01  1.39320384E+01
  47   47   18     W    74  --   1.12631544E+02  7.40252799E+01 -2.45017281E+00  1.40716353E+01
  48   48   17     W    74  --   1.11637888E+02  7.27023150E+01 -2.30033615E+00  1.40661866E+01
------------------------------------------------------------------------------------------------
  Sum                            5.53766565E+03  2.86840135E+03  9.18776166E-12  7.44000017E+02
```

critic2 took 8.5 s, reading the grids included, with 16 threads (AMD EPYC).

The error bar is the size of the change in each element's mean. It covers the settings, but neither the functional nor the choice of how to divide space. The runs have the same k-points, so it doesn't cover those either.

| Element | First run (e) | Lighter settings (e) | ± |
| --- | --- | --- | --- |
| Lu | +1.457 | +1.463 | 0.006 |
| Ga | -0.676 | -0.676 | 0.000 |
| W | -0.035 | -0.037 | 0.002 |

Hirshfeld's rule divides space otherwise. It shares the density at each point among the atoms in proportion to their free, neutral densities, and usually gives smaller charges. Here it was applied to the smooth valence density of the first run.

```
* Integrated atomic properties
# Integrable properties 1 to 4
# Id   cp   ncp   Name  Z   mult     Volume            Pop             Lap          electrons
  1    1    1      Ga   31  --   9.51561598E+01  3.85367085E+01 -7.33761092E-01  1.30774276E+01
  2    2    2      Ga   31  --   1.11636501E+02  2.98437026E+01 -4.44698125E-01  1.30524331E+01
  3    3    3      Ga   31  --   9.60785273E+01  3.23426434E+01  2.33569640E-02  1.30743199E+01
  4    4    2      Ga   31  --   1.11636501E+02  2.98437026E+01 -4.44698125E-01  1.30524331E+01
  5    5    4      Ga   31  --   9.60735717E+01  3.77580635E+01 -1.12133012E-01  1.30744337E+01
  6    6    5      Ga   31  --   1.11234887E+02  3.26217061E+01 -4.75900117E-01  1.30483372E+01
  7    7    5      Ga   31  --   1.11234887E+02  3.26217061E+01 -4.75900118E-01  1.30483372E+01
  8    8    6      Ga   31  --   1.11246942E+02  3.04033478E+01 -4.25950136E-01  1.30485109E+01
  9    9    7      Ga   31  --   9.51536054E+01  3.16375536E+01 -5.76737358E-01  1.30771880E+01
  10   10   8      Ga   31  --   1.11633752E+02  3.01044094E+01 -4.60607954E-01  1.30524463E+01
  11   11   4      Ga   31  --   9.60735717E+01  3.77580635E+01 -1.12133012E-01  1.30744337E+01
  12   12   8      Ga   31  --   1.11633752E+02  3.01044094E+01 -4.60607954E-01  1.30524463E+01
  13   13   3      Ga   31  --   9.60785273E+01  3.23426434E+01  2.33569640E-02  1.30743199E+01
  14   14   6      Ga   31  --   1.11246942E+02  3.04033478E+01 -4.25950136E-01  1.30485109E+01
  15   15   1      Ga   31  --   9.51561598E+01  3.85367085E+01 -7.33761092E-01  1.30774276E+01
  16   16   7      Ga   31  --   9.51536054E+01  3.16375536E+01 -5.76737358E-01  1.30771880E+01
  17   17   9      Lu   71  --   1.48830820E+02  7.01244025E+01  1.18156947E+00  2.48312448E+01
  18   18   10     Lu   71  --   1.49953412E+02  6.87583414E+01  1.24874254E+00  2.48268617E+01
  19   19   11     Lu   71  --   1.47405164E+02  6.87023834E+01  1.20012536E+00  2.48336798E+01
  20   20   12     Lu   71  --   1.46499246E+02  6.85098707E+01  1.29328569E+00  2.48331818E+01
  21   21   12     Lu   71  --   1.46499246E+02  6.85098707E+01  1.29328569E+00  2.48331818E+01
  22   22   11     Lu   71  --   1.47405164E+02  6.87023834E+01  1.20012536E+00  2.48336798E+01
  23   23   10     Lu   71  --   1.49953412E+02  6.87583414E+01  1.24874254E+00  2.48268617E+01
  24   24   9      Lu   71  --   1.48830820E+02  7.01244025E+01  1.18156947E+00  2.48312448E+01
  25   25   13     W    74  --   1.07392370E+02  7.11812981E+01  7.80325918E-01  1.39844354E+01
  26   26   14     W    74  --   1.17595341E+02  7.12776934E+01  6.07143215E-01  1.40193700E+01
  27   27   15     W    74  --   1.17926425E+02  7.17109104E+01  5.96577949E-01  1.40171138E+01
  28   28   16     W    74  --   1.07317146E+02  7.07494312E+01  2.99837373E-01  1.39844281E+01
  29   29   17     W    74  --   1.11552420E+02  7.89421076E+01  2.29945152E-02  1.40408991E+01
  30   30   18     W    74  --   1.12199542E+02  6.06363241E+02 -5.19764739E+00  1.40392256E+01
  31   31   19     W    74  --   1.07366923E+02  7.08309360E+01  1.36040504E-01  1.39845088E+01
  32   32   20     W    74  --   1.17900042E+02  7.12283934E+01  5.97387681E-01  1.40168861E+01
  33   33   21     W    74  --   1.17644517E+02  7.11781198E+01  5.87272664E-01  1.40198731E+01
  34   34   22     W    74  --   1.07379202E+02  7.14026689E+01  9.64489305E-01  1.39843589E+01
  35   35   23     W    74  --   1.11785789E+02  1.83122858E+02 -8.06203640E-01  1.40392584E+01
  36   36   24     W    74  --   1.11870522E+02  1.10012850E+02 -3.05510310E-01  1.40395834E+01
  37   37   22     W    74  --   1.07379202E+02  7.14026689E+01  9.64489305E-01  1.39843589E+01
  38   38   21     W    74  --   1.17644517E+02  7.11781198E+01  5.87272664E-01  1.40198731E+01
  39   39   20     W    74  --   1.17900042E+02  7.12283934E+01  5.97387681E-01  1.40168861E+01
  40   40   19     W    74  --   1.07366923E+02  7.08309360E+01  1.36040504E-01  1.39845088E+01
  41   41   24     W    74  --   1.11870522E+02  1.10012850E+02 -3.05510310E-01  1.40395834E+01
  42   42   23     W    74  --   1.11785789E+02  1.83122858E+02 -8.06203639E-01  1.40392584E+01
  43   43   16     W    74  --   1.07317146E+02  7.07494312E+01  2.99837373E-01  1.39844281E+01
  44   44   15     W    74  --   1.17926425E+02  7.17109104E+01  5.96577949E-01  1.40171138E+01
  45   45   14     W    74  --   1.17595341E+02  7.12776934E+01  6.07143214E-01  1.40193700E+01
  46   46   13     W    74  --   1.07392370E+02  7.11812981E+01  7.80325918E-01  1.39844354E+01
  47   47   18     W    74  --   1.12199542E+02  6.06363241E+02 -5.19764738E+00  1.40392256E+01
  48   48   17     W    74  --   1.11552420E+02  7.89421076E+01  2.29945151E-02  1.40408991E+01
------------------------------------------------------------------------------------------------
  Sum                            5.53766565E+03  4.17468728E+03  1.97831885E-08  7.44000012E+02
```

critic2 took 35.6 s, reading the grids included, with 16 threads (AMD EPYC).

| Element | Valence | Mean N | Hirshfeld charge (e) | Bader charge (e) |
| --- | --- | --- | --- | --- |
| Lu | 25 | 24.831 | +0.169 | +1.457 |
| Ga | 13 | 13.063 | -0.063 | -0.676 |
| W | 14 | 14.014 | -0.014 | -0.035 |

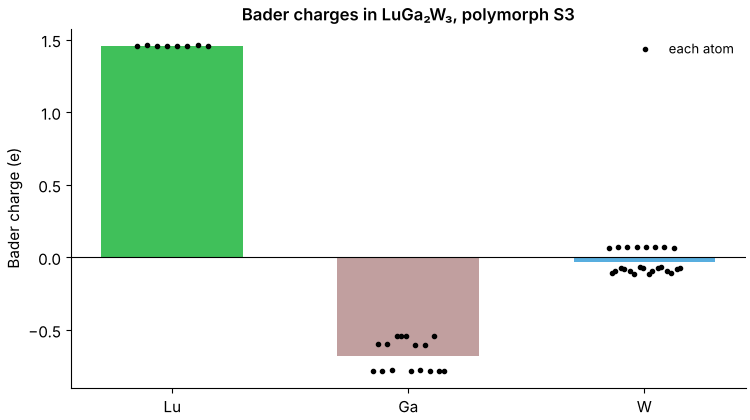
The Bader charge of each atom (dots) and each element's mean (bars).

Neighbours are pairs with no third atom in the sphere that they span, and within 1.2 times either atom's nearest distance, with each distance scaled by the two covalent radii. A contact with under a fifth of the density of the densest one between the same elements is left out, as is one whose line dips twice. Along each pair's straight line the density of all electrons was interpolated, and its least value found. That lies close to the bond critical point of an unbent bond. It is low where closed shells touch, and higher where electrons are shared. Its place divides the distance into two radii.

| Pair | Distance (Å) | In the cell | Least density (e/Å³) | First radius (Å) | Second radius (Å) |
| --- | --- | --- | --- | --- | --- |
| W4–W5 | 2.697 | 2 | 0.455 | 1.35 | 1.35 |
| W5–W7 | 2.699 | 2 | 0.453 | 1.35 | 1.35 |
| W10–W11 | 2.700 | 2 | 0.453 | 1.35 | 1.35 |
| W12–W7 | 2.701 | 2 | 0.452 | 1.35 | 1.35 |
| W12–W4 | 2.702 | 2 | 0.451 | 1.35 | 1.35 |
| W10–W6 | 2.703 | 2 | 0.451 | 1.35 | 1.35 |
| W1–W11 | 2.704 | 2 | 0.449 | 1.35 | 1.35 |
| W1–W6 | 2.705 | 2 | 0.449 | 1.35 | 1.35 |
| W10–W10 | 2.744 | 1 | 0.415 | 1.37 | 1.37 |
| W1–W10 | 2.745 | 2 | 0.413 | 1.37 | 1.37 |
| W10–W4 | 2.745 | 2 | 0.413 | 1.37 | 1.37 |
| W1–W1 | 2.746 | 1 | 0.414 | 1.37 | 1.37 |
| W10–W7 | 2.746 | 2 | 0.414 | 1.37 | 1.37 |
| W1–W4 | 2.747 | 2 | 0.413 | 1.37 | 1.37 |
| W1–W7 | 2.747 | 2 | 0.412 | 1.37 | 1.37 |
| W7–W7 | 2.747 | 1 | 0.411 | 1.37 | 1.37 |
| W2–W5 | 2.748 | 2 | 0.426 | 1.37 | 1.37 |
| W4–W7 | 2.748 | 2 | 0.413 | 1.37 | 1.37 |
| W4–W4 | 2.748 | 1 | 0.411 | 1.37 | 1.37 |
| W5–W9 | 2.749 | 2 | 0.426 | 1.37 | 1.37 |
| W6–W8 | 2.749 | 2 | 0.427 | 1.37 | 1.37 |
| W2–W6 | 2.750 | 2 | 0.425 | 1.38 | 1.38 |
| W3–W5 | 2.750 | 2 | 0.427 | 1.38 | 1.38 |
| W3–W6 | 2.750 | 2 | 0.425 | 1.38 | 1.38 |
| W11–W2 | 2.750 | 2 | 0.426 | 1.38 | 1.38 |
| W11–W8 | 2.750 | 2 | 0.425 | 1.38 | 1.38 |
| W6–W9 | 2.751 | 2 | 0.425 | 1.38 | 1.38 |
| W12–W3 | 2.751 | 2 | 0.425 | 1.38 | 1.38 |
| W12–W9 | 2.751 | 2 | 0.424 | 1.38 | 1.38 |
| W12–W8 | 2.751 | 2 | 0.425 | 1.38 | 1.38 |
| W5–W8 | 2.752 | 2 | 0.424 | 1.38 | 1.38 |
| W11–W9 | 2.752 | 2 | 0.423 | 1.38 | 1.38 |
| W12–W2 | 2.752 | 2 | 0.425 | 1.38 | 1.38 |
| W11–W3 | 2.753 | 2 | 0.424 | 1.38 | 1.38 |
| W4–W8 | 2.790 | 2 | 0.396 | 1.40 | 1.40 |
| W3–W4 | 2.791 | 2 | 0.396 | 1.40 | 1.40 |
| W1–W2 | 2.792 | 2 | 0.396 | 1.40 | 1.40 |
| W1–W9 | 2.793 | 2 | 0.394 | 1.40 | 1.40 |
| W7–W8 | 2.793 | 2 | 0.395 | 1.40 | 1.40 |
| W10–W2 | 2.793 | 2 | 0.394 | 1.40 | 1.40 |
| W3–W7 | 2.794 | 2 | 0.394 | 1.40 | 1.40 |
| W10–W9 | 2.796 | 2 | 0.393 | 1.40 | 1.40 |
| W1–W5 | 3.037 | 2 | 0.292 | 1.49 | 1.55 |
| W4–W5 | 3.037 | 2 | 0.292 | 1.49 | 1.55 |
| W12–W7 | 3.039 | 2 | 0.291 | 1.55 | 1.49 |
| W11–W7 | 3.041 | 2 | 0.290 | 1.55 | 1.49 |
| W1–W11 | 3.044 | 2 | 0.290 | 1.49 | 1.55 |
| W4–W6 | 3.045 | 2 | 0.290 | 1.49 | 1.55 |
| W10–W12 | 3.045 | 2 | 0.290 | 1.49 | 1.55 |
| W10–W6 | 3.047 | 2 | 0.289 | 1.49 | 1.55 |
| W10–W2 | 3.183 | 2 | 0.261 | 1.59 | 1.59 |
| W1–W9 | 3.185 | 2 | 0.261 | 1.59 | 1.59 |
| W2–W4 | 3.186 | 2 | 0.261 | 1.59 | 1.59 |
| W7–W9 | 3.186 | 2 | 0.261 | 1.59 | 1.59 |
| W10–W8 | 3.186 | 2 | 0.261 | 1.59 | 1.59 |
| W1–W3 | 3.188 | 2 | 0.260 | 1.59 | 1.59 |
| W3–W4 | 3.189 | 2 | 0.260 | 1.59 | 1.59 |
| W7–W8 | 3.190 | 2 | 0.260 | 1.59 | 1.59 |
| W3–W8 | 3.279 | 2 | 0.243 | 1.64 | 1.64 |
| W2–W9 | 3.283 | 2 | 0.243 | 1.64 | 1.64 |
| W2–W9 | 3.285 | 2 | 0.242 | 1.64 | 1.64 |
| W3–W8 | 3.289 | 2 | 0.241 | 1.64 | 1.64 |
| Ga1–Ga2 | 2.475 | 2 | 0.385 | 1.24 | 1.24 |
| Ga7–Ga8 | 2.476 | 2 | 0.385 | 1.24 | 1.24 |
| Ga4–Ga6 | 2.486 | 2 | 0.380 | 1.24 | 1.24 |
| Ga3–Ga5 | 2.488 | 2 | 0.379 | 1.24 | 1.24 |
| Ga5–Ga8 | 2.496 | 2 | 0.368 | 1.25 | 1.25 |
| Ga6–Ga6 | 2.496 | 1 | 0.369 | 1.25 | 1.25 |
| Ga2–Ga6 | 2.497 | 2 | 0.367 | 1.25 | 1.25 |
| Ga5–Ga5 | 2.497 | 1 | 0.368 | 1.25 | 1.25 |
| Ga2–Ga8 | 2.498 | 2 | 0.365 | 1.25 | 1.25 |
| Ga5–Ga6 | 2.715 | 2 | 0.290 | 1.36 | 1.36 |
| Ga1–W5 | 2.548 | 2 | 0.408 | 1.20 | 1.35 |
| Ga7–W5 | 2.548 | 2 | 0.407 | 1.20 | 1.35 |
| Ga4–W11 | 2.552 | 2 | 0.404 | 1.20 | 1.35 |
| Ga3–W11 | 2.553 | 2 | 0.404 | 1.20 | 1.35 |
| Ga1–W12 | 2.558 | 2 | 0.401 | 1.20 | 1.36 |
| Ga7–W12 | 2.558 | 2 | 0.402 | 1.20 | 1.36 |
| Ga3–W6 | 2.561 | 2 | 0.400 | 1.20 | 1.36 |
| Ga4–W6 | 2.561 | 2 | 0.400 | 1.20 | 1.36 |
| Ga1–W3 | 2.834 | 2 | 0.286 | 1.45 | 1.39 |
| Ga7–W8 | 2.834 | 2 | 0.285 | 1.45 | 1.39 |
| Ga3–W3 | 2.841 | 2 | 0.283 | 1.45 | 1.39 |
| Ga4–W8 | 2.841 | 2 | 0.283 | 1.45 | 1.39 |
| Ga7–W9 | 2.841 | 2 | 0.284 | 1.45 | 1.39 |
| Ga1–W2 | 2.842 | 2 | 0.284 | 1.45 | 1.39 |
| Ga3–W9 | 2.852 | 2 | 0.281 | 1.45 | 1.40 |
| Ga4–W2 | 2.852 | 2 | 0.281 | 1.45 | 1.40 |
| Lu3–Ga4 | 2.874 | 2 | 0.203 | 1.41 | 1.47 |
| Lu3–Ga3 | 2.875 | 2 | 0.203 | 1.41 | 1.47 |
| Lu2–Ga1 | 2.878 | 2 | 0.202 | 1.41 | 1.47 |
| Lu2–Ga7 | 2.881 | 2 | 0.201 | 1.41 | 1.47 |
| Lu1–Ga1 | 2.886 | 2 | 0.199 | 1.41 | 1.47 |
| Lu1–Ga7 | 2.887 | 2 | 0.199 | 1.41 | 1.47 |
| Lu1–Ga4 | 2.893 | 2 | 0.197 | 1.42 | 1.48 |
| Lu1–Ga3 | 2.895 | 2 | 0.197 | 1.42 | 1.48 |
| Lu4–Ga7 | 2.896 | 2 | 0.199 | 1.42 | 1.48 |
| Lu4–Ga1 | 2.899 | 2 | 0.199 | 1.42 | 1.48 |
| Lu3–Ga7 | 2.909 | 2 | 0.194 | 1.40 | 1.51 |
| Lu3–Ga1 | 2.910 | 2 | 0.194 | 1.40 | 1.51 |
| Lu4–Ga3 | 2.913 | 2 | 0.194 | 1.43 | 1.49 |
| Lu4–Ga4 | 2.916 | 2 | 0.194 | 1.40 | 1.52 |
| Lu2–Ga3 | 2.944 | 2 | 0.186 | 1.41 | 1.53 |
| Lu2–Ga4 | 2.947 | 2 | 0.185 | 1.41 | 1.53 |
| Lu1–Ga5 | 2.975 | 2 | 0.176 | 1.46 | 1.52 |
| Lu1–Ga6 | 2.977 | 2 | 0.176 | 1.46 | 1.52 |
| Lu4–Ga5 | 3.015 | 2 | 0.163 | 1.45 | 1.57 |
| Lu4–Ga6 | 3.018 | 2 | 0.163 | 1.45 | 1.57 |
| Lu2–Ga5 | 3.025 | 2 | 0.162 | 1.45 | 1.57 |
| Lu2–Ga6 | 3.027 | 2 | 0.162 | 1.45 | 1.57 |
| Lu3–Ga2 | 3.031 | 2 | 0.165 | 1.45 | 1.58 |
| Lu3–Ga8 | 3.032 | 2 | 0.165 | 1.46 | 1.58 |
| Lu4–Ga2 | 3.035 | 2 | 0.161 | 1.46 | 1.58 |
| Lu4–Ga8 | 3.035 | 2 | 0.161 | 1.46 | 1.58 |
| Lu3–Ga2 | 3.080 | 2 | 0.155 | 1.48 | 1.60 |
| Lu3–Ga8 | 3.081 | 2 | 0.155 | 1.48 | 1.60 |
| Lu2–Ga8 | 3.165 | 2 | 0.146 | 1.49 | 1.68 |
| Lu2–Ga2 | 3.168 | 2 | 0.145 | 1.49 | 1.68 |
| Lu2–Ga2 | 3.201 | 2 | 0.138 | 1.50 | 1.70 |
| Lu2–Ga8 | 3.202 | 2 | 0.137 | 1.50 | 1.70 |
| Lu1–Ga8 | 3.237 | 2 | 0.137 | 1.52 | 1.72 |
| Lu1–Ga2 | 3.238 | 2 | 0.136 | 1.52 | 1.72 |
| Lu4–Ga5 | 3.263 | 2 | 0.136 | 1.53 | 1.73 |
| Lu4–Ga6 | 3.264 | 2 | 0.136 | 1.53 | 1.73 |
| Lu1–Ga6 | 3.312 | 2 | 0.129 | 1.52 | 1.79 |
| Lu1–Ga5 | 3.314 | 2 | 0.129 | 1.52 | 1.79 |
| Lu3–Ga6 | 3.315 | 2 | 0.127 | 1.52 | 1.79 |
| Lu3–Ga5 | 3.317 | 2 | 0.127 | 1.53 | 1.79 |
| Lu1–W2 | 3.166 | 2 | 0.186 | 1.46 | 1.71 |
| Lu1–W9 | 3.167 | 2 | 0.186 | 1.46 | 1.71 |
| Lu3–W8 | 3.171 | 2 | 0.184 | 1.46 | 1.71 |
| Lu3–W3 | 3.173 | 2 | 0.183 | 1.46 | 1.71 |
| Lu4–W9 | 3.177 | 2 | 0.182 | 1.46 | 1.72 |
| Lu4–W2 | 3.181 | 2 | 0.180 | 1.46 | 1.72 |
| Lu2–W3 | 3.227 | 2 | 0.172 | 1.48 | 1.74 |
| Lu2–W8 | 3.229 | 2 | 0.172 | 1.49 | 1.74 |
| Lu3–W11 | 3.610 | 2 | 0.154 | 1.52 | 2.09 |
| Lu1–W5 | 3.614 | 2 | 0.154 | 1.52 | 2.10 |
| Lu1–W11 | 3.616 | 2 | 0.152 | 1.52 | 2.10 |
| Lu4–W12 | 3.618 | 2 | 0.153 | 1.52 | 2.10 |
| Lu3–W12 | 3.627 | 2 | 0.152 | 1.52 | 2.10 |
| Lu4–W6 | 3.628 | 2 | 0.152 | 1.52 | 2.10 |
| Lu2–W5 | 3.656 | 2 | 0.148 | 1.54 | 2.12 |
| Lu1–Lu4 | 3.282 | 2 | 0.139 | 1.64 | 1.64 |
| Lu2–Lu3 | 3.284 | 2 | 0.139 | 1.64 | 1.64 |
| Lu2–Lu3 | 3.285 | 2 | 0.139 | 1.64 | 1.64 |
| Lu1–Lu4 | 3.286 | 2 | 0.139 | 1.64 | 1.64 |

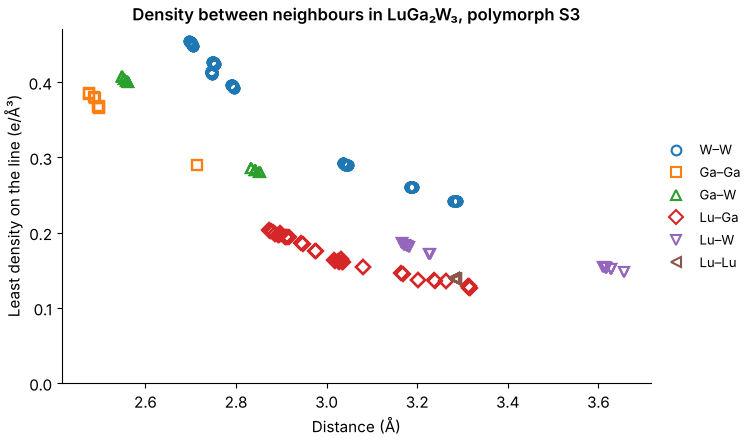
The least electron density on the straight line between each pair of neighbours, against their distance.

This is the density in e/Å³ along the densest contact of each pair of elements, against the share of the way from the first atom to the second.

| Share | W–W, 2.70 Å | Ga–Ga, 2.47 Å | Ga–W, 2.55 Å | Lu–Ga, 2.87 Å | Lu–W, 3.17 Å | Lu–Lu, 3.28 Å |
| --- | --- | --- | --- | --- | --- | --- |
| 0.15 | 24.9 | 24.6 | 22.2 | 20.2 | 13.7 | 11.9 |
| 0.20 | 8.82 | 7.68 | 6.69 | 6.91 | 4.86 | 4.25 |
| 0.25 | 3.96 | 2.56 | 2.23 | 2.95 | 1.91 | 1.62 |
| 0.30 | 1.84 | 1.09 | 0.982 | 1.26 | 0.764 | 0.64 |
| 0.35 | 0.962 | 0.623 | 0.595 | 0.572 | 0.355 | 0.296 |
| 0.40 | 0.618 | 0.462 | 0.457 | 0.305 | 0.219 | 0.181 |
| 0.45 | 0.488 | 0.4 | 0.411 | 0.217 | 0.187 | 0.146 |
| 0.50 | 0.455 | 0.385 | 0.418 | 0.204 | 0.194 | 0.139 |
| 0.55 | 0.487 | 0.4 | 0.489 | 0.228 | 0.223 | 0.146 |
| 0.60 | 0.616 | 0.461 | 0.691 | 0.278 | 0.287 | 0.18 |
| 0.65 | 0.955 | 0.624 | 1.19 | 0.373 | 0.44 | 0.295 |
| 0.70 | 1.83 | 1.08 | 2.35 | 0.589 | 0.842 | 0.639 |
| 0.75 | 3.93 | 2.56 | 4.95 | 1.24 | 1.98 | 1.62 |
| 0.80 | 8.79 | 7.67 | 10.7 | 3.71 | 5.03 | 4.25 |
| 0.85 | 24.9 | 24.6 | 31.8 | 14.1 | 13.6 | 11.9 |

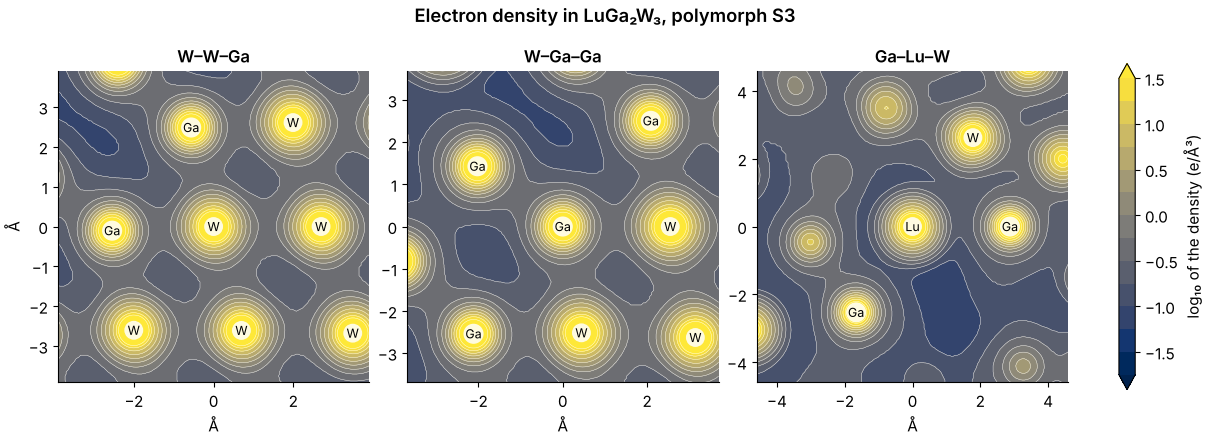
The density of all electrons in planes through W–W–Ga, W–Ga–Ga and Ga–Lu–W, with contours a quarter of a decade apart. Atoms within 0.35 Å of a plane are labelled.

The electron localisation function, ELF, is near 1 where electrons pair, 0.5 in a uniform gas, and near 0 between closed shells. It was found from the smooth valence orbitals on a grid of 40×56×90 points, so it is only qualitative near a nucleus, and means nothing inside the cores. These are its values along the same lines.

| Share | W–W | Ga–Ga | Ga–W | Lu–Ga | Lu–W | Lu–Lu |
| --- | --- | --- | --- | --- | --- | --- |
| 0.25 | 0.75 | 0.16 | 0.18 | 0.62 | 0.54 | 0.51 |
| 0.30 | 0.56 | 0.21 | 0.22 | 0.46 | 0.34 | 0.30 |
| 0.35 | 0.37 | 0.23 | 0.23 | 0.26 | 0.16 | 0.14 |
| 0.40 | 0.32 | 0.30 | 0.31 | 0.13 | 0.11 | 0.10 |
| 0.45 | 0.36 | 0.47 | 0.38 | 0.11 | 0.16 | 0.14 |
| 0.50 | 0.39 | 0.55 | 0.33 | 0.20 | 0.27 | 0.18 |
| 0.55 | 0.36 | 0.47 | 0.27 | 0.35 | 0.29 | 0.14 |
| 0.60 | 0.31 | 0.32 | 0.29 | 0.39 | 0.25 | 0.10 |
| 0.65 | 0.36 | 0.23 | 0.43 | 0.28 | 0.25 | 0.14 |
| 0.70 | 0.54 | 0.21 | 0.64 | 0.22 | 0.37 | 0.30 |
| 0.75 | 0.74 | 0.16 | 0.79 | 0.21 | 0.61 | 0.51 |

| Pair | Mean ELF where the density is least |
| --- | --- |
| W–W | 0.40 |
| Ga–Ga | 0.55 |
| Ga–W | 0.33 |
| Lu–Ga | 0.16 |
| Lu–W | 0.19 |
| Lu–Lu | 0.18 |

Its maxima above 0.6 that lie over 0.45 Å from every nucleus mark bonding pairs, lone pairs, or the closed outer shell of an anion or a cation. One this close to a heavy atom can lie inside its core. In a void with almost no density the function is unreliable. This is the highest beside each site.

| Nearest site | ELF | Fractional position | Distance (Å) | Next nearest | Its distance (Å) |
| --- | --- | --- | --- | --- | --- |
| W3 | 0.85 | 0.700 0.875 0.311 | 0.46 | Ga1 | 2.61 |
| W8 | 0.85 | 0.200 0.875 0.311 | 0.46 | Ga7 | 2.61 |
| W9 | 0.85 | 0.050 0.625 0.689 | 0.46 | Ga7 | 2.62 |
| W2 | 0.85 | 0.550 0.625 0.689 | 0.46 | Ga1 | 2.62 |
| W7 | 0.85 | 0.000 0.857 0.478 | 0.46 | W8 | 2.38 |
| W4 | 0.85 | 0.500 0.143 0.522 | 0.46 | W3 | 2.38 |
| W1 | 0.85 | 0.750 0.643 0.522 | 0.46 | W2 | 2.38 |
| W10 | 0.85 | 0.250 0.643 0.522 | 0.46 | W9 | 2.38 |
| W11 | 0.85 | 0.925 0.375 0.678 | 0.45 | Ga3 | 2.11 |
| W12 | 0.85 | 0.175 0.875 0.678 | 0.45 | Ga1 | 2.12 |
| W5 | 0.85 | 0.675 0.875 0.678 | 0.46 | Ga7 | 2.10 |
| W6 | 0.85 | 0.350 0.375 0.678 | 0.49 | Ga3 | 2.08 |
| Lu3 | 0.71 | 0.000 0.071 0.844 | 0.49 | Ga7 | 2.51 |
| Lu2 | 0.70 | 0.450 0.179 0.844 | 0.54 | Ga4 | 2.52 |
| Lu1 | 0.70 | 0.700 0.679 0.844 | 0.48 | Ga7 | 2.51 |
| Lu4 | 0.70 | 0.200 0.679 0.833 | 0.53 | Ga7 | 2.47 |
| Ga7 | 0.61 | 0.050 0.304 0.211 | 1.58 | W9 | 1.93 |
| Ga1 | 0.61 | 0.450 0.696 0.789 | 1.58 | W2 | 1.93 |
| Ga3 | 0.60 | 0.200 0.196 0.789 | 1.57 | W3 | 1.92 |
| Ga4 | 0.60 | 0.700 0.196 0.789 | 1.57 | W8 | 1.92 |

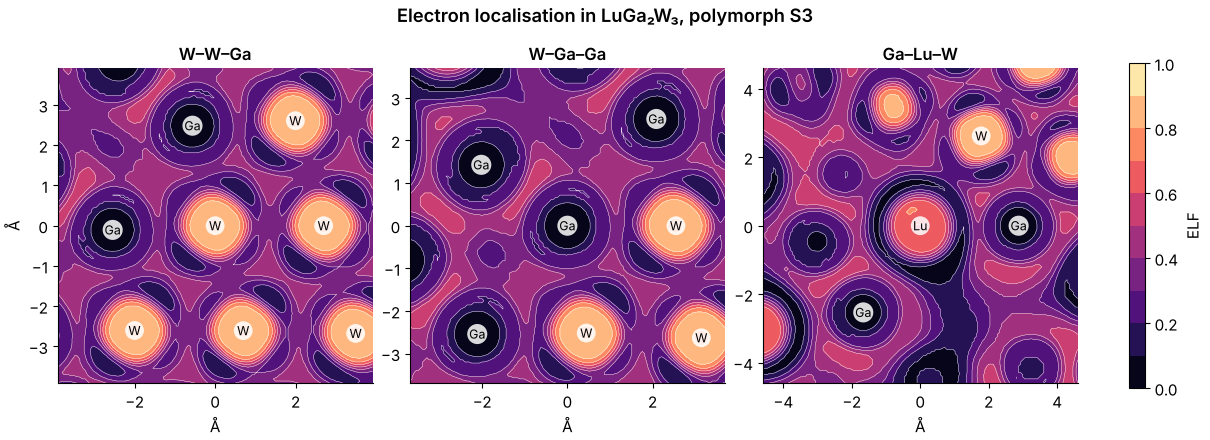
The electron localisation function of the valence electrons in planes through W–W–Ga, W–Ga–Ga and Ga–Lu–W. Atoms within 0.35 Å of a plane are labelled, and values inside their cores mean nothing. Any specks or ragged edges where the density is low are numerical noise.

VASP averages an electron's electrostatic energy in the smooth density over a small sphere round each nucleus. Between atoms of one element, a lower energy tends to bind the core electrons more tightly. It isn't a core level, which also feels exchange and correlation, and the true shape of the atom's own shells inside its sphere. So calculated core levels can split by more or less. These are VASP's values in eV, with the atoms in order of atomic number.

```
 average (electrostatic) potential at core
       1-111.8231       2-112.3022       3-111.8340       4-112.3022       5-111.8356
       6-112.3703       7-112.3703       8-112.3679       9-111.8223      10-112.3030
      11-111.8356      12-112.3030      13-111.8340      14-112.3679      15-111.8231
      16-111.8223      17 -34.1528      18 -34.2243      19 -34.1638      20 -34.1791
      21 -34.1791      22 -34.1638      23 -34.2243      24 -34.1528      25 -94.8011
      26 -94.7569      27 -94.7669      28 -94.7974      29 -94.6565      30 -94.6678
      31 -94.7972      32 -94.7683      33 -94.7540      34 -94.7982      35 -94.6798
      36 -94.6579      37 -94.7982      38 -94.7540      39 -94.7683      40 -94.7972
      41 -94.6579      42 -94.6798      43 -94.7974      44 -94.7669      45 -94.7569
      46 -94.8011      47 -94.6678      48 -94.6565
```

| Site | Energy at the core (eV) | Below the element's mean (eV) | Madelung potential of the Bader charges (V) |
| --- | --- | --- | --- |
| Lu1 | -34.153 | -0.03 | -9.42 |
| Lu2 | -34.224 | +0.04 | -9.51 |
| Lu3 | -34.164 | -0.02 | -9.62 |
| Lu4 | -34.179 | 0.00 | -9.61 |
| Ga1 | -111.823 | -0.26 | +7.05 |
| Ga2 | -112.302 | +0.22 | +6.27 |
| Ga3 | -111.834 | -0.25 | +7.09 |
| Ga4 | -111.836 | -0.25 | +7.07 |
| Ga5 | -112.370 | +0.29 | +5.86 |
| Ga6 | -112.368 | +0.29 | +5.88 |
| Ga7 | -111.822 | -0.26 | +7.05 |
| Ga8 | -112.303 | +0.22 | +6.30 |
| W1 | -94.801 | +0.06 | -2.84 |
| W2 | -94.757 | +0.02 | -0.68 |
| W3 | -94.767 | +0.03 | -0.81 |
| W4 | -94.797 | +0.06 | -2.87 |
| W5 | -94.656 | -0.09 | -2.12 |
| W6 | -94.668 | -0.07 | -2.07 |
| W7 | -94.797 | +0.06 | -2.84 |
| W8 | -94.768 | +0.03 | -0.81 |
| W9 | -94.754 | +0.01 | -0.66 |
| W10 | -94.798 | +0.06 | -2.89 |
| W11 | -94.680 | -0.06 | -2.08 |
| W12 | -94.658 | -0.08 | -2.08 |

The Madelung potentials are Ewald sums over point charges at the other nuclei. A higher one binds electrons more tightly, but it leaves out the atom's own charge and the shapes of its neighbours, so it need not follow small shifts. Their energy, E = ½ Σ qV, is -1.91 eV per atom with the Bader charges.

## Vibrations at the zone centre, in DFT: polymorph S3 of LuGa2W3

### The relaxed cell

Frequencies are curvatures of the energy at its minimum, and a low one moves a lot with a small error in the structure. So the cell and the atoms were relaxed again with the settings that give the forces: r²SCAN+rVV10 in our DFT code, with projector-augmented waves up to 500 eV and a mesh of 6×4×3 k-points through Γ. All the runs here are without spin polarisation or spin–orbit coupling, so what follows holds for the unpolarised crystal only. Our DFT code's steps follow, between which the energy can also shift slightly as the basis follows the cell. The aim was forces under 0.004 eV/Å and stresses under 0.01 GPa.

| Step | Energy above the lowest (meV/atom) | Largest force component (eV/Å) | Pressure (GPa) |
| --- | --- | --- | --- |
| 1 | 0.108 | 0.0403 | -0.323 |
| 2 | 0.013 | 0.0199 | 0.000 |
| 3 | 0.002 | 0.0125 | -0.004 |
| 4 | 0.002 | 0.0135 | -0.009 |
| 5 | 0.000 | 0.0052 | 0.003 |
| 6 | 0.000 | 0.0007 | -0.001 |
| 7 | 0.014 | 0.0007 | -0.001 |

The volume went from 17.096 to 17.068 Å³ per atom. The total energy at rest is -8917.3512 eV per atom, which compares only with runs of the same build and settings. The space group is P-1 and the point group -1. The primitive cell that it returned, averaged over that symmetry, has these vectors, as rows in Å. They fix the Cartesian axes x, y and z of every tensor below:

```
 6.5663  -0.0006   0.0008
 3.2818   8.8040   0.0019
 1.6399   0.0065  14.1715
```

| Atom | Fractional coordinates in the primitive cell |
| --- | --- |
| Ga1 | 0.63237 0.12491 0.21286 |
| Ga2 | 0.29308 0.87247 0.96100 |
| Ga3 | 0.11479 0.37421 0.78803 |
| Ga4 | 0.70692 0.12753 0.03900 |
| Ga5 | 0.38298 0.62572 0.21188 |
| Ga6 | 0.88497 0.62358 0.03793 |
| Ga7 | 0.11503 0.37642 0.96207 |
| Ga8 | 0.47227 0.62364 0.03791 |
| Ga9 | 0.13632 0.12484 0.21286 |
| Ga10 | 0.85393 0.87247 0.96100 |
| Ga11 | 0.61702 0.37428 0.78812 |
| Ga12 | 0.14607 0.12753 0.03900 |
| Ga13 | 0.88521 0.62579 0.21197 |
| Ga14 | 0.52773 0.37636 0.96209 |
| Ga15 | 0.36763 0.87509 0.78714 |
| Ga16 | 0.86368 0.87516 0.78714 |
| Lu1 | 0.27537 0.37469 0.14868 |
| Lu2 | 0.47554 0.12050 0.85655 |
| Lu3 | 0.02573 0.87401 0.14871 |
| Lu4 | 0.22368 0.62627 0.85230 |
| Lu5 | 0.77632 0.37373 0.14770 |
| Lu6 | 0.97427 0.12599 0.85129 |
| Lu7 | 0.52446 0.87950 0.14345 |
| Lu8 | 0.72463 0.62531 0.85132 |
| W1 | 0.18796 0.37514 0.49850 |
| W2 | 0.47760 0.37518 0.33924 |
| W3 | 0.27276 0.12478 0.66106 |
| W4 | 0.56218 0.12502 0.50173 |
| W5 | 0.34957 0.12534 0.35094 |
| W6 | 0.40021 0.37501 0.64996 |
| W7 | 0.93813 0.87482 0.49828 |
| W8 | 0.22815 0.87513 0.33895 |
| W9 | 0.02242 0.62484 0.66087 |
| W10 | 0.31235 0.62495 0.50135 |
| W11 | 0.09992 0.62523 0.35016 |
| W12 | 0.15021 0.87497 0.64949 |
| W13 | 0.68765 0.37505 0.49865 |
| W14 | 0.97758 0.37516 0.33913 |
| W15 | 0.77185 0.12487 0.66105 |
| W16 | 0.06187 0.12518 0.50172 |
| W17 | 0.84979 0.12503 0.35051 |
| W18 | 0.90008 0.37477 0.64984 |
| W19 | 0.43782 0.87498 0.49827 |
| W20 | 0.72724 0.87522 0.33894 |
| W21 | 0.52240 0.62482 0.66076 |
| W22 | 0.81204 0.62486 0.50150 |
| W23 | 0.59979 0.62499 0.35004 |
| W24 | 0.65043 0.87466 0.64906 |

On the 6×4×3 k-mesh, r²SCAN+rVV10 gives this structure no gap. The levels are filled as a metal's, with a Gaussian smearing of 0.1 eV, and the frequencies can depend on both that width and the mesh. The response to an electric field wasn't calculated, as that is done here only for gaps above 0.3 eV.

### Displaced cells and force constants

Each atom that symmetry doesn't relate to an earlier one was moved by 0.015 Å, in as many directions as its site's symmetry needs, and in both senses unless symmetry turns one into the other. That takes 144 cells, where there would be 288 without symmetry. Our DFT code returned these energies in eV (at zero smearing) and forces along x, y and z in eV/Å, with the shifts in Å:

```
at rest; energy -428032.858107
Ga1 -0.00006 -0.00047 0.00010
Ga2 0.00005 0.00006 0.00004
Ga3 -0.00008 -0.00043 -0.00004
Ga4 -0.00005 -0.00006 -0.00004
Ga5 -0.00016 0.00025 0.00004
Ga6 0.00001 0.00005 0.00007
Ga7 -0.00001 -0.00005 -0.00007
Ga8 -0.00002 0.00016 0.00000
Ga9 0.00019 -0.00028 -0.00041
Ga10 -0.00012 0.00006 -0.00001
Ga11 0.00016 -0.00025 -0.00004
Ga12 0.00012 -0.00006 0.00001
Ga13 0.00008 0.00043 0.00004
Ga14 0.00002 -0.00016 0.00000
Ga15 0.00006 0.00047 -0.00010
Ga16 -0.00019 0.00028 0.00041
Lu1 0.00051 -0.00009 -0.00015
Lu2 -0.00005 -0.00003 0.00022
Lu3 -0.00019 0.00011 0.00010
Lu4 0.00054 -0.00008 -0.00006
Lu5 -0.00054 0.00008 0.00006
Lu6 0.00019 -0.00011 -0.00010
Lu7 0.00005 0.00003 -0.00022
Lu8 -0.00051 0.00009 0.00015
W1 0.00000 0.00028 0.00053
W2 0.00042 -0.00027 0.00002
W3 -0.00028 0.00002 0.00050
W4 0.00022 0.00033 -0.00052
W5 0.00069 -0.00041 0.00034
W6 -0.00021 0.00007 0.00008
W7 0.00014 -0.00022 -0.00012
W8 -0.00022 -0.00040 -0.00053
W9 0.00047 -0.00063 -0.00047
W10 -0.00017 -0.00037 -0.00034
W11 0.00006 0.00022 0.00011
W12 0.00069 -0.00012 -0.00032
W13 0.00017 0.00037 0.00034
W14 -0.00047 0.00063 0.00047
W15 0.00022 0.00040 0.00053
W16 -0.00014 0.00022 0.00012
W17 -0.00069 0.00012 0.00032
W18 -0.00006 -0.00022 -0.00011
W19 -0.00022 -0.00033 0.00052
W20 0.00028 -0.00002 -0.00050
W21 -0.00042 0.00027 -0.00002
W22 0.00000 -0.00028 -0.00053
W23 0.00021 -0.00007 -0.00008
W24 -0.00069 0.00041 -0.00034

Ga1 moved by 0.01500 0.00000 0.00000; energy -428032.857063
Ga1 -0.14178 -0.00163 0.00676
Ga2 -0.00051 0.00006 0.00015
Ga3 0.00009 -0.00051 0.00027
Ga4 -0.00340 0.00005 -0.00648
Ga5 -0.00011 0.00029 0.00001
Ga6 0.00005 0.00004 0.00017
Ga7 -0.00007 0.00016 -0.00021
Ga8 0.00007 -0.00006 -0.00031
Ga9 0.01009 -0.00015 -0.00028
Ga10 0.00087 0.00022 0.00005
Ga11 0.00029 -0.00047 -0.00008
Ga12 0.00423 -0.00011 -0.00169
Ga13 0.00018 0.00043 0.00001
Ga14 0.00070 -0.00009 0.00045
Ga15 0.00041 0.00035 0.00001
Ga16 -0.00018 0.00048 0.00052
Lu1 0.01163 -0.01972 0.00814
Lu2 0.00052 0.00003 0.00165
Lu3 0.01075 -0.01838 -0.00797
Lu4 0.00061 -0.00009 0.00016
Lu5 0.01125 0.01868 -0.00908
Lu6 0.00065 0.00003 -0.00010
Lu7 0.01198 0.01990 0.00946
Lu8 -0.00067 0.00015 0.00009
W1 0.00029 0.00102 0.00072
W2 -0.00245 0.00016 0.00055
W3 -0.00035 -0.00008 -0.00089
W4 -0.00265 0.00036 0.00016
W5 0.03885 -0.00023 -0.04665
W6 -0.00098 0.00009 0.00032
W7 0.00040 0.00061 -0.00046
W8 0.00472 -0.00080 -0.00029
W9 0.00067 -0.00020 -0.00034
W10 -0.00063 -0.00018 -0.00034
W11 0.00078 0.00000 -0.00004
W12 0.00128 -0.00008 -0.00029
W13 0.00068 -0.00056 -0.00011
W14 0.00436 0.00083 0.00091
W15 0.00018 0.00043 0.00142
W16 0.00382 -0.00012 0.00054
W17 0.03712 0.00048 0.04403
W18 0.00016 -0.00038 -0.00041
W19 -0.00020 -0.00097 0.00082
W20 -0.00251 -0.00030 0.00004
W21 -0.00010 0.00008 -0.00019
W22 -0.00061 -0.00038 -0.00039
W23 0.00085 0.00026 -0.00026
W24 -0.00138 0.00031 -0.00054

Ga1 moved by -0.01500 0.00000 0.00000; energy -428032.857023
Ga1 0.14179 0.00067 -0.01003
Ga2 0.00061 0.00006 -0.00008
Ga3 -0.00025 -0.00035 -0.00035
Ga4 0.00314 -0.00017 0.00681
Ga5 -0.00021 0.00019 0.00007
Ga6 -0.00003 0.00005 -0.00002
Ga7 0.00005 -0.00025 0.00007
Ga8 -0.00012 0.00038 0.00032
Ga9 -0.00972 -0.00040 -0.00060
Ga10 -0.00109 -0.00009 -0.00007
Ga11 0.00002 -0.00002 0.00000
Ga12 -0.00399 -0.00002 0.00167
Ga13 -0.00002 0.00045 0.00008
Ga14 -0.00065 -0.00022 -0.00045
Ga15 -0.00028 0.00060 -0.00021
Ga16 -0.00020 0.00008 0.00031
Lu1 -0.01078 0.02014 -0.00868
Lu2 -0.00061 -0.00009 -0.00122
Lu3 -0.01095 0.01800 0.00793
Lu4 0.00048 -0.00008 -0.00027
Lu5 -0.01215 -0.01791 0.00896
Lu6 -0.00026 -0.00025 -0.00011
Lu7 -0.01205 -0.02044 -0.01017
Lu8 -0.00036 0.00003 0.00021
W1 -0.00031 -0.00046 0.00034
W2 0.00328 -0.00082 -0.00057
W3 -0.00020 0.00012 0.00192
W4 0.00308 0.00031 -0.00118
W5 -0.03864 -0.00057 0.04949
W6 0.00057 0.00005 -0.00015
W7 -0.00011 -0.00106 0.00021
W8 -0.00517 -0.00001 -0.00074
W9 0.00027 -0.00107 -0.00060
W10 0.00028 -0.00055 -0.00033
W11 -0.00066 0.00042 0.00027
W12 0.00009 -0.00014 -0.00034
W13 -0.00032 0.00130 0.00078
W14 -0.00529 0.00046 0.00006
W15 0.00025 0.00036 -0.00033
W16 -0.00409 0.00056 -0.00040
W17 -0.03733 -0.00024 -0.04134
W18 -0.00028 -0.00007 0.00019
W19 -0.00025 0.00029 0.00022
W20 0.00306 0.00039 -0.00111
W21 -0.00074 0.00046 0.00014
W22 0.00061 -0.00018 -0.00066
W23 -0.00044 -0.00040 0.00011
W24 0.00001 0.00051 -0.00013

Ga1 moved by 0.00524 0.01406 0.00000; energy -428032.857163
Ga1 -0.05064 -0.11640 0.00388
Ga2 0.00002 0.00007 0.00050
Ga3 0.00013 -0.00052 0.00015
Ga4 -0.00062 0.00008 -0.00260
Ga5 -0.00006 0.00267 0.00061
Ga6 0.00005 -0.00051 0.00035
Ga7 -0.00004 -0.00002 -0.00040
Ga8 0.00018 -0.00042 -0.00032
Ga9 0.00344 0.00005 -0.00031
Ga10 0.00020 0.00045 0.00198
Ga11 -0.00010 0.00023 0.00011
Ga12 0.00143 0.00095 -0.00067
Ga13 0.00007 0.00290 -0.00057
Ga14 0.00073 0.00025 -0.00191
Ga15 0.00006 0.00046 -0.00024
Ga16 -0.00030 0.00088 0.00026
Lu1 -0.01205 0.01463 -0.00791
Lu2 0.00001 0.00067 0.00080
Lu3 -0.01114 0.01359 0.00695
Lu4 0.00116 -0.00048 0.00016
Lu5 0.01933 0.02648 -0.01455
Lu6 0.00043 0.00082 -0.00014
Lu7 0.01975 0.02668 0.01506
Lu8 -0.00121 0.00006 -0.00001
W1 -0.00017 0.00045 0.00124
W2 -0.00097 0.01640 0.01423
W3 -0.00017 0.00010 -0.00002
W4 -0.00086 0.00155 -0.00047
W5 0.01475 -0.00685 -0.01679
W6 -0.00064 0.00016 -0.00042
W7 -0.00029 0.00018 -0.00079
W8 0.00137 0.00049 -0.00321
W9 0.00054 -0.00048 -0.00038
W10 -0.00029 -0.00138 -0.00027
W11 -0.00190 0.00310 0.00002
W12 0.00048 -0.00028 -0.00040
W13 0.00067 0.00013 0.00083
W14 0.00106 0.00165 0.00326
W15 0.00024 0.00027 0.00091
W16 0.00107 -0.00075 0.00036
W17 0.01279 -0.00629 0.01577
W18 0.00016 -0.00029 -0.00004
W19 0.00021 -0.00053 -0.00008
W20 -0.00063 0.01639 -0.01425
W21 -0.00030 0.00030 -0.00018
W22 -0.00005 -0.00129 -0.00045
W23 0.00293 0.00282 -0.00009
W24 -0.00085 0.00060 0.00003

Ga1 moved by -0.00524 -0.01406 0.00000; energy -428032.857155
Ga1 0.05059 0.11550 -0.00367
Ga2 0.00009 0.00005 -0.00043
Ga3 -0.00029 -0.00034 -0.00023
Ga4 0.00048 -0.00023 0.00292
Ga5 -0.00025 -0.00215 -0.00052
Ga6 -0.00004 0.00061 -0.00020
Ga7 0.00002 -0.00008 0.00025
Ga8 -0.00023 0.00074 0.00034
Ga9 -0.00306 -0.00060 -0.00053
Ga10 -0.00043 -0.00032 -0.00202
Ga11 0.00042 -0.00072 -0.00018
Ga12 -0.00121 -0.00107 0.00070
Ga13 0.00008 -0.00206 0.00067
Ga14 -0.00068 -0.00057 0.00189
Ga15 0.00006 0.00049 0.00004
Ga16 -0.00008 -0.00033 0.00057
Lu1 0.01273 -0.01464 0.00744
Lu2 -0.00011 -0.00074 -0.00034
Lu3 0.01108 -0.01353 -0.00692
Lu4 -0.00007 0.00033 -0.00028
Lu5 -0.01934 -0.02512 0.01397
Lu6 -0.00005 -0.00104 -0.00005
Lu7 -0.02075 -0.02785 -0.01627
Lu8 0.00018 0.00010 0.00031
W1 0.00015 0.00010 -0.00017
W2 0.00175 -0.01605 -0.01325
W3 -0.00038 -0.00005 0.00102
W4 0.00129 -0.00088 -0.00062
W5 -0.01304 0.00625 0.01724
W6 0.00023 -0.00002 0.00059
W7 0.00059 -0.00062 0.00055
W8 -0.00185 -0.00128 0.00216
W9 0.00039 -0.00079 -0.00056
W10 -0.00006 0.00065 -0.00042
W11 0.00203 -0.00267 0.00017
W12 0.00088 0.00004 -0.00024
W13 -0.00030 0.00061 -0.00014
W14 -0.00196 -0.00039 -0.00231
W15 0.00020 0.00053 0.00016
W16 -0.00135 0.00120 -0.00010
W17 -0.01448 0.00633 -0.01537
W18 -0.00029 -0.00013 -0.00018
W19 -0.00066 -0.00014 0.00114
W20 0.00126 -0.01733 0.01418
W21 -0.00054 0.00024 0.00012
W22 0.00005 0.00073 -0.00061
W23 -0.00251 -0.00296 -0.00009
W24 -0.00052 0.00021 -0.00070

Ga1 moved by 0.00172 0.00001 0.01490; energy -428032.856351
Ga1 -0.00854 0.00028 -0.24022
Ga2 -0.00048 -0.00031 0.00013
Ga3 -0.00007 -0.00025 0.00032
Ga4 -0.00500 -0.00087 0.06192
Ga5 -0.00017 -0.00019 -0.00061
Ga6 0.00046 -0.00031 0.00018
Ga7 0.00017 0.00035 0.00001
Ga8 -0.00031 0.00046 0.00007
Ga9 0.00113 -0.00015 -0.00034
Ga10 0.00017 0.00195 0.00150
Ga11 0.00025 -0.00012 -0.00019
Ga12 -0.00076 -0.00002 0.00269
Ga13 0.00019 0.00097 -0.00072
Ga14 0.00019 -0.00186 0.00147
Ga15 0.00021 0.00026 0.00021
Ga16 -0.00042 0.00015 0.00022
Lu1 0.01069 -0.01381 0.00479
Lu2 0.00064 -0.00004 0.00048
Lu3 -0.00773 0.00916 0.00238
Lu4 0.00050 -0.00009 0.00042
Lu5 -0.00883 -0.01006 0.00266
Lu6 0.00019 0.00000 -0.00159
Lu7 0.01110 0.01513 0.00592
Lu8 -0.00052 -0.00023 0.00002
W1 -0.00087 0.00069 0.00214
W2 0.00024 0.01616 0.01442
W3 -0.00051 0.00015 -0.00014
W4 -0.00034 0.00020 0.00567
W5 -0.05349 -0.00040 0.05661
W6 -0.00019 0.00065 -0.00086
W7 0.00121 -0.00019 0.00095
W8 0.00009 -0.00261 0.00045
W9 0.00044 -0.00067 -0.00047
W10 -0.00020 -0.00005 -0.00061
W11 0.00023 -0.00013 -0.00105
W12 0.00052 -0.00093 -0.00154
W13 0.00104 0.00039 0.00139
W14 -0.00007 0.00273 0.00158
W15 0.00032 0.00038 0.00041
W16 0.00063 0.00007 0.00147
W17 0.06007 0.00059 0.06536
W18 -0.00014 0.00035 -0.00111
W19 -0.00108 -0.00062 0.00234
W20 -0.00015 -0.01718 0.01417
W21 -0.00036 0.00049 -0.00003
W22 -0.00008 -0.00074 -0.00075
W23 0.00030 0.00039 -0.00090
W24 -0.00065 -0.00013 -0.00122

Ga1 moved by -0.00172 -0.00001 -0.01490; energy -428032.856278
Ga1 0.00732 -0.00121 0.23903
Ga2 0.00058 0.00046 -0.00004
Ga3 -0.00008 -0.00061 -0.00039
Ga4 0.00535 0.00079 -0.06604
Ga5 -0.00014 0.00068 0.00069
Ga6 -0.00044 0.00043 -0.00004
Ga7 -0.00019 -0.00048 -0.00015
Ga8 0.00025 -0.00017 -0.00007
Ga9 -0.00075 -0.00040 -0.00048
Ga10 -0.00039 -0.00184 -0.00161
Ga11 0.00006 -0.00035 0.00011
Ga12 0.00101 -0.00010 -0.00268
Ga13 -0.00004 -0.00011 0.00080
Ga14 -0.00011 0.00156 -0.00157
Ga15 -0.00009 0.00068 -0.00040
Ga16 0.00004 0.00038 0.00060
Lu1 -0.00973 0.01375 -0.00504
Lu2 -0.00069 -0.00001 -0.00008
Lu3 0.00732 -0.00890 -0.00212
Lu4 0.00059 -0.00007 -0.00056
Lu5 0.00772 0.01019 -0.00248
Lu6 0.00015 -0.00022 0.00137
Lu7 -0.01109 -0.01523 -0.00633
Lu8 -0.00050 0.00041 0.00027
W1 0.00086 -0.00014 -0.00108
W2 0.00057 -0.01606 -0.01391
W3 -0.00004 -0.00011 0.00117
W4 0.00075 0.00047 -0.00664
W5 0.05274 -0.00040 -0.05410
W6 -0.00023 -0.00050 0.00099
W7 -0.00092 -0.00027 -0.00118
W8 -0.00052 0.00175 -0.00156
W9 0.00050 -0.00061 -0.00047
W10 -0.00015 -0.00069 -0.00007
W11 -0.00011 0.00057 0.00129
W12 0.00085 0.00070 0.00088
W13 -0.00068 0.00036 -0.00070
W14 -0.00086 -0.00140 -0.00068
W15 0.00012 0.00042 0.00067
W16 -0.00091 0.00037 -0.00135
W17 -0.05847 -0.00036 -0.06184
W18 0.00001 -0.00079 0.00087
W19 0.00063 -0.00005 -0.00129
W20 0.00069 0.01647 -0.01470
W21 -0.00048 0.00005 -0.00002
W22 0.00008 0.00020 -0.00031
W23 0.00011 -0.00054 0.00074
W24 -0.00072 0.00094 0.00053

Ga2 moved by 0.01500 0.00000 0.00000; energy -428032.857895
Ga1 -0.00061 -0.00030 -0.00037
Ga2 -0.03017 0.01254 -0.00299
Ga3 -0.00002 -0.00058 -0.00038
Ga4 0.00621 -0.00219 -0.00152
Ga5 0.00025 0.00017 -0.00028
Ga6 0.00506 -0.00215 0.00188
Ga7 0.00055 -0.00029 0.00080
Ga8 -0.00145 -0.01076 0.00625
Ga9 0.00123 -0.00020 -0.00058
Ga10 0.00172 0.00209 -0.00123
Ga11 0.00028 -0.00041 -0.00026
Ga12 -0.00754 -0.00065 -0.00147
Ga13 0.00022 -0.00013 -0.00047
Ga14 0.00057 -0.00061 0.00036
Ga15 -0.00333 0.00110 -0.00474
Ga16 0.00382 0.00039 0.00187
Lu1 0.00045 0.00097 0.00102
Lu2 0.00245 0.00022 -0.00069
Lu3 0.00382 -0.00030 -0.01255
Lu4 0.00369 0.00828 0.00721
Lu5 0.00055 0.00126 -0.00071
Lu6 0.00327 -0.00804 0.00700
Lu7 0.00483 -0.00015 0.00425
Lu8 0.00211 -0.00038 -0.00100
W1 0.00007 0.00015 0.00056
W2 0.00001 -0.00027 -0.00066
W3 0.00015 -0.00067 0.00072
W4 -0.00020 0.00071 -0.00058
W5 0.00116 -0.00078 0.00124
W6 -0.00071 0.00009 -0.00009
W7 0.00020 0.00010 0.00022
W8 -0.00019 -0.00058 -0.00016
W9 0.00088 -0.00030 -0.00077
W10 -0.00063 -0.00044 0.00001
W11 0.00006 0.00033 0.00100
W12 0.00130 0.00023 -0.00118
W13 0.00025 0.00037 0.00075
W14 -0.00044 0.00075 0.00018
W15 0.00091 0.00028 0.00009
W16 -0.00026 0.00003 0.00025
W17 -0.00050 0.00005 -0.00054
W18 -0.00066 -0.00001 -0.00016
W19 -0.00019 -0.00022 0.00059
W20 -0.00063 -0.00010 -0.00019
W21 0.00013 0.00081 0.00088
W22 0.00003 -0.00061 -0.00097
W23 0.00074 0.00012 0.00020
W24 0.00056 0.00011 -0.00280

Ga2 moved by -0.01500 0.00000 0.00000; energy -428032.857848
Ga1 0.00050 -0.00065 0.00058
Ga2 0.03186 -0.01215 0.00298
Ga3 -0.00013 -0.00029 0.00032
Ga4 -0.00622 0.00213 0.00144
Ga5 -0.00056 0.00031 0.00033
Ga6 -0.00505 0.00220 -0.00173
Ga7 -0.00059 0.00017 -0.00094
Ga8 0.00104 0.01117 -0.00630
Ga9 -0.00086 -0.00034 -0.00027
Ga10 -0.00294 -0.00197 0.00119
Ga11 0.00004 -0.00008 0.00020
Ga12 0.00766 0.00021 0.00132
Ga13 -0.00007 0.00100 0.00055
Ga14 -0.00050 0.00032 -0.00035
Ga15 0.00321 -0.00016 0.00489
Ga16 -0.00417 0.00016 -0.00110
Lu1 0.00057 -0.00110 -0.00134
Lu2 -0.00251 -0.00010 0.00101
Lu3 -0.00419 0.00054 0.01306
Lu4 -0.00263 -0.00869 -0.00751
Lu5 -0.00166 -0.00111 0.00084
Lu6 -0.00293 0.00805 -0.00734
Lu7 -0.00470 0.00019 -0.00441
Lu8 -0.00310 0.00036 0.00118
W1 -0.00008 0.00041 0.00050
W2 0.00083 -0.00028 0.00072
W3 -0.00072 0.00074 0.00026
W4 0.00065 -0.00004 -0.00048
W5 0.00022 -0.00004 -0.00055
W6 0.00030 0.00004 0.00025
W7 0.00008 -0.00053 -0.00046
W8 -0.00023 -0.00022 -0.00092
W9 0.00007 -0.00096 -0.00015
W10 0.00029 -0.00030 -0.00069
W11 0.00005 0.00008 -0.00079
W12 0.00007 -0.00047 0.00054
W13 0.00010 0.00035 -0.00008
W14 -0.00050 0.00052 0.00077
W15 -0.00046 0.00051 0.00098
W16 -0.00002 0.00042 0.00000
W17 -0.00088 0.00021 0.00117
W18 0.00053 -0.00041 -0.00006
W19 -0.00023 -0.00044 0.00046
W20 0.00117 0.00006 -0.00081
W21 -0.00099 -0.00029 -0.00094
W22 -0.00003 0.00005 -0.00010
W23 -0.00033 -0.00025 -0.00034
W24 -0.00197 0.00070 0.00210

Ga2 moved by 0.00524 0.01406 0.00000; energy -428032.857265
Ga1 -0.00025 -0.00040 -0.00044
Ga2 0.00078 -0.12314 -0.00242
Ga3 -0.00020 -0.00084 0.00037
Ga4 0.00013 0.00065 -0.00007
Ga5 -0.00015 0.00067 -0.00214
Ga6 0.00262 -0.00021 0.00055
Ga7 -0.00025 0.00180 -0.00014
Ga8 -0.01052 0.03938 -0.02055
Ga9 0.00058 0.00003 0.00121
Ga10 -0.00119 0.00302 -0.00095
Ga11 0.00024 -0.00066 -0.00051
Ga12 -0.00219 0.04512 0.02326
Ga13 0.00024 0.00013 0.00027
Ga14 0.00034 0.00233 0.00055
Ga15 -0.00102 0.00080 -0.00232
Ga16 0.00120 0.00136 0.00103
Lu1 0.00019 0.00172 0.00016
Lu2 0.00411 0.00471 -0.00280
Lu3 0.00093 -0.00140 -0.00375
Lu4 0.00965 0.01393 0.01085
Lu5 0.00070 -0.00124 -0.00002
Lu6 -0.00613 0.00629 -0.00504
Lu7 0.00203 -0.00034 0.00060
Lu8 -0.00241 0.00395 0.00294
W1 -0.00023 0.00053 0.00084
W2 0.00034 -0.00042 -0.00039
W3 -0.00014 0.00042 -0.00162
W4 0.00012 0.00046 -0.00083
W5 0.00090 -0.00018 0.00090
W6 0.00018 -0.00056 0.00026
W7 -0.00018 -0.00043 -0.00004
W8 -0.00002 -0.00070 -0.00028
W9 0.00049 -0.00026 0.00130
W10 -0.00014 -0.00069 -0.00033
W11 -0.00007 0.00041 0.00024
W12 0.00105 0.00081 -0.00055
W13 0.00023 0.00041 0.00027
W14 -0.00034 0.00049 0.00049
W15 0.00043 0.00059 -0.00152
W16 -0.00018 -0.00026 0.00020
W17 -0.00077 0.00026 0.00020
W18 -0.00079 -0.00059 -0.00032
W19 -0.00019 0.00001 0.00075
W20 0.00007 0.00007 -0.00029
W21 -0.00028 0.00115 0.00243
W22 0.00008 -0.00063 -0.00050
W23 0.00024 0.00029 -0.00016
W24 -0.00023 0.00115 -0.00165

Ga2 moved by -0.00524 -0.01406 0.00000; energy -428032.857218
Ga1 0.00014 -0.00054 0.00061
Ga2 -0.00069 0.12294 0.00064
Ga3 0.00004 -0.00004 -0.00044
Ga4 -0.00017 -0.00079 -0.00003
Ga5 -0.00015 -0.00020 0.00223
Ga6 -0.00262 0.00034 -0.00043
Ga7 0.00021 -0.00183 0.00004
Ga8 0.01108 -0.04080 0.02167
Ga9 -0.00021 -0.00056 -0.00202
Ga10 0.00090 -0.00292 0.00091
Ga11 0.00007 0.00018 0.00044
Ga12 0.00220 -0.04300 -0.02192
Ga13 -0.00009 0.00072 -0.00021
Ga14 -0.00027 -0.00273 -0.00051
Ga15 0.00107 0.00012 0.00260
Ga16 -0.00156 -0.00081 -0.00017
Lu1 0.00083 -0.00186 -0.00045
Lu2 -0.00395 -0.00444 0.00298
Lu3 -0.00121 0.00166 0.00385
Lu4 -0.00903 -0.01468 -0.01152
Lu5 -0.00179 0.00139 0.00016
Lu6 0.00637 -0.00638 0.00474
Lu7 -0.00200 0.00036 -0.00110
Lu8 0.00140 -0.00382 -0.00266
W1 0.00023 0.00002 0.00021
W2 0.00050 -0.00013 0.00045
W3 -0.00042 -0.00037 0.00257
W4 0.00032 0.00021 -0.00020
W5 0.00046 -0.00063 -0.00020
W6 -0.00059 0.00070 -0.00010
W7 0.00045 -0.00001 -0.00020
W8 -0.00041 -0.00010 -0.00080
W9 0.00044 -0.00100 -0.00225
W10 -0.00021 -0.00004 -0.00034
W11 0.00021 0.00002 -0.00003
W12 0.00033 -0.00104 -0.00006
W13 0.00012 0.00032 0.00040
W14 -0.00060 0.00079 0.00047
W15 0.00001 0.00021 0.00256
W16 -0.00010 0.00069 0.00006
W17 -0.00060 -0.00002 0.00043
W18 0.00066 0.00016 0.00009
W19 -0.00024 -0.00067 0.00029
W20 0.00047 -0.00011 -0.00070
W21 -0.00055 -0.00062 -0.00250
W22 -0.00009 0.00008 -0.00056
W23 0.00017 -0.00042 0.00001
W24 -0.00114 -0.00034 0.00097

Ga2 moved by 0.00172 0.00001 0.01490; energy -428032.857016
Ga1 -0.00001 0.00001 0.00011
Ga2 -0.00658 0.00097 -0.14525
Ga3 -0.00009 -0.00061 0.00017
Ga4 -0.00080 0.00021 0.00037
Ga5 0.00025 -0.00203 0.00182
Ga6 -0.00006 -0.00038 0.00088
Ga7 -0.00039 0.00013 -0.00065
Ga8 0.00511 -0.02659 0.01254
Ga9 0.00015 0.00186 0.00103
Ga10 0.00123 -0.00016 0.00318
Ga11 0.00005 -0.00006 0.00027
Ga12 0.00059 0.02442 0.01182
Ga13 0.00026 -0.00014 -0.00008
Ga14 0.00012 -0.00017 -0.00056
Ga15 -0.00667 0.00010 0.06210
Ga16 0.00197 0.00015 0.00355
Lu1 0.00031 0.00002 0.00051
Lu2 -0.00178 -0.00348 0.00250
Lu3 -0.01037 -0.00016 0.01719
Lu4 0.00722 0.01012 0.00636
Lu5 -0.00063 0.00040 0.00021
Lu6 0.00541 -0.00763 0.00440
Lu7 0.00467 0.00076 0.00928
Lu8 -0.00179 0.00210 0.00170
W1 0.00016 0.00042 0.00105
W2 0.00025 -0.00050 -0.00038
W3 -0.00012 -0.00012 0.00189
W4 -0.00007 0.00017 -0.00163
W5 0.00120 -0.00010 0.00132
W6 -0.00051 -0.00020 -0.00005
W7 -0.00011 -0.00011 0.00199
W8 0.00003 -0.00047 -0.00114
W9 0.00067 -0.00059 0.00052
W10 -0.00022 -0.00018 -0.00042
W11 -0.00010 0.00005 0.00104
W12 0.00084 -0.00041 -0.00010
W13 0.00012 0.00030 0.00082
W14 -0.00037 0.00084 0.00023
W15 0.00039 0.00066 0.00156
W16 -0.00020 -0.00006 -0.00011
W17 -0.00088 0.00028 0.00132
W18 -0.00027 0.00000 -0.00049
W19 -0.00026 -0.00031 0.00077
W20 0.00037 -0.00007 -0.00128
W21 -0.00042 0.00051 0.00151
W22 -0.00002 -0.00022 -0.00162
W23 0.00077 -0.00018 0.00080
W24 0.00058 0.00046 -0.00109

Ga2 moved by -0.00172 -0.00001 -0.01490; energy -428032.856996
Ga1 -0.00011 -0.00093 0.00008
Ga2 0.00642 -0.00077 0.14839
Ga3 -0.00006 -0.00024 -0.00025
Ga4 0.00072 -0.00036 -0.00044
Ga5 -0.00056 0.00249 -0.00172
Ga6 0.00009 0.00051 -0.00074
Ga7 0.00037 -0.00023 0.00051
Ga8 -0.00507 0.02629 -0.01261
Ga9 0.00023 -0.00238 -0.00182
Ga10 -0.00141 0.00029 -0.00317
Ga11 0.00027 -0.00045 -0.00034
Ga12 -0.00040 -0.02403 -0.01188
Ga13 -0.00011 0.00098 0.00015
Ga14 -0.00006 -0.00014 0.00055
Ga15 0.00732 0.00089 -0.06629
Ga16 -0.00238 0.00040 -0.00272
Lu1 0.00071 -0.00019 -0.00080
Lu2 0.00166 0.00343 -0.00204
Lu3 0.00946 0.00039 -0.01625
Lu4 -0.00628 -0.01055 -0.00655
Lu5 -0.00044 -0.00025 -0.00007
Lu6 -0.00513 0.00762 -0.00463
Lu7 -0.00415 -0.00069 -0.00918
Lu8 0.00074 -0.00193 -0.00137
W1 -0.00016 0.00013 0.00002
W2 0.00059 -0.00005 0.00044
W3 -0.00043 0.00017 -0.00098
W4 0.00050 0.00050 0.00059
W5 0.00015 -0.00072 -0.00063
W6 0.00010 0.00035 0.00020
W7 0.00039 -0.00033 -0.00221
W8 -0.00047 -0.00033 0.00010
W9 0.00027 -0.00065 -0.00143
W10 -0.00013 -0.00055 -0.00026
W11 0.00024 0.00038 -0.00083
W12 0.00053 0.00018 -0.00067
W13 0.00023 0.00043 -0.00014
W14 -0.00057 0.00044 0.00072
W15 0.00005 0.00011 -0.00046
W16 -0.00007 0.00050 0.00036
W17 -0.00048 -0.00005 -0.00070
W18 0.00015 -0.00043 0.00025
W19 -0.00017 -0.00036 0.00027
W20 0.00019 0.00003 0.00028
W21 -0.00041 0.00001 -0.00166
W22 0.00001 -0.00032 0.00057
W23 -0.00036 0.00004 -0.00097
W24 -0.00197 0.00036 0.00030

Ga3 moved by 0.01500 0.00000 0.00000; energy -428032.857066
Ga1 0.00011 -0.00031 0.00009
Ga2 0.00011 -0.00009 0.00001
Ga3 -0.13919 -0.00443 -0.00800
Ga4 0.00009 0.00006 0.00013
Ga5 0.00012 0.00011 0.00010
Ga6 0.00037 0.00021 -0.00050
Ga7 -0.00040 0.00010 0.00830
Ga8 0.00006 0.00012 0.00004
Ga9 0.00043 -0.00013 -0.00077
Ga10 -0.00009 0.00002 0.00002
Ga11 0.00979 -0.00007 -0.00041
Ga12 0.00044 -0.00007 -0.00036
Ga13 0.00020 0.00019 -0.00024
Ga14 0.00268 -0.00006 0.00276
Ga15 0.00016 0.00043 0.00001
Ga16 -0.00006 0.00022 0.00048
Lu1 0.00152 -0.00012 -0.00057
Lu2 0.00935 -0.01580 0.00797
Lu3 -0.00016 0.00039 0.00007
Lu4 0.01147 0.01761 0.00844
Lu5 -0.00108 0.00014 -0.00101
Lu6 0.01235 0.02051 -0.00919
Lu7 -0.00007 -0.00018 -0.00001
Lu8 0.01050 -0.01905 -0.00806
W1 -0.00289 0.00032 -0.00011
W2 0.00042 -0.00029 -0.00084
W3 -0.00283 -0.00028 -0.00022
W4 0.00042 0.00128 -0.00003
W5 0.00010 -0.00030 0.00043
W6 0.03650 0.00032 -0.04303
W7 -0.00035 -0.00021 -0.00015
W8 -0.00014 -0.00034 -0.00066
W9 -0.00205 -0.00013 -0.00104
W10 -0.00007 -0.00126 0.00035
W11 -0.00051 0.00008 0.00026
W12 0.00117 0.00016 0.00000
W13 0.00428 0.00016 -0.00053
W14 -0.00042 0.00058 0.00203
W15 0.00517 -0.00030 -0.00020
W16 0.00010 -0.00038 -0.00039
W17 -0.00007 0.00004 0.00034
W18 0.03730 -0.00004 0.04655
W19 -0.00073 -0.00034 0.00037
W20 0.00041 0.00006 -0.00046
W21 0.00436 0.00070 -0.00087
W22 0.00031 0.00041 -0.00081
W23 0.00084 -0.00010 -0.00018
W24 -0.00001 0.00006 -0.00008

Ga3 moved by -0.01500 0.00000 0.00000; energy -428032.857058
Ga1 -0.00023 -0.00063 0.00011
Ga2 0.00000 0.00020 0.00006
Ga3 0.13927 0.00354 0.01133
Ga4 -0.00020 -0.00018 -0.00020
Ga5 -0.00044 0.00039 -0.00002
Ga6 -0.00035 -0.00012 0.00064
Ga7 0.00019 -0.00020 -0.00878
Ga8 -0.00012 0.00019 -0.00003
Ga9 -0.00004 -0.00042 -0.00005
Ga10 -0.00015 0.00012 -0.00005
Ga11 -0.00947 -0.00042 0.00039
Ga12 -0.00021 -0.00005 0.00038
Ga13 -0.00003 0.00068 0.00032
Ga14 -0.00261 -0.00025 -0.00272
Ga15 -0.00004 0.00053 -0.00020
Ga16 -0.00032 0.00032 0.00035
Lu1 -0.00048 -0.00005 0.00031
Lu2 -0.00931 0.01520 -0.00731
Lu3 -0.00022 -0.00018 0.00012
Lu4 -0.01022 -0.01718 -0.00834
Lu5 -0.00001 0.00002 0.00112
Lu6 -0.01214 -0.02135 0.00925
Lu7 0.00017 0.00024 -0.00044
Lu8 -0.01168 0.01981 0.00859
W1 0.00289 0.00024 0.00116
W2 0.00041 -0.00025 0.00086
W3 0.00226 0.00045 0.00130
W4 0.00002 -0.00063 -0.00101
W5 0.00127 -0.00051 0.00025
W6 -0.03577 -0.00017 0.04115
W7 0.00063 -0.00023 -0.00011
W8 -0.00030 -0.00046 -0.00039
W9 0.00297 -0.00127 0.00018
W10 -0.00027 0.00053 -0.00102
W11 0.00065 0.00036 -0.00004
W12 0.00020 -0.00039 -0.00064
W13 -0.00392 0.00057 0.00133
W14 -0.00051 0.00068 -0.00112
W15 -0.00472 0.00108 0.00123
W16 -0.00039 0.00081 0.00064
W17 -0.00130 0.00022 0.00028
W18 -0.03861 -0.00039 -0.04892
W19 0.00030 -0.00033 0.00066
W20 0.00014 -0.00010 -0.00054
W21 -0.00519 -0.00014 0.00079
W22 -0.00032 -0.00095 -0.00025
W23 -0.00042 -0.00007 0.00001
W24 -0.00136 0.00075 -0.00062

Ga3 moved by 0.00524 0.01406 0.00000; energy -428032.857159
Ga1 -0.00007 -0.00047 0.00027
Ga2 -0.00006 -0.00034 -0.00013
Ga3 -0.05235 -0.11401 -0.00436
Ga4 -0.00053 -0.00012 -0.00044
Ga5 -0.00001 0.00009 -0.00007
Ga6 0.00068 0.00065 0.00196
Ga7 0.00013 0.00028 0.00307
Ga8 0.00008 0.00011 0.00029
Ga9 0.00035 0.00029 -0.00041
Ga10 0.00010 -0.00031 0.00018
Ga11 0.00330 -0.00001 -0.00016
Ga12 0.00029 0.00033 -0.00223
Ga13 -0.00011 0.00088 -0.00019
Ga14 0.00093 0.00081 0.00094
Ga15 0.00008 0.00293 0.00044
Ga16 -0.00016 0.00269 -0.00002
Lu1 0.00086 0.00085 -0.00027
Lu2 -0.00920 0.01168 -0.00628
Lu3 -0.00085 0.00003 -0.00018
Lu4 0.01943 0.02547 0.01364
Lu5 -0.00078 0.00070 -0.00031
Lu6 0.02161 0.02837 -0.01448
Lu7 0.00057 -0.00001 0.00003
Lu8 -0.01279 0.01432 0.00779
W1 -0.00103 0.00153 0.00029
W2 0.00055 -0.00024 -0.00020
W3 -0.00090 0.01538 0.01324
W4 -0.00023 0.00071 0.00029
W5 0.00039 -0.00023 -0.00006
W6 0.01256 -0.00634 -0.01470
W7 0.00010 -0.00119 -0.00016
W8 -0.00004 -0.00036 -0.00065
W9 -0.00100 0.01519 -0.01396
W10 0.00037 -0.00068 -0.00069
W11 -0.00006 0.00030 0.00039
W12 0.00316 0.00279 -0.00003
W13 0.00152 -0.00055 -0.00006
W14 -0.00044 0.00050 0.00100
W15 0.00198 0.00121 0.00298
W16 0.00016 0.00010 0.00068
W17 -0.00048 0.00009 0.00032
W18 0.01362 -0.00642 0.01684
W19 -0.00029 -0.00141 0.00036
W20 0.00024 0.00004 -0.00030
W21 0.00108 0.00149 -0.00311
W22 -0.00032 -0.00002 -0.00119
W23 0.00025 -0.00017 -0.00007
W24 -0.00267 0.00305 -0.00028

Ga3 moved by -0.00524 -0.01406 0.00000; energy -428032.857182
Ga1 -0.00004 -0.00047 -0.00007
Ga2 0.00017 0.00046 0.00020
Ga3 0.05241 0.11330 0.00427
Ga4 0.00042 0.00000 0.00037
Ga5 -0.00030 0.00040 0.00015
Ga6 -0.00067 -0.00055 -0.00180
Ga7 -0.00019 -0.00041 -0.00358
Ga8 -0.00014 0.00021 -0.00027
Ga9 0.00003 -0.00084 -0.00042
Ga10 -0.00033 0.00043 -0.00021
Ga11 -0.00297 -0.00049 0.00010
Ga12 -0.00006 -0.00046 0.00227
Ga13 0.00027 -0.00002 0.00027
Ga14 -0.00089 -0.00113 -0.00096
Ga15 0.00003 -0.00201 -0.00065
Ga16 -0.00021 -0.00211 0.00083
Lu1 0.00016 -0.00103 -0.00003
Lu2 0.00939 -0.01189 0.00688
Lu3 0.00047 0.00020 0.00038
Lu4 -0.01731 -0.02446 -0.01309
Lu5 -0.00030 -0.00054 0.00042
Lu6 -0.02240 -0.02991 0.01502
Lu7 -0.00047 0.00007 -0.00048
Lu8 0.01144 -0.01398 -0.00732
W1 0.00104 -0.00098 0.00082
W2 0.00028 -0.00031 0.00025
W3 0.00041 -0.01620 -0.01314
W4 0.00069 -0.00004 -0.00134
W5 0.00098 -0.00058 0.00073
W6 -0.01328 0.00629 0.01507
W7 0.00018 0.00075 -0.00008
W8 -0.00040 -0.00044 -0.00040
W9 0.00188 -0.01561 0.01213
W10 -0.00070 -0.00006 0.00000
W11 0.00018 0.00013 -0.00018
W12 -0.00178 -0.00302 -0.00058
W13 -0.00117 0.00128 0.00073
W14 -0.00049 0.00076 -0.00006
W15 -0.00158 -0.00040 -0.00193
W16 -0.00046 0.00034 -0.00045
W17 -0.00089 0.00014 0.00031
W18 -0.01343 0.00620 -0.01684
W19 -0.00014 0.00074 0.00068
W20 0.00032 -0.00008 -0.00070
W21 -0.00188 -0.00096 0.00305
W22 0.00030 -0.00053 0.00012
W23 0.00018 0.00003 -0.00009
W24 0.00129 -0.00224 -0.00038

Ga3 moved by 0.00172 0.00001 0.01490; energy -428032.856282
Ga1 0.00027 -0.00037 0.00041
Ga2 -0.00029 0.00061 0.00028
Ga3 -0.02555 -0.00192 -0.23618
Ga4 -0.00055 0.00041 -0.00008
Ga5 0.00016 0.00008 0.00030
Ga6 -0.00009 0.00195 0.00168
Ga7 0.00679 0.00069 0.06488
Ga8 -0.00017 -0.00015 0.00025
Ga9 -0.00007 -0.00005 -0.00067
Ga10 0.00011 -0.00036 0.00028
Ga11 0.00159 -0.00024 0.00043
Ga12 0.00043 -0.00222 0.00185
Ga13 -0.00019 0.00028 0.00002
Ga14 0.00216 -0.00026 0.00299
Ga15 0.00004 -0.00017 -0.00084
Ga16 -0.00022 0.00083 -0.00027
Lu1 0.00038 -0.00014 -0.00199
Lu2 0.00951 -0.01254 0.00451
Lu3 -0.00026 -0.00039 0.00040
Lu4 0.01118 0.01378 0.00403
Lu5 -0.00084 0.00014 0.00013
Lu6 -0.00803 -0.01004 0.00274
Lu7 0.00013 0.00058 0.00012
Lu8 -0.00813 0.00910 0.00285
W1 -0.00034 0.00022 0.00662
W2 0.00018 -0.00029 -0.00066
W3 -0.00055 0.01577 0.01447
W4 -0.00074 0.00059 0.00052
W5 0.00093 0.00024 -0.00071
W6 -0.04964 0.00006 0.05302
W7 0.00010 -0.00062 -0.00031
W8 -0.00023 -0.00013 -0.00068
W9 0.00003 -0.01582 0.01309
W10 -0.00100 -0.00056 0.00069
W11 0.00016 -0.00048 -0.00086
W12 0.00079 -0.00011 -0.00122
W13 0.00066 0.00031 0.00169
W14 -0.00018 0.00073 0.00025
W15 0.00111 0.00258 0.00182
W16 0.00051 0.00051 0.00162
W17 -0.00065 0.00056 -0.00061
W18 0.05971 -0.00029 0.06361
W19 -0.00027 -0.00006 0.00042
W20 0.00026 -0.00016 -0.00052
W21 0.00032 -0.00196 0.00125
W22 0.00090 -0.00044 0.00094
W23 0.00014 -0.00074 -0.00111
W24 -0.00058 0.00051 -0.00147

Ga3 moved by -0.00172 -0.00001 -0.01490; energy -428032.856359
Ga1 -0.00039 -0.00058 -0.00023
Ga2 0.00039 -0.00047 -0.00021
Ga3 0.02565 0.00103 0.23743
Ga4 0.00044 -0.00050 -0.00001
Ga5 -0.00048 0.00042 -0.00023
Ga6 0.00013 -0.00184 -0.00145
Ga7 -0.00642 -0.00075 -0.06094
Ga8 0.00011 0.00044 -0.00026
Ga9 0.00045 -0.00052 -0.00016
Ga10 -0.00035 0.00046 -0.00030
Ga11 -0.00128 -0.00025 -0.00051
Ga12 -0.00018 0.00209 -0.00174
Ga13 0.00035 0.00061 0.00006
Ga14 -0.00205 -0.00005 -0.00296
Ga15 0.00008 0.00112 0.00064
Ga16 -0.00016 -0.00029 0.00110
Lu1 0.00063 -0.00003 0.00173
Lu2 -0.00952 0.01234 -0.00409
Lu3 -0.00012 0.00059 -0.00019
Lu4 -0.01002 -0.01381 -0.00419
Lu5 -0.00018 0.00002 0.00001
Lu6 0.00845 0.00990 -0.00300
Lu7 -0.00003 -0.00050 -0.00055
Lu8 0.00715 -0.00901 -0.00260
W1 0.00036 0.00033 -0.00564
W2 0.00065 -0.00025 0.00069
W3 0.00002 -0.01638 -0.01394
W4 0.00118 0.00007 -0.00158
W5 0.00044 -0.00105 0.00142
W6 0.05121 0.00009 -0.05455
W7 0.00018 0.00017 0.00007
W8 -0.00021 -0.00068 -0.00039
W9 0.00092 0.01519 -0.01449
W10 0.00066 -0.00016 -0.00139
W11 -0.00004 0.00091 0.00110
W12 0.00059 -0.00012 0.00057
W13 -0.00031 0.00042 -0.00088
W14 -0.00075 0.00054 0.00067
W15 -0.00069 -0.00183 -0.00071
W16 -0.00080 -0.00007 -0.00139
W17 -0.00073 -0.00032 0.00126
W18 -0.06288 -0.00013 -0.06684
W19 -0.00016 -0.00060 0.00063
W20 0.00030 0.00013 -0.00049
W21 -0.00117 0.00255 -0.00124
W22 -0.00091 -0.00010 -0.00201
W23 0.00028 0.00059 0.00097
W24 -0.00079 0.00030 0.00077

Ga5 moved by 0.01500 0.00000 0.00000; energy -428032.857051
Ga1 -0.00001 -0.00039 0.00008
Ga2 0.00046 -0.00009 0.00041
Ga3 0.00020 -0.00038 0.00025
Ga4 0.00007 -0.00002 -0.00016
Ga5 -0.13964 0.00415 0.00798
Ga6 0.00280 -0.00002 -0.00261
Ga7 0.00012 -0.00018 -0.00014
Ga8 -0.00042 -0.00003 -0.00843
Ga9 0.00026 -0.00024 -0.00056
Ga10 0.00003 0.00013 -0.00003
Ga11 0.00019 0.00003 -0.00001
Ga12 0.00025 0.00005 0.00008
Ga13 0.00972 0.00019 0.00034
Ga14 0.00049 -0.00013 0.00059
Ga15 0.00019 0.00014 -0.00002
Ga16 0.00001 0.00024 0.00059
Lu1 0.01142 0.01908 0.00802
Lu2 -0.00019 0.00018 0.00007
Lu3 0.01209 -0.02056 0.00910
Lu4 0.00064 -0.00016 0.00090
Lu5 0.01044 -0.01756 -0.00837
Lu6 0.00010 -0.00023 -0.00009
Lu7 0.00943 0.01582 -0.00795
Lu8 -0.00002 -0.00003 0.00061
W1 0.00022 -0.00032 0.00067
W2 -0.00222 -0.00059 0.00069
W3 0.00004 -0.00027 0.00063
W4 -0.00027 0.00012 -0.00050
W5 0.00143 -0.00007 0.00013
W6 -0.00105 0.00001 0.00033
W7 0.00026 0.00040 0.00033
W8 -0.00295 0.00004 0.00008
W9 0.00034 -0.00067 -0.00187
W10 -0.00311 -0.00026 0.00041
W11 0.03768 0.00014 -0.04648
W12 -0.00008 0.00000 -0.00035
W13 0.00068 0.00128 -0.00014
W14 0.00420 0.00010 0.00109
W15 0.00058 0.00077 0.00060
W16 -0.00077 0.00024 0.00015
W17 0.00005 -0.00028 0.00002
W18 0.00020 -0.00003 -0.00037
W19 0.00023 -0.00115 0.00028
W20 0.00506 0.00055 0.00022
W21 -0.00030 0.00021 0.00082
W22 0.00359 -0.00008 0.00009
W23 0.03790 -0.00030 0.04315
W24 -0.00032 0.00020 -0.00061

Ga5 moved by -0.01500 0.00000 0.00000; energy -428032.857068
Ga1 -0.00011 -0.00054 0.00012
Ga2 -0.00035 0.00021 -0.00032
Ga3 -0.00036 -0.00048 -0.00033
Ga4 -0.00018 -0.00012 0.00009
Ga5 0.13956 -0.00362 -0.01131
Ga6 -0.00277 0.00011 0.00271
Ga7 -0.00014 0.00007 -0.00001
Ga8 0.00017 0.00034 0.00878
Ga9 0.00013 -0.00033 -0.00027
Ga10 -0.00028 0.00000 0.00000
Ga11 0.00012 -0.00052 -0.00007
Ga12 -0.00002 -0.00016 -0.00005
Ga13 -0.00955 0.00067 -0.00032
Ga14 -0.00043 -0.00018 -0.00058
Ga15 -0.00008 0.00080 -0.00018
Ga16 -0.00039 0.00031 0.00023
Lu1 -0.01056 -0.01984 -0.00856
Lu2 0.00009 -0.00024 0.00038
Lu3 -0.01264 0.02141 -0.00916
Lu4 0.00044 0.00001 -0.00103
Lu5 -0.01136 0.01713 0.00826
Lu6 0.00028 0.00001 -0.00011
Lu7 -0.00919 -0.01522 0.00730
Lu8 -0.00099 0.00020 -0.00033
W1 -0.00022 0.00087 0.00040
W2 0.00305 0.00017 -0.00072
W3 -0.00059 0.00032 0.00037
W4 0.00071 0.00055 -0.00053
W5 -0.00006 -0.00074 0.00056
W6 0.00063 0.00013 -0.00016
W7 0.00001 -0.00083 -0.00058
W8 0.00249 -0.00096 -0.00121
W9 0.00060 -0.00060 0.00095
W10 0.00275 -0.00047 -0.00107
W11 -0.03871 0.00030 0.04885
W12 0.00145 -0.00023 -0.00028
W13 -0.00032 -0.00055 0.00081
W14 -0.00513 0.00115 -0.00012
W15 -0.00014 0.00002 0.00046
W16 0.00049 0.00021 0.00010
W17 -0.00143 0.00052 0.00062
W18 -0.00032 -0.00039 0.00015
W19 -0.00065 0.00049 0.00076
W20 -0.00449 -0.00058 -0.00119
W21 -0.00055 0.00033 -0.00083
W22 -0.00357 -0.00047 -0.00125
W23 -0.03635 0.00015 -0.04129
W24 -0.00105 0.00060 -0.00007

Ga5 moved by 0.00524 0.01406 0.00000; energy -428032.857213
Ga1 0.00000 0.00194 -0.00032
Ga2 0.00013 0.00046 -0.00196
Ga3 -0.00011 -0.00052 -0.00008
Ga4 -0.00017 -0.00040 0.00012
Ga5 -0.04516 -0.11000 0.00236
Ga6 0.00098 0.00099 -0.00082
Ga7 -0.00001 -0.00010 0.00018
Ga8 -0.00045 0.00037 -0.00250
Ga9 0.00021 0.00226 0.00005
Ga10 0.00044 -0.00002 -0.00045
Ga11 0.00043 0.00042 -0.00015
Ga12 0.00019 -0.00042 -0.00013
Ga13 0.00361 0.00052 0.00013
Ga14 -0.00033 0.00043 0.00229
Ga15 -0.00010 0.00091 0.00006
Ga16 0.00003 0.00020 0.00063
Lu1 0.01975 0.02699 0.01273
Lu2 -0.00067 0.00007 -0.00017
Lu3 -0.01359 0.01447 -0.00827
Lu4 0.00072 0.00071 0.00031
Lu5 -0.01099 0.01280 0.00747
Lu6 0.00086 -0.00037 0.00008
Lu7 0.01623 0.02305 -0.01229
Lu8 -0.00036 0.00075 0.00032
W1 0.00021 0.00004 -0.00018
W2 0.00003 0.01439 -0.01200
W3 -0.00018 -0.00010 0.00041
W4 0.00013 -0.00079 -0.00053
W5 0.00315 0.00244 0.00020
W6 -0.00036 0.00027 0.00081
W7 -0.00015 -0.00002 0.00086
W8 -0.00156 0.01619 0.01360
W9 0.00044 -0.00056 -0.00086
W10 -0.00110 0.00088 -0.00014
W11 0.01338 -0.00622 -0.01637
W12 0.00023 0.00004 -0.00088
W13 -0.00017 0.00086 -0.00053
W14 0.00131 0.00149 -0.00196
W15 0.00042 0.00059 0.00084
W16 -0.00041 -0.00079 0.00007
W17 -0.00259 0.00275 0.00023
W18 -0.00006 -0.00032 -0.00043
W19 0.00043 -0.00042 0.00114
W20 0.00191 0.00124 0.00238
W21 -0.00047 0.00012 0.00023
W22 0.00142 -0.00102 -0.00032
W23 0.01275 -0.00678 0.01417
W24 -0.00038 0.00021 -0.00034

Ga5 moved by -0.00524 -0.01406 0.00000; energy -428032.857213
Ga1 -0.00013 -0.00291 0.00053
Ga2 -0.00002 -0.00035 0.00203
Ga3 -0.00005 -0.00035 0.00000
Ga4 0.00006 0.00028 -0.00019
Ga5 0.04510 0.11067 -0.00235
Ga6 -0.00098 -0.00089 0.00097
Ga7 -0.00001 0.00000 -0.00033
Ga8 0.00035 -0.00007 0.00288
Ga9 0.00017 -0.00278 -0.00087
Ga10 -0.00068 0.00014 0.00042
Ga11 -0.00011 -0.00092 0.00007
Ga12 0.00004 0.00030 0.00016
Ga13 -0.00344 0.00033 -0.00007
Ga14 0.00038 -0.00074 -0.00230
Ga15 0.00022 0.00003 -0.00026
Ga16 -0.00041 0.00035 0.00020
Lu1 -0.01982 -0.02842 -0.01371
Lu2 0.00057 -0.00014 0.00062
Lu3 0.01287 -0.01409 0.00830
Lu4 0.00036 -0.00086 -0.00043
Lu5 0.01022 -0.01279 -0.00752
Lu6 -0.00048 0.00016 -0.00028
Lu7 -0.01520 -0.02193 0.01121
Lu8 -0.00066 -0.00058 -0.00002
W1 -0.00022 0.00051 0.00126
W2 0.00087 -0.01578 0.01293
W3 -0.00038 0.00014 0.00059
W4 0.00031 0.00145 -0.00052
W5 -0.00178 -0.00324 0.00046
W6 -0.00006 -0.00012 -0.00065
W7 0.00041 -0.00042 -0.00109
W8 0.00105 -0.01613 -0.01375
W9 0.00050 -0.00070 -0.00008
W10 0.00075 -0.00161 -0.00060
W11 -0.01292 0.00686 0.01637
W12 0.00114 -0.00028 0.00026
W13 0.00055 -0.00012 0.00122
W14 -0.00229 -0.00021 0.00291
W15 0.00003 0.00021 0.00021
W16 0.00013 0.00123 0.00017
W17 0.00122 -0.00252 0.00037
W18 -0.00007 -0.00011 0.00021
W19 -0.00084 -0.00025 -0.00008
W20 -0.00132 -0.00129 -0.00337
W21 -0.00037 0.00041 -0.00028
W22 -0.00142 0.00047 -0.00073
W23 -0.01266 0.00644 -0.01454
W24 -0.00099 0.00060 -0.00034

Ga5 moved by 0.00172 0.00001 0.01490; energy -428032.856373
Ga1 -0.00008 0.00015 -0.00055
Ga2 -0.00019 -0.00215 0.00184
Ga3 0.00001 -0.00056 0.00025
Ga4 -0.00027 -0.00046 0.00028
Ga5 -0.00725 -0.00039 -0.23600
Ga6 -0.00125 -0.00005 0.00239
Ga7 0.00015 -0.00024 0.00015
Ga8 -0.00656 0.00080 0.05934
Ga9 0.00026 -0.00093 -0.00118
Ga10 0.00034 0.00040 0.00005
Ga11 0.00019 -0.00035 0.00003
Ga12 0.00053 0.00047 0.00028
Ga13 0.00079 0.00042 0.00060
Ga14 0.00019 0.00179 0.00162
Ga15 0.00003 0.00062 -0.00024
Ga16 -0.00020 0.00031 0.00074
Lu1 0.01048 0.01341 0.00454
Lu2 -0.00018 0.00019 0.00052
Lu3 0.01089 -0.01468 0.00498
Lu4 0.00102 -0.00008 0.00029
Lu5 -0.00869 0.00980 0.00231
Lu6 0.00022 -0.00017 0.00014
Lu7 -0.00725 -0.00882 0.00225
Lu8 -0.00037 0.00004 -0.00164
W1 -0.00090 -0.00011 0.00222
W2 0.00025 -0.01602 0.01413
W3 -0.00023 0.00014 0.00045
W4 0.00032 -0.00007 -0.00080
W5 0.00066 0.00005 -0.00076
W6 -0.00031 -0.00064 -0.00073
W7 -0.00086 0.00022 0.00180
W8 -0.00054 0.01607 0.01399
W9 0.00020 -0.00064 -0.00101
W10 -0.00087 -0.00032 0.00584
W11 -0.05371 0.00015 0.05546
W12 0.00061 0.00057 -0.00114
W13 0.00128 0.00039 0.00128
W14 -0.00010 -0.00172 0.00164
W15 0.00023 0.00023 0.00053
W16 -0.00022 0.00057 -0.00017
W17 -0.00060 -0.00025 -0.00061
W18 -0.00013 -0.00088 -0.00122
W19 0.00084 -0.00028 0.00152
W20 0.00056 0.00225 0.00076
W21 -0.00024 0.00039 -0.00015
W22 0.00070 -0.00025 0.00071
W23 0.06093 -0.00032 0.06495
W24 -0.00069 0.00099 -0.00170

Ga5 moved by -0.00172 -0.00001 -0.01490; energy -428032.856323
Ga1 -0.00004 -0.00109 0.00075
Ga2 0.00032 0.00229 -0.00185
Ga3 -0.00017 -0.00030 -0.00033
Ga4 0.00016 0.00036 -0.00036
Ga5 0.00563 0.00089 0.23452
Ga6 0.00129 0.00015 -0.00227
Ga7 -0.00017 0.00016 -0.00029
Ga8 0.00705 -0.00052 -0.06317
Ga9 0.00012 0.00038 0.00035
Ga10 -0.00058 -0.00030 -0.00006
Ga11 0.00012 -0.00017 -0.00011
Ga12 -0.00030 -0.00061 -0.00026
Ga13 -0.00063 0.00045 -0.00052
Ga14 -0.00011 -0.00212 -0.00171
Ga15 0.00008 0.00035 0.00003
Ga16 -0.00018 0.00025 0.00010
Lu1 -0.00952 -0.01366 -0.00480
Lu2 0.00007 -0.00026 -0.00009
Lu3 -0.01133 0.01500 -0.00474
Lu4 0.00012 -0.00009 -0.00045
Lu5 0.00758 -0.00962 -0.00213
Lu6 0.00016 -0.00004 -0.00035
Lu7 0.00734 0.00886 -0.00265
Lu8 -0.00067 0.00013 0.00191
W1 0.00090 0.00067 -0.00116
W2 0.00056 0.01485 -0.01362
W3 -0.00033 -0.00009 0.00055
W4 0.00011 0.00074 -0.00024
W5 0.00071 -0.00086 0.00145
W6 -0.00011 0.00078 0.00086
W7 0.00113 -0.00066 -0.00204
W8 0.00008 -0.01622 -0.01458
W9 0.00074 -0.00063 0.00009
W10 0.00051 -0.00041 -0.00645
W11 0.05176 0.00028 -0.05343
W12 0.00076 -0.00080 0.00048
W13 -0.00092 0.00033 -0.00058
W14 -0.00082 0.00294 -0.00075
W15 0.00021 0.00056 0.00053
W16 -0.00005 -0.00013 0.00042
W17 -0.00078 0.00049 0.00125
W18 0.00000 0.00045 0.00098
W19 -0.00127 -0.00038 -0.00047
W20 0.00001 -0.00224 -0.00182
W21 -0.00060 0.00015 0.00011
W22 -0.00071 -0.00030 -0.00189
W23 -0.05759 0.00018 -0.06222
W24 -0.00068 -0.00019 0.00101

Ga6 moved by 0.01500 0.00000 0.00000; energy -428032.857598
Ga1 -0.00001 -0.00043 0.00055
Ga2 0.00513 0.00098 -0.00062
Ga3 0.00028 0.00015 -0.00018
Ga4 0.00051 -0.00053 -0.00050
Ga5 0.00264 0.00026 -0.00156
Ga6 -0.05989 0.00236 0.00709
Ga7 0.00146 -0.01230 -0.00646
Ga8 0.02388 0.00052 0.00136
Ga9 0.00025 -0.00048 -0.00008
Ga10 -0.00140 0.01100 -0.00535
Ga11 0.00028 -0.00029 0.00012
Ga12 0.00067 -0.00011 -0.00001
Ga13 -0.00035 0.00071 0.00654
Ga14 0.00457 -0.00167 -0.00117
Ga15 0.00000 0.00046 0.00009
Ga16 0.00043 -0.00024 0.00046
Lu1 0.00285 -0.00039 0.00120
Lu2 0.00069 0.00093 0.00100
Lu3 0.00171 0.00018 0.00140
Lu4 0.00432 0.00000 -0.00413
Lu5 0.00233 0.00929 -0.00783
Lu6 0.00037 -0.00080 -0.00011
Lu7 0.00316 -0.00969 -0.00773
Lu8 0.00384 -0.00015 0.01501
W1 -0.00023 -0.00002 0.00068
W2 0.00044 -0.00004 0.00005
W3 -0.00065 0.00033 0.00137
W4 0.00031 0.00020 -0.00072
W5 0.00020 -0.00049 0.00079
W6 0.00016 0.00027 -0.00029
W7 -0.00004 0.00025 -0.00012
W8 -0.00012 -0.00060 -0.00045
W9 0.00032 -0.00060 -0.00076
W10 -0.00027 -0.00034 0.00007
W11 0.00169 0.00017 0.00340
W12 0.00095 -0.00026 -0.00108
W13 -0.00010 0.00019 0.00039
W14 0.00034 0.00141 -0.00085
W15 0.00004 0.00005 0.00127
W16 0.00009 0.00028 -0.00014
W17 -0.00130 0.00030 0.00057
W18 0.00030 -0.00005 -0.00066
W19 -0.00053 -0.00026 0.00066
W20 0.00103 -0.00074 -0.00157
W21 -0.00126 0.00030 -0.00004
W22 -0.00001 -0.00024 -0.00118
W23 0.00126 0.00007 -0.00005
W24 -0.00033 0.00006 -0.00044

Ga6 moved by -0.01500 0.00000 0.00000; energy -428032.857690
Ga1 -0.00010 -0.00051 -0.00036
Ga2 -0.00498 -0.00083 0.00070
Ga3 -0.00044 -0.00102 0.00013
Ga4 -0.00063 0.00039 0.00040
Ga5 -0.00293 0.00024 0.00164
Ga6 0.06286 -0.00215 -0.00672
Ga7 -0.00184 0.01230 0.00636
Ga8 -0.02603 -0.00020 -0.00132
Ga9 0.00014 -0.00007 -0.00075
Ga10 0.00082 -0.01106 0.00544
Ga11 0.00003 -0.00020 -0.00018
Ga12 -0.00042 -0.00002 0.00001
Ga13 0.00024 0.00015 -0.00683
Ga14 -0.00449 0.00134 0.00116
Ga15 0.00011 0.00048 -0.00028
Ga16 -0.00080 0.00080 0.00039
Lu1 -0.00179 0.00021 -0.00148
Lu2 -0.00080 -0.00094 -0.00058
Lu3 -0.00204 0.00004 -0.00120
Lu4 -0.00317 -0.00016 0.00390
Lu5 -0.00345 -0.00936 0.00809
Lu6 0.00000 0.00056 -0.00012
Lu7 -0.00309 0.00996 0.00742
Lu8 -0.00489 0.00032 -0.01500
W1 0.00023 0.00057 0.00039
W2 0.00041 -0.00048 -0.00003
W3 0.00010 -0.00029 -0.00035
W4 0.00012 0.00047 -0.00033
W5 0.00117 -0.00031 -0.00009
W6 -0.00057 -0.00012 0.00042
W7 0.00032 -0.00068 -0.00012
W8 -0.00032 -0.00022 -0.00064
W9 0.00061 -0.00067 -0.00018
W10 -0.00007 -0.00040 -0.00078
W11 -0.00159 0.00026 -0.00309
W12 0.00042 0.00002 0.00042
W13 0.00045 0.00053 0.00030
W14 -0.00128 -0.00012 0.00177
W15 0.00040 0.00075 -0.00020
W16 -0.00037 0.00016 0.00038
W17 -0.00008 -0.00007 0.00009
W18 -0.00042 -0.00039 0.00042
W19 0.00011 -0.00040 0.00039
W20 -0.00048 0.00068 0.00055
W21 0.00042 0.00024 0.00002
W22 0.00003 -0.00031 0.00009
W23 -0.00087 -0.00021 0.00003
W24 -0.00104 0.00075 -0.00027

Ga6 moved by 0.00524 0.01406 0.00000; energy -428032.857161
Ga1 -0.00005 -0.00103 -0.00010
Ga2 -0.00018 0.00086 -0.00036
Ga3 0.00020 0.00030 0.00168
Ga4 -0.00007 0.00171 -0.00002
Ga5 0.00077 0.00122 -0.00063
Ga6 -0.01961 -0.12547 0.00377
Ga7 -0.01063 0.03849 0.02063
Ga8 0.00834 0.00320 0.00067
Ga9 0.00030 -0.00084 0.00003
Ga10 0.01004 0.04901 -0.02639
Ga11 0.00009 -0.00028 -0.00015
Ga12 0.00076 0.00263 0.00001
Ga13 0.00008 0.00081 0.00283
Ga14 0.00293 -0.00023 -0.00050
Ga15 0.00023 0.00043 0.00035
Ga16 -0.00017 0.00050 -0.00113
Lu1 -0.00032 0.00239 -0.00213
Lu2 0.00109 0.00001 -0.00098
Lu3 0.00171 0.00284 0.00280
Lu4 0.00195 -0.00100 -0.00136
Lu5 0.00888 0.01497 -0.01185
Lu6 -0.00067 -0.00050 0.00114
Lu7 -0.00729 0.00852 0.00594
Lu8 0.00083 -0.00090 0.00524
W1 0.00003 -0.00005 0.00066
W2 0.00031 -0.00002 -0.00164
W3 -0.00032 -0.00010 0.00097
W4 0.00013 0.00052 -0.00096
W5 0.00031 -0.00086 0.00057
W6 -0.00018 0.00035 0.00027
W7 0.00013 -0.00027 -0.00020
W8 -0.00033 -0.00020 0.00122
W9 0.00039 -0.00089 -0.00059
W10 -0.00025 -0.00053 -0.00029
W11 0.00052 0.00090 0.00141
W12 0.00084 -0.00002 -0.00078
W13 0.00019 0.00004 0.00008
W14 -0.00038 0.00165 -0.00190
W15 0.00022 0.00026 0.00078
W16 -0.00015 0.00043 0.00030
W17 -0.00036 -0.00033 0.00026
W18 0.00019 0.00015 -0.00044
W19 -0.00042 -0.00058 0.00086
W20 0.00064 0.00042 0.00112
W21 -0.00059 0.00023 -0.00007
W22 -0.00001 -0.00001 -0.00077
W23 0.00072 0.00070 -0.00018
W24 -0.00080 0.00058 -0.00016

Ga6 moved by -0.00524 -0.01406 0.00000; energy -428032.857191
Ga1 -0.00007 0.00007 0.00028
Ga2 0.00037 -0.00074 0.00046
Ga3 -0.00035 -0.00120 -0.00176
Ga4 -0.00004 -0.00175 -0.00010
Ga5 -0.00106 -0.00072 0.00066
Ga6 0.01904 0.12479 -0.00167
Ga7 0.01128 -0.04019 -0.02182
Ga8 -0.00851 -0.00284 -0.00063
Ga9 0.00008 0.00030 -0.00086
Ga10 -0.00987 -0.04628 0.02481
Ga11 0.00023 -0.00023 0.00010
Ga12 -0.00051 -0.00285 -0.00004
Ga13 0.00000 0.00003 -0.00319
Ga14 -0.00288 -0.00006 0.00052
Ga15 -0.00012 0.00052 -0.00052
Ga16 -0.00020 0.00008 0.00195
Lu1 0.00135 -0.00255 0.00183
Lu2 -0.00118 -0.00008 0.00142
Lu3 -0.00190 -0.00243 -0.00244
Lu4 -0.00092 0.00082 0.00130
Lu5 -0.01042 -0.01543 0.01254
Lu6 0.00105 0.00030 -0.00134
Lu7 0.00720 -0.00829 -0.00624
Lu8 -0.00177 0.00111 -0.00482
W1 -0.00003 0.00060 0.00039
W2 0.00052 -0.00052 0.00170
W3 -0.00023 0.00013 0.00002
W4 0.00030 0.00015 -0.00008
W5 0.00106 0.00005 0.00013
W6 -0.00024 -0.00021 -0.00012
W7 0.00014 -0.00018 -0.00006
W8 -0.00012 -0.00060 -0.00226
W9 0.00054 -0.00038 -0.00033
W10 -0.00011 -0.00021 -0.00040
W11 -0.00039 -0.00046 -0.00116
W12 0.00054 -0.00022 0.00014
W13 0.00016 0.00069 0.00060
W14 -0.00055 -0.00039 0.00287
W15 0.00022 0.00055 0.00027
W16 -0.00013 0.00001 -0.00005
W17 -0.00100 0.00056 0.00038
W18 -0.00031 -0.00059 0.00021
W19 -0.00001 -0.00009 0.00018
W20 -0.00008 -0.00046 -0.00208
W21 -0.00025 0.00031 0.00003
W22 0.00001 -0.00053 -0.00030
W23 -0.00029 -0.00084 0.00001
W24 -0.00056 0.00023 -0.00053

Ga6 moved by 0.00172 0.00001 0.01490; energy -428032.857030
Ga1 0.00004 -0.00020 0.00025
Ga2 0.00243 0.00000 0.00057
Ga3 -0.00060 0.00182 0.00156
Ga4 0.00087 -0.00053 -0.00078
Ga5 -0.00248 0.00028 0.00249
Ga6 -0.00032 0.00056 -0.14434
Ga7 -0.00612 0.02322 0.01076
Ga8 0.00145 0.00045 0.00340
Ga9 0.00046 -0.00056 -0.00025
Ga10 -0.00634 -0.02313 0.01125
Ga11 0.00011 0.00003 0.00021
Ga12 -0.00012 0.00039 -0.00059
Ga13 0.00878 0.00084 0.06474
Ga14 0.00178 -0.00042 0.00038
Ga15 -0.00009 0.00019 0.00002
Ga16 -0.00051 -0.00191 0.00192
Lu1 0.00199 -0.00157 0.00145
Lu2 0.00044 -0.00081 0.00088
Lu3 0.00137 0.00198 0.00149
Lu4 -0.00118 -0.00010 0.00546
Lu5 -0.00690 -0.00889 0.00486
Lu6 0.00062 0.00074 0.00042
Lu7 -0.00594 0.00777 0.00382
Lu8 0.01274 -0.00012 0.02383
W1 -0.00008 0.00028 0.00010
W2 0.00017 0.00002 0.00089
W3 -0.00038 0.00035 0.00040
W4 0.00024 0.00026 -0.00034
W5 0.00092 -0.00047 0.00032
W6 -0.00076 0.00010 0.00068
W7 0.00019 -0.00005 -0.00054
W8 -0.00038 -0.00072 0.00032
W9 0.00030 -0.00067 -0.00092
W10 0.00046 -0.00034 0.00189
W11 -0.00157 0.00015 0.00023
W12 0.00021 -0.00016 0.00018
W13 0.00016 -0.00005 -0.00002
W14 -0.00025 0.00035 0.00161
W15 0.00015 0.00005 0.00035
W16 -0.00010 0.00032 0.00040
W17 -0.00043 0.00018 0.00027
W18 0.00009 0.00012 0.00070
W19 -0.00013 -0.00003 0.00007
W20 0.00031 0.00029 0.00055
W21 -0.00109 0.00026 -0.00105
W22 0.00016 -0.00031 -0.00062
W23 0.00003 0.00001 -0.00008
W24 -0.00071 0.00005 0.00080

Ga6 moved by -0.00172 -0.00001 -0.01490; energy -428032.857052
Ga1 -0.00015 -0.00073 -0.00005
Ga2 -0.00232 0.00010 -0.00049
Ga3 0.00045 -0.00272 -0.00166
Ga4 -0.00098 0.00041 0.00069
Ga5 0.00217 0.00021 -0.00241
Ga6 0.00005 -0.00051 0.14159
Ga7 0.00624 -0.02373 -0.01076
Ga8 -0.00139 -0.00014 -0.00341
Ga9 -0.00008 0.00000 -0.00058
Ga10 0.00623 0.02368 -0.01114
Ga11 0.00021 -0.00054 -0.00028
Ga12 0.00036 -0.00050 0.00060
Ga13 -0.00812 0.00007 -0.06066
Ga14 -0.00172 0.00012 -0.00039
Ga15 0.00020 0.00077 -0.00021
Ga16 0.00014 0.00250 -0.00112
Lu1 -0.00095 0.00136 -0.00177
Lu2 -0.00053 0.00072 -0.00044
Lu3 -0.00174 -0.00172 -0.00131
Lu4 0.00246 -0.00005 -0.00584
Lu5 0.00573 0.00890 -0.00474
Lu6 -0.00023 -0.00094 -0.00062
Lu7 0.00598 -0.00759 -0.00429
Lu8 -0.01453 0.00030 -0.02478
W1 0.00007 0.00028 0.00095
W2 0.00067 -0.00053 -0.00088
W3 -0.00017 -0.00031 0.00058
W4 0.00020 0.00041 -0.00070
W5 0.00044 -0.00034 0.00038
W6 0.00034 0.00005 -0.00052
W7 0.00008 -0.00040 0.00029
W8 -0.00006 -0.00011 -0.00142
W9 0.00064 -0.00059 -0.00002
W10 -0.00080 -0.00040 -0.00260
W11 0.00168 0.00028 0.00012
W12 0.00116 -0.00008 -0.00081
W13 0.00019 0.00078 0.00071
W14 -0.00067 0.00091 -0.00058
W15 0.00029 0.00076 0.00069
W16 -0.00018 0.00012 -0.00016
W17 -0.00095 0.00006 0.00038
W18 -0.00020 -0.00055 -0.00092
W19 -0.00031 -0.00064 0.00097
W20 0.00026 -0.00032 -0.00147
W21 0.00026 0.00028 0.00101
W22 -0.00017 -0.00024 -0.00045
W23 0.00040 -0.00015 0.00005
W24 -0.00065 0.00076 -0.00149

Ga8 moved by 0.01500 0.00000 0.00000; energy -428032.857678
Ga1 0.00004 -0.00029 -0.00020
Ga2 -0.00102 -0.01109 0.00537
Ga3 0.00002 -0.00035 -0.00018
Ga4 0.00047 0.00006 -0.00002
Ga5 -0.00032 -0.00007 -0.00694
Ga6 0.02601 -0.00025 -0.00137
Ga7 0.00451 0.00135 0.00116
Ga8 -0.06280 -0.00208 -0.00664
Ga9 0.00022 -0.00032 -0.00087
Ga10 0.00485 -0.00084 0.00077
Ga11 0.00061 -0.00080 0.00007
Ga12 0.00080 0.00026 0.00049
Ga13 0.00271 0.00042 0.00185
Ga14 0.00172 0.01229 0.00629
Ga15 0.00073 0.00097 -0.00002
Ga16 -0.00033 0.00031 0.00005
Lu1 0.00269 0.00013 -0.00147
Lu2 0.00077 -0.00086 -0.00056
Lu3 0.00168 0.00011 -0.00123
Lu4 0.00447 -0.00021 0.00384
Lu5 0.00238 -0.00931 0.00819
Lu6 0.00038 0.00047 -0.00010
Lu7 0.00321 0.00997 0.00752
Lu8 0.00361 0.00033 -0.01508
W1 -0.00019 0.00057 0.00044
W2 0.00127 -0.00107 0.00136
W3 -0.00038 0.00041 -0.00030
W4 0.00044 0.00009 -0.00023
W5 0.00018 -0.00020 -0.00008
W6 0.00015 -0.00005 0.00023
W7 -0.00027 -0.00069 -0.00005
W8 0.00054 0.00045 0.00061
W9 -0.00023 -0.00072 -0.00049
W10 -0.00030 -0.00043 -0.00048
W11 0.00172 0.00029 -0.00325
W12 0.00111 -0.00008 0.00020
W13 -0.00010 0.00050 0.00018
W14 -0.00040 0.00045 0.00038
W15 -0.00012 0.00004 -0.00033
W16 -0.00004 0.00052 0.00035
W17 -0.00126 -0.00019 0.00008
W18 0.00006 -0.00046 0.00060
W19 -0.00041 -0.00034 0.00030
W20 0.00051 0.00013 -0.00065
W21 -0.00058 0.00024 0.00037
W22 0.00003 -0.00024 -0.00017
W23 0.00118 -0.00028 0.00008
W24 -0.00031 0.00083 -0.00005

Ga8 moved by -0.01500 0.00000 0.00000; energy -428032.857610
Ga1 -0.00016 -0.00066 0.00039
Ga2 0.00147 0.01103 -0.00518
Ga3 -0.00017 -0.00052 0.00012
Ga4 -0.00060 -0.00019 -0.00009
Ga5 0.00027 0.00056 0.00665
Ga6 -0.02390 0.00035 0.00155
Ga7 -0.00455 -0.00147 -0.00131
Ga8 0.05979 0.00250 0.00686
Ga9 0.00016 -0.00023 0.00004
Ga10 -0.00513 0.00099 -0.00080
Ga11 -0.00031 0.00029 -0.00012
Ga12 -0.00054 -0.00040 -0.00049
Ga13 -0.00257 0.00045 -0.00177
Ga14 -0.00130 -0.01250 -0.00625
Ga15 -0.00063 -0.00003 -0.00016
Ga16 -0.00005 0.00024 0.00079
Lu1 -0.00172 -0.00032 0.00119
Lu2 -0.00086 0.00084 0.00099
Lu3 -0.00210 0.00011 0.00144
Lu4 -0.00345 0.00005 -0.00407
Lu5 -0.00343 0.00925 -0.00793
Lu6 0.00000 -0.00070 -0.00012
Lu7 -0.00308 -0.00970 -0.00783
Lu8 -0.00459 -0.00016 0.01509
W1 0.00018 -0.00002 0.00063
W2 -0.00043 0.00056 -0.00133
W3 -0.00019 -0.00037 0.00132
W4 0.00000 0.00058 -0.00082
W5 0.00119 -0.00060 0.00078
W6 -0.00057 0.00020 -0.00009
W7 0.00055 0.00026 -0.00018
W8 -0.00098 -0.00127 -0.00169
W9 0.00117 -0.00055 -0.00043
W10 -0.00006 -0.00030 -0.00023
W11 -0.00156 0.00014 0.00357
W12 0.00026 -0.00016 -0.00087
W13 0.00046 0.00022 0.00051
W14 -0.00055 0.00083 0.00053
W15 0.00055 0.00074 0.00140
W16 -0.00024 -0.00008 -0.00011
W17 -0.00011 0.00041 0.00057
W18 -0.00019 0.00002 -0.00084
W19 -0.00002 -0.00033 0.00076
W20 0.00004 -0.00019 -0.00038
W21 -0.00026 0.00030 -0.00041
W22 -0.00004 -0.00031 -0.00093
W23 -0.00075 0.00014 -0.00009
W24 -0.00106 -0.00002 -0.00067

Ga8 moved by 0.00524 0.01406 0.00000; energy -428032.857187
Ga1 -0.00023 -0.00090 0.00031
Ga2 -0.01097 0.04098 -0.02245
Ga3 -0.00008 -0.00045 -0.00035
Ga4 -0.00031 0.00263 -0.00002
Ga5 -0.00041 0.00042 -0.00191
Ga6 0.00912 0.00281 -0.00018
Ga7 0.00012 0.00088 0.00027
Ga8 -0.02323 -0.12606 -0.00094
Ga9 0.00027 -0.00084 -0.00089
Ga10 0.00352 0.00026 0.00007
Ga11 0.00033 0.00012 0.00183
Ga12 0.00059 0.00194 0.00040
Ga13 0.00108 0.00136 0.00054
Ga14 0.01191 0.04648 0.02477
Ga15 0.00035 0.00105 -0.00170
Ga16 -0.00026 0.00027 0.00072
Lu1 0.00277 0.00253 -0.00278
Lu2 -0.00059 -0.00070 -0.00146
Lu3 -0.00067 0.00264 0.00173
Lu4 0.00179 -0.00088 0.00134
Lu5 -0.00796 0.00846 -0.00643
Lu6 0.00114 0.00002 0.00097
Lu7 0.00979 0.01552 0.01144
Lu8 0.00105 -0.00083 -0.00529
W1 -0.00006 0.00020 0.00023
W2 0.00080 0.00017 -0.00134
W3 -0.00022 0.00006 0.00017
W4 0.00011 0.00036 -0.00028
W5 0.00086 -0.00072 0.00020
W6 -0.00008 0.00028 0.00017
W7 0.00003 -0.00045 0.00005
W8 -0.00007 0.00055 0.00194
W9 0.00017 -0.00063 -0.00054
W10 -0.00027 -0.00001 -0.00041
W11 0.00077 0.00103 -0.00092
W12 0.00075 0.00012 -0.00011
W13 -0.00005 0.00014 0.00029
W14 -0.00035 0.00080 -0.00121
W15 0.00002 0.00009 0.00033
W16 0.00007 0.00055 0.00012
W17 -0.00130 -0.00045 0.00012
W18 -0.00010 -0.00006 0.00024
W19 -0.00019 -0.00067 0.00035
W20 0.00037 0.00028 0.00120
W21 -0.00048 -0.00003 0.00003
W22 0.00009 -0.00061 -0.00038
W23 0.00042 0.00059 -0.00008
W24 -0.00041 0.00069 -0.00017

Ga8 moved by -0.00524 -0.01406 0.00000; energy -428032.857124
Ga1 0.00011 -0.00002 -0.00012
Ga2 0.01045 -0.03913 0.02143
Ga3 -0.00008 -0.00043 0.00030
Ga4 0.00018 -0.00284 -0.00010
Ga5 0.00015 0.00007 0.00153
Ga6 -0.00897 -0.00277 0.00036
Ga7 -0.00023 -0.00098 -0.00041
Ga8 0.02390 0.12711 0.00302
Ga9 0.00011 0.00027 0.00006
Ga10 -0.00371 -0.00016 -0.00007
Ga11 -0.00003 -0.00065 -0.00192
Ga12 -0.00037 -0.00199 -0.00044
Ga13 -0.00094 -0.00051 -0.00050
Ga14 -0.01239 -0.04944 -0.02635
Ga15 -0.00024 -0.00008 0.00149
Ga16 -0.00012 0.00029 0.00013
Lu1 -0.00195 -0.00290 0.00265
Lu2 0.00047 0.00064 0.00190
Lu3 0.00029 -0.00244 -0.00152
Lu4 -0.00065 0.00074 -0.00140
Lu5 0.00707 -0.00843 0.00670
Lu6 -0.00077 -0.00023 -0.00117
Lu7 -0.00923 -0.01481 -0.01134
Lu8 -0.00215 0.00096 0.00570
W1 0.00006 0.00035 0.00082
W2 0.00004 -0.00071 0.00143
W3 -0.00034 0.00000 0.00082
W4 0.00032 0.00031 -0.00075
W5 0.00050 -0.00009 0.00049
W6 -0.00034 -0.00013 -0.00003
W7 0.00025 0.00001 -0.00030
W8 -0.00038 -0.00136 -0.00297
W9 0.00078 -0.00064 -0.00040
W10 -0.00008 -0.00072 -0.00027
W11 -0.00064 -0.00059 0.00117
W12 0.00063 -0.00035 -0.00053
W13 0.00039 0.00060 0.00037
W14 -0.00058 0.00047 0.00217
W15 0.00042 0.00070 0.00072
W16 -0.00035 -0.00012 0.00013
W17 -0.00007 0.00068 0.00052
W18 -0.00004 -0.00037 -0.00046
W19 -0.00025 0.00000 0.00068
W20 0.00020 -0.00032 -0.00218
W21 -0.00036 0.00057 -0.00005
W22 -0.00008 0.00006 -0.00069
W23 -0.00001 -0.00074 -0.00008
W24 -0.00097 0.00012 -0.00052

Ga8 moved by 0.00172 0.00001 0.01490; energy -428032.857028
Ga1 -0.00036 -0.00069 0.00017
Ga2 0.00609 -0.02558 0.01253
Ga3 -0.00004 -0.00015 0.00020
Ga4 0.00036 0.00039 -0.00064
Ga5 -0.00909 0.00055 0.06339
Ga6 0.00415 0.00021 0.00313
Ga7 -0.00066 0.00001 0.00059
Ga8 -0.01355 0.00026 -0.14594
Ga9 0.00011 -0.00008 -0.00042
Ga10 -0.00129 -0.00017 0.00059
Ga11 0.00079 0.00189 0.00156
Ga12 -0.00080 -0.00039 -0.00064
Ga13 0.00312 0.00042 0.00291
Ga14 0.00638 0.02575 0.01221
Ga15 0.00058 -0.00163 0.00136
Ga16 -0.00008 0.00006 0.00055
Lu1 -0.00035 -0.00129 0.00110
Lu2 -0.00040 -0.00087 0.00064
Lu3 -0.00123 0.00188 0.00118
Lu4 0.00285 -0.00015 0.00632
Lu5 0.00661 -0.01113 0.00671
Lu6 -0.00026 0.00065 0.00045
Lu7 0.00674 0.01023 0.00569
Lu8 -0.01268 -0.00006 0.02040
W1 -0.00009 0.00022 -0.00060
W2 0.00040 -0.00065 0.00157
W3 -0.00023 -0.00028 0.00021
W4 0.00012 0.00046 -0.00017
W5 0.00042 -0.00059 0.00011
W6 0.00069 0.00030 0.00076
W7 0.00003 -0.00015 -0.00123
W8 -0.00010 -0.00005 0.00103
W9 0.00078 -0.00065 -0.00139
W10 -0.00044 -0.00040 -0.00010
W11 0.00206 0.00011 -0.00065
W12 0.00126 -0.00036 0.00042
W13 0.00013 0.00009 0.00050
W14 -0.00018 0.00080 0.00145
W15 0.00023 0.00067 0.00010
W16 -0.00015 0.00018 0.00056
W17 -0.00105 0.00022 0.00008
W18 -0.00029 0.00000 0.00084
W19 -0.00014 -0.00014 0.00050
W20 0.00043 -0.00018 0.00026
W21 -0.00005 0.00016 -0.00075
W22 -0.00050 -0.00025 0.00148
W23 0.00051 -0.00001 0.00016
W24 -0.00082 0.00037 0.00085

Ga8 moved by -0.00172 -0.00001 -0.01490; energy -428032.857008
Ga1 0.00024 -0.00026 0.00002
Ga2 -0.00607 0.02630 -0.01239
Ga3 -0.00012 -0.00074 -0.00027
Ga4 -0.00047 -0.00050 0.00055
Ga5 0.00812 -0.00002 -0.05954
Ga6 -0.00425 -0.00011 -0.00304
Ga7 0.00062 -0.00010 -0.00073
Ga8 0.01389 0.00004 0.14320
Ga9 0.00027 -0.00046 -0.00041
Ga10 0.00103 0.00028 -0.00061
Ga11 -0.00048 -0.00242 -0.00166
Ga12 0.00103 0.00026 0.00065
Ga13 -0.00293 0.00044 -0.00282
Ga14 -0.00644 -0.02665 -0.01214
Ga15 -0.00047 0.00261 -0.00159
Ga16 -0.00030 0.00051 0.00029
Lu1 0.00140 0.00113 -0.00144
Lu2 0.00029 0.00078 -0.00021
Lu3 0.00088 -0.00167 -0.00103
Lu4 -0.00207 -0.00001 -0.00685
Lu5 -0.00755 0.01100 -0.00652
Lu6 0.00063 -0.00085 -0.00065
Lu7 -0.00652 -0.00992 -0.00609
Lu8 0.01229 0.00024 -0.02103
W1 0.00010 0.00033 0.00166
W2 0.00043 0.00009 -0.00144
W3 -0.00033 0.00033 0.00077
W4 0.00031 0.00021 -0.00087
W5 0.00095 -0.00022 0.00059
W6 -0.00110 -0.00015 -0.00060
W7 0.00026 -0.00030 0.00099
W8 -0.00035 -0.00074 -0.00200
W9 0.00015 -0.00062 0.00046
W10 0.00009 -0.00034 -0.00059
W11 -0.00190 0.00032 0.00097
W12 0.00012 0.00012 -0.00105
W13 0.00022 0.00064 0.00018
W14 -0.00076 0.00049 -0.00055
W15 0.00021 0.00012 0.00095
W16 -0.00013 0.00027 -0.00032
W17 -0.00032 0.00001 0.00057
W18 0.00015 -0.00044 -0.00106
W19 -0.00029 -0.00053 0.00054
W20 0.00012 0.00011 -0.00130
W21 -0.00079 0.00038 0.00069
W22 0.00050 -0.00030 -0.00256
W23 -0.00009 -0.00013 -0.00018
W24 -0.00056 0.00044 -0.00153

Ga9 moved by 0.01500 0.00000 0.00000; energy -428032.857037
Ga1 0.00985 -0.00069 -0.00013
Ga2 0.00109 0.00009 -0.00012
Ga3 0.00015 -0.00035 -0.00033
Ga4 0.00394 -0.00008 0.00167
Ga5 -0.00010 0.00025 0.00010
Ga6 0.00006 0.00016 0.00034
Ga7 0.00061 -0.00026 -0.00047
Ga8 0.00000 0.00022 -0.00008
Ga9 -0.14158 0.00074 -0.01072
Ga10 -0.00067 -0.00005 -0.00007
Ga11 0.00036 -0.00008 -0.00007
Ga12 -0.00324 -0.00018 0.00677
Ga13 0.00021 0.00040 0.00000
Ga14 -0.00011 -0.00018 0.00013
Ga15 0.00007 0.00035 -0.00034
Ga16 0.00018 0.00029 0.00053
Lu1 0.01203 0.02032 -0.00876
Lu2 -0.00008 -0.00025 -0.00124
Lu3 0.01057 0.01800 0.00797
Lu4 0.00060 0.00003 -0.00026
Lu5 0.01119 -0.01807 0.00900
Lu6 0.00110 -0.00028 -0.00011
Lu7 0.01214 -0.02034 -0.01019
Lu8 -0.00058 0.00010 0.00027
W1 0.00037 -0.00034 0.00037
W2 0.00526 -0.00053 -0.00041
W3 -0.00025 -0.00002 0.00197
W4 0.00424 0.00061 -0.00128
W5 0.04017 -0.00065 0.04964
W6 0.00041 -0.00001 -0.00011
W7 0.00045 -0.00105 0.00021
W8 -0.00299 0.00016 -0.00096
W9 0.00068 -0.00071 -0.00024
W10 -0.00065 -0.00052 -0.00045
W11 0.00069 0.00029 0.00022
W12 -0.00003 -0.00025 -0.00017
W13 0.00020 0.00130 0.00095
W14 -0.00318 0.00020 -0.00015
W15 0.00025 0.00037 -0.00026
W16 -0.00311 0.00042 -0.00035
W17 0.03537 -0.00004 -0.04124
W18 -0.00074 -0.00008 -0.00013
W19 0.00024 0.00035 0.00019
W20 0.00527 0.00028 -0.00094
W21 -0.00033 0.00035 -0.00012
W22 -0.00062 -0.00036 -0.00065
W23 0.00088 -0.00046 0.00025
W24 -0.00038 0.00055 -0.00021

Ga9 moved by -0.01500 0.00000 0.00000; energy -428032.857050
Ga1 -0.00996 -0.00025 0.00027
Ga2 -0.00099 0.00003 0.00020
Ga3 -0.00031 -0.00052 0.00025
Ga4 -0.00406 -0.00005 -0.00179
Ga5 -0.00022 0.00026 -0.00003
Ga6 -0.00005 -0.00004 -0.00019
Ga7 -0.00062 0.00016 0.00033
Ga8 -0.00005 0.00008 0.00009
Ga9 0.14183 -0.00131 0.00643
Ga10 0.00044 0.00017 0.00005
Ga11 -0.00004 -0.00041 0.00000
Ga12 0.00362 0.00005 -0.00633
Ga13 -0.00005 0.00045 0.00008
Ga14 0.00017 -0.00013 -0.00013
Ga15 0.00005 0.00059 0.00013
Ga16 -0.00056 0.00026 0.00029
Lu1 -0.01084 -0.01989 0.00822
Lu2 -0.00002 0.00019 0.00168
Lu3 -0.01112 -0.01838 -0.00800
Lu4 0.00048 -0.00019 0.00014
Lu5 -0.01246 0.01884 -0.00912
Lu6 -0.00073 0.00006 -0.00012
Lu7 -0.01187 0.01981 0.00948
Lu8 -0.00044 0.00007 0.00003
W1 -0.00035 0.00090 0.00069
W2 -0.00443 0.00000 0.00049
W3 -0.00032 0.00006 -0.00094
W4 -0.00381 0.00005 0.00013
W5 -0.03764 -0.00015 -0.04681
W6 -0.00083 0.00013 0.00027
W7 -0.00018 0.00060 -0.00046
W8 0.00256 -0.00083 -0.00017
W9 0.00026 -0.00055 -0.00070
W10 0.00030 -0.00022 -0.00022
W11 -0.00056 0.00015 0.00001
W12 0.00140 0.00002 -0.00046
W13 0.00014 -0.00056 -0.00027
W14 0.00225 0.00093 0.00102
W15 0.00020 0.00043 0.00135
W16 0.00284 0.00002 0.00062
W17 -0.03791 0.00028 0.04394
W18 0.00061 -0.00035 -0.00009
W19 -0.00067 -0.00102 0.00085
W20 -0.00472 -0.00034 -0.00004
W21 -0.00051 0.00019 0.00007
W22 0.00062 -0.00019 -0.00040
W23 -0.00047 0.00032 -0.00040
W24 -0.00099 0.00028 -0.00047

Ga9 moved by 0.00524 0.01406 0.00000; energy -428032.857167
Ga1 0.00352 -0.00027 0.00012
Ga2 0.00049 0.00034 0.00197
Ga3 0.00013 0.00012 0.00006
Ga4 0.00146 0.00098 0.00044
Ga5 -0.00010 0.00273 -0.00056
Ga6 -0.00017 -0.00042 -0.00007
Ga7 -0.00028 0.00027 -0.00224
Ga8 -0.00006 -0.00036 0.00016
Ga9 -0.04841 -0.11563 -0.00252
Ga10 -0.00050 0.00002 0.00046
Ga11 0.00019 -0.00025 -0.00002
Ga12 -0.00175 0.00000 0.00201
Ga13 0.00009 0.00285 0.00057
Ga14 0.00001 -0.00019 -0.00018
Ga15 0.00025 0.00096 -0.00031
Ga16 -0.00004 0.00031 0.00025
Lu1 0.02145 0.02930 -0.01409
Lu2 0.00006 0.00037 -0.00025
Lu3 0.01818 0.02578 0.01223
Lu4 0.00002 -0.00033 -0.00037
Lu5 -0.01176 0.01308 -0.00806
Lu6 0.00047 0.00090 -0.00012
Lu7 -0.01167 0.01328 0.00850
Lu8 0.00011 0.00000 0.00045
W1 0.00057 0.00016 0.00106
W2 0.00230 0.00057 0.00253
W3 -0.00041 -0.00012 0.00097
W4 0.00193 -0.00050 -0.00088
W5 0.01385 -0.00704 0.01654
W6 0.00025 -0.00013 -0.00003
W7 0.00058 -0.00055 -0.00066
W8 -0.00134 0.01606 -0.01451
W9 0.00068 -0.00057 -0.00047
W10 -0.00037 -0.00152 -0.00043
W11 0.00260 0.00311 0.00016
W12 0.00062 0.00001 0.00004
W13 -0.00043 0.00066 0.00123
W14 -0.00125 0.01710 0.01442
W15 0.00022 0.00048 0.00043
W16 -0.00107 0.00146 -0.00002
W17 0.01167 -0.00623 -0.01410
W18 -0.00057 0.00001 -0.00046
W19 -0.00042 0.00002 -0.00008
W20 0.00208 0.00107 -0.00347
W21 -0.00041 0.00031 -0.00001
W22 -0.00027 -0.00124 -0.00062
W23 -0.00194 0.00260 0.00020
W24 -0.00059 0.00042 -0.00025

Ga9 moved by -0.00524 -0.01406 0.00000; energy -428032.857170
Ga1 -0.00364 -0.00067 0.00006
Ga2 -0.00037 -0.00022 -0.00191
Ga3 -0.00029 -0.00098 -0.00015
Ga4 -0.00154 -0.00110 -0.00051
Ga5 -0.00023 -0.00227 0.00064
Ga6 0.00018 0.00051 0.00023
Ga7 0.00027 -0.00037 0.00209
Ga8 0.00001 0.00067 -0.00015
Ga9 0.04870 0.11502 0.00163
Ga10 0.00026 0.00011 -0.00049
Ga11 0.00012 -0.00024 -0.00006
Ga12 0.00201 -0.00012 -0.00158
Ga13 0.00008 -0.00196 -0.00047
Ga14 0.00004 -0.00012 0.00017
Ga15 -0.00013 -0.00002 0.00011
Ga16 -0.00034 0.00024 0.00058
Lu1 -0.01932 -0.02819 0.01309
Lu2 -0.00017 -0.00043 0.00070
Lu3 -0.01961 -0.02675 -0.01270
Lu4 0.00106 0.00017 0.00024
Lu5 0.01037 -0.01278 0.00802
Lu6 -0.00010 -0.00111 -0.00008
Lu7 0.01208 -0.01336 -0.00912
Lu8 -0.00113 0.00018 -0.00015
W1 -0.00055 0.00040 0.00001
W2 -0.00142 -0.00112 -0.00247
W3 -0.00016 0.00015 0.00003
W4 -0.00150 0.00117 -0.00015
W5 -0.01281 0.00601 -0.01609
W6 -0.00067 0.00028 0.00019
W7 -0.00032 0.00010 0.00043
W8 0.00097 -0.01777 0.01441
W9 0.00026 -0.00070 -0.00048
W10 0.00002 0.00079 -0.00025
W11 -0.00247 -0.00268 0.00004
W12 0.00075 -0.00024 -0.00066
W13 0.00075 0.00007 -0.00054
W14 0.00024 -0.01495 -0.01256
W15 0.00023 0.00031 0.00064
W16 0.00079 -0.00102 0.00021
W17 -0.01273 0.00667 0.01450
W18 0.00045 -0.00044 0.00025
W19 0.00001 -0.00069 0.00113
W20 -0.00156 -0.00110 0.00247
W21 -0.00043 0.00023 -0.00005
W22 0.00027 0.00069 -0.00043
W23 0.00236 -0.00274 -0.00039
W24 -0.00079 0.00039 -0.00043

Ga9 moved by 0.00172 0.00001 0.01490; energy -428032.856298
Ga1 0.00124 -0.00044 0.00014
Ga2 0.00001 0.00183 0.00142
Ga3 -0.00041 -0.00027 -0.00029
Ga4 0.00186 0.00002 0.00311
Ga5 -0.00029 0.00079 -0.00070
Ga6 0.00035 0.00040 0.00023
Ga7 0.00008 -0.00172 0.00136
Ga8 -0.00048 -0.00016 0.00004
Ga9 -0.02485 0.00079 -0.24245
Ga10 0.00032 -0.00043 -0.00009
Ga11 0.00036 -0.00006 0.00026
Ga12 0.00428 -0.00079 0.06340
Ga13 0.00016 -0.00004 -0.00066
Ga14 -0.00035 0.00028 0.00019
Ga15 0.00016 0.00024 -0.00033
Ga16 -0.00003 0.00005 0.00084
Lu1 -0.00714 -0.00928 0.00287
Lu2 -0.00059 -0.00010 -0.00012
Lu3 0.00983 0.01331 0.00426
Lu4 0.00054 -0.00050 0.00045
Lu5 0.01044 -0.01420 0.00477
Lu6 0.00019 -0.00016 -0.00140
Lu7 -0.00836 0.01043 0.00370
Lu8 -0.00043 0.00031 0.00000
W1 0.00089 0.00050 0.00199
W2 0.00122 0.00185 0.00101
W3 -0.00002 -0.00003 0.00035
W4 0.00072 0.00042 0.00066
W5 0.06433 -0.00062 0.06835
W6 -0.00016 0.00076 -0.00091
W7 -0.00062 -0.00047 0.00112
W8 -0.00047 -0.01747 0.01408
W9 0.00051 -0.00048 -0.00041
W10 -0.00015 -0.00071 -0.00059
W11 0.00015 0.00015 -0.00113
W12 0.00092 -0.00070 -0.00147
W13 -0.00083 0.00045 0.00165
W14 -0.00097 0.01713 0.01466
W15 0.00007 0.00033 -0.00008
W16 -0.00069 0.00026 0.00619
W17 -0.05232 0.00042 0.05496
W18 0.00004 0.00042 -0.00108
W19 0.00067 -0.00045 0.00213
W20 0.00114 -0.00217 0.00047
W21 -0.00042 0.00016 -0.00010
W22 -0.00017 0.00008 -0.00070
W23 0.00016 -0.00006 -0.00084
W24 -0.00089 -0.00008 -0.00128

Ga9 moved by -0.00172 -0.00001 -0.01490; energy -428032.856276
Ga1 -0.00136 -0.00050 0.00007
Ga2 0.00009 -0.00172 -0.00144
Ga3 0.00026 -0.00057 0.00020
Ga4 -0.00202 -0.00015 -0.00322
Ga5 -0.00002 -0.00029 0.00078
Ga6 -0.00033 -0.00031 -0.00009
Ga7 -0.00013 0.00163 -0.00159
Ga8 0.00042 0.00049 -0.00003
Ga9 0.02475 -0.00137 0.24038
Ga10 -0.00055 0.00059 0.00009
Ga11 -0.00004 -0.00043 -0.00033
Ga12 -0.00431 0.00071 -0.06762
Ga13 0.00000 0.00091 0.00074
Ga14 0.00042 -0.00061 -0.00018
Ga15 -0.00005 0.00068 0.00012
Ga16 -0.00035 0.00049 0.00000
Lu1 0.00812 0.00904 -0.00310
Lu2 0.00043 0.00004 0.00053
Lu3 -0.01028 -0.01322 -0.00402
Lu4 0.00054 0.00035 -0.00059
Lu5 -0.01159 0.01450 -0.00461
Lu6 0.00021 -0.00006 0.00116
Lu7 0.00844 -0.01033 -0.00409
Lu8 -0.00059 -0.00015 0.00029
W1 -0.00089 0.00005 -0.00092
W2 -0.00037 -0.00234 -0.00101
W3 -0.00054 0.00008 0.00067
W4 -0.00029 0.00025 -0.00183
W5 -0.05985 -0.00017 -0.06461
W6 -0.00025 -0.00063 0.00105
W7 0.00089 0.00002 -0.00135
W8 0.00001 0.01601 -0.01468
W9 0.00043 -0.00078 -0.00053
W10 -0.00020 -0.00002 -0.00009
W11 -0.00002 0.00028 0.00137
W12 0.00045 0.00046 0.00081
W13 0.00117 0.00029 -0.00096
W14 0.00002 -0.01521 -0.01325
W15 0.00038 0.00047 0.00117
W16 0.00040 0.00018 -0.00587
W17 0.04893 -0.00019 -0.05265
W18 -0.00017 -0.00084 0.00084
W19 -0.00109 -0.00023 -0.00108
W20 -0.00057 0.00207 -0.00151
W21 -0.00042 0.00037 0.00006
W22 0.00017 -0.00064 -0.00036
W23 0.00025 -0.00009 0.00068
W24 -0.00048 0.00090 0.00058

Ga10 moved by 0.01500 0.00000 0.00000; energy -428032.857841
Ga1 0.00093 -0.00050 0.00026
Ga2 0.00287 -0.00192 0.00109
Ga3 -0.00005 -0.00021 0.00019
Ga4 -0.00759 0.00027 0.00125
Ga5 0.00000 0.00079 0.00048
Ga6 -0.00093 0.01112 -0.00615
Ga7 0.00053 0.00043 -0.00036
Ga8 0.00496 0.00213 -0.00174
Ga9 -0.00036 -0.00048 0.00009
Ga10 -0.03183 -0.01210 0.00311
Ga11 0.00029 -0.00022 0.00037
Ga12 0.00638 0.00201 0.00142
Ga13 0.00040 0.00049 0.00030
Ga14 0.00071 0.00010 -0.00100
Ga15 0.00416 0.00035 -0.00149
Ga16 -0.00350 -0.00045 0.00532
Lu1 0.00037 -0.00100 -0.00134
Lu2 0.00259 -0.00005 0.00093
Lu3 0.00372 0.00038 0.01303
Lu4 0.00388 -0.00868 -0.00737
Lu5 0.00052 -0.00122 0.00088
Lu6 0.00293 0.00818 -0.00729
Lu7 0.00505 0.00017 -0.00439
Lu8 0.00200 0.00044 0.00105
W1 0.00023 0.00020 0.00031
W2 0.00045 -0.00008 0.00019
W3 0.00035 0.00017 0.00095
W4 0.00001 -0.00005 -0.00036
W5 0.00073 0.00009 -0.00057
W6 -0.00105 0.00014 0.00012
W7 0.00022 -0.00054 -0.00059
W8 -0.00127 -0.00019 -0.00047
W9 0.00107 -0.00155 -0.00129
W10 -0.00033 -0.00041 -0.00071
W11 0.00065 0.00022 -0.00059
W12 0.00143 -0.00044 0.00046
W13 0.00033 0.00066 0.00012
W14 -0.00090 0.00033 0.00122
W15 0.00065 0.00103 0.00035
W16 -0.00046 0.00037 -0.00015
W17 -0.00008 0.00012 0.00124
W18 -0.00048 -0.00051 0.00004
W19 -0.00030 -0.00037 0.00062
W20 0.00021 0.00002 -0.00128
W21 -0.00007 0.00030 0.00031
W22 -0.00029 0.00013 -0.00010
W23 0.00028 -0.00029 -0.00047
W24 0.00059 0.00064 0.00205

Ga10 moved by -0.01500 0.00000 0.00000; energy -428032.857902
Ga1 -0.00104 -0.00044 -0.00007
Ga2 -0.00178 0.00204 -0.00103
Ga3 -0.00011 -0.00065 -0.00026
Ga4 0.00760 -0.00072 -0.00150
Ga5 -0.00031 -0.00029 -0.00041
Ga6 0.00129 -0.01092 0.00625
Ga7 -0.00055 -0.00052 0.00024
Ga8 -0.00502 -0.00187 0.00175
Ga9 0.00074 -0.00008 -0.00091
Ga10 0.03002 0.01249 -0.00321
Ga11 0.00002 -0.00027 -0.00043
Ga12 -0.00624 -0.00208 -0.00140
Ga13 -0.00025 0.00036 -0.00024
Ga14 -0.00063 -0.00042 0.00100
Ga15 -0.00406 0.00060 0.00124
Ga16 0.00335 0.00100 -0.00414
Lu1 0.00065 0.00087 0.00102
Lu2 -0.00273 0.00016 -0.00061
Lu3 -0.00410 -0.00014 -0.01252
Lu4 -0.00278 0.00827 0.00707
Lu5 -0.00157 0.00137 -0.00075
Lu6 -0.00253 -0.00817 0.00696
Lu7 -0.00498 -0.00013 0.00423
Lu8 -0.00305 -0.00045 -0.00087
W1 -0.00023 0.00034 0.00074
W2 0.00039 -0.00047 -0.00015
W3 -0.00091 -0.00013 0.00007
W4 0.00044 0.00072 -0.00069
W5 0.00064 -0.00091 0.00125
W6 0.00062 0.00000 0.00005
W7 0.00005 0.00010 0.00035
W8 0.00084 -0.00061 -0.00060
W9 -0.00012 0.00026 0.00033
W10 -0.00003 -0.00033 0.00003
W11 -0.00052 0.00020 0.00080
W12 -0.00005 0.00020 -0.00109
W13 0.00003 0.00008 0.00056
W14 -0.00004 0.00092 -0.00027
W15 -0.00020 -0.00021 0.00068
W16 0.00017 0.00008 0.00040
W17 -0.00129 0.00013 -0.00060
W18 0.00036 0.00008 -0.00026
W19 -0.00013 -0.00029 0.00044
W20 0.00033 -0.00006 0.00027
W21 -0.00079 0.00025 -0.00033
W22 0.00029 -0.00068 -0.00096
W23 0.00013 0.00016 0.00032
W24 -0.00192 0.00017 -0.00275

Ga10 moved by 0.00524 0.01406 0.00000; energy -428032.857138
Ga1 0.00044 -0.00014 0.00193
Ga2 0.00279 0.00163 -0.00003
Ga3 -0.00011 -0.00070 -0.00033
Ga4 -0.00325 0.04545 0.02401
Ga5 -0.00004 0.00033 0.00050
Ga6 0.00976 0.04638 -0.02462
Ga7 0.00012 0.00283 0.00027
Ga8 0.00081 0.00138 -0.00072
Ga9 -0.00011 -0.00034 -0.00072
Ga10 -0.02227 -0.13137 -0.00080
Ga11 0.00031 -0.00065 0.00061
Ga12 0.00427 0.00211 0.00108
Ga13 0.00017 0.00084 -0.00189
Ga14 0.00058 0.00182 -0.00067
Ga15 0.00145 0.00145 -0.00051
Ga16 -0.00147 0.00012 0.00162
Lu1 0.00076 0.00113 -0.00076
Lu2 -0.00210 0.00442 -0.00212
Lu3 0.00152 -0.00108 0.00520
Lu4 -0.00648 0.00831 0.00597
Lu5 -0.00100 -0.00215 0.00065
Lu6 0.00862 0.01212 -0.01015
Lu7 0.00122 -0.00032 -0.00232
Lu8 0.00321 0.00410 0.00364
W1 0.00012 0.00048 0.00021
W2 0.00024 -0.00023 0.00010
W3 -0.00002 0.00029 -0.00122
W4 -0.00002 0.00007 -0.00056
W5 0.00064 -0.00005 0.00052
W6 -0.00094 -0.00061 0.00028
W7 0.00015 0.00005 -0.00024
W8 -0.00069 -0.00035 -0.00067
W9 0.00078 -0.00025 0.00128
W10 -0.00042 -0.00058 -0.00029
W11 0.00033 0.00053 -0.00003
W12 0.00081 0.00064 0.00003
W13 0.00025 0.00055 0.00074
W14 -0.00053 0.00024 0.00047
W15 0.00025 0.00125 -0.00166
W16 -0.00008 0.00000 -0.00026
W17 -0.00035 0.00050 0.00071
W18 0.00038 -0.00068 -0.00021
W19 0.00021 -0.00066 0.00086
W20 0.00008 -0.00030 -0.00069
W21 -0.00022 0.00053 0.00208
W22 -0.00016 -0.00051 -0.00063
W23 0.00040 0.00009 -0.00059
W24 -0.00039 0.00128 -0.00004

Ga10 moved by -0.00524 -0.01406 0.00000; energy -428032.857108
Ga1 -0.00054 -0.00077 -0.00172
Ga2 -0.00262 -0.00152 0.00009
Ga3 -0.00004 -0.00015 0.00027
Ga4 0.00288 -0.04331 -0.02274
Ga5 -0.00027 0.00015 -0.00045
Ga6 -0.01015 -0.04890 0.02633
Ga7 -0.00018 -0.00301 -0.00037
Ga8 -0.00095 -0.00107 0.00072
Ga9 0.00048 -0.00020 -0.00013
Ga10 0.02240 0.13176 -0.00168
Ga11 0.00001 0.00013 -0.00067
Ga12 -0.00397 -0.00226 -0.00107
Ga13 -0.00004 0.00000 0.00198
Ga14 -0.00051 -0.00206 0.00072
Ga15 -0.00134 -0.00051 0.00035
Ga16 0.00114 0.00043 -0.00032
Lu1 0.00026 -0.00129 0.00046
Lu2 0.00199 -0.00448 0.00253
Lu3 -0.00197 0.00125 -0.00510
Lu4 0.00772 -0.00857 -0.00621
Lu5 -0.00009 0.00233 -0.00051
Lu6 -0.00785 -0.01182 0.00950
Lu7 -0.00106 0.00039 0.00182
Lu8 -0.00447 -0.00420 -0.00356
W1 -0.00012 0.00007 0.00085
W2 0.00060 -0.00030 -0.00003
W3 -0.00052 -0.00026 0.00221
W4 0.00045 0.00060 -0.00047
W5 0.00075 -0.00076 0.00016
W6 0.00052 0.00075 -0.00012
W7 0.00013 -0.00049 0.00000
W8 0.00025 -0.00045 -0.00040
W9 0.00015 -0.00103 -0.00226
W10 0.00007 -0.00015 -0.00039
W11 -0.00021 -0.00010 0.00025
W12 0.00054 -0.00088 -0.00064
W13 0.00010 0.00018 -0.00007
W14 -0.00040 0.00101 0.00049
W15 0.00018 -0.00045 0.00269
W16 -0.00020 0.00044 0.00050
W17 -0.00102 -0.00027 -0.00007
W18 -0.00051 0.00024 -0.00002
W19 -0.00064 -0.00001 0.00020
W20 0.00049 0.00026 -0.00034
W21 -0.00062 0.00001 -0.00215
W22 0.00017 -0.00004 -0.00042
W23 0.00002 -0.00023 0.00044
W24 -0.00098 -0.00047 -0.00066

Ga10 moved by 0.00172 0.00001 0.01490; energy -428032.857025
Ga1 0.00012 0.00165 0.00168
Ga2 -0.00091 -0.00071 0.00349
Ga3 -0.00004 -0.00022 0.00028
Ga4 -0.00234 0.02473 0.01208
Ga5 -0.00015 -0.00015 0.00015
Ga6 -0.00555 -0.02401 0.01111
Ga7 0.00004 0.00004 -0.00070
Ga8 0.00133 0.00018 0.00031
Ga9 0.00006 0.00024 -0.00044
Ga10 -0.00041 -0.00218 -0.14469
Ga11 0.00023 -0.00042 0.00028
Ga12 0.00224 0.00078 0.00106
Ga13 -0.00025 -0.00183 0.00192
Ga14 0.00059 0.00014 -0.00082
Ga15 -0.00115 0.00036 0.00262
Ga16 0.00574 -0.00032 0.06363
Lu1 0.00046 -0.00058 0.00028
Lu2 0.00248 -0.00337 0.00260
Lu3 0.01114 -0.00007 0.02022
Lu4 -0.00534 0.00821 0.00472
Lu5 -0.00007 0.00037 0.00043
Lu6 -0.00446 -0.00579 0.00270
Lu7 -0.00366 0.00070 0.00839
Lu8 0.00129 0.00219 0.00188
W1 0.00010 0.00017 0.00094
W2 0.00028 -0.00013 -0.00024
W3 -0.00024 0.00018 0.00150
W4 0.00012 0.00021 -0.00106
W5 0.00045 -0.00021 0.00098
W6 -0.00006 0.00005 -0.00006
W7 0.00018 -0.00021 -0.00009
W8 -0.00070 -0.00022 -0.00140
W9 0.00064 -0.00051 0.00091
W10 -0.00020 0.00002 -0.00098
W11 0.00013 -0.00014 0.00103
W12 0.00061 -0.00046 -0.00013
W13 0.00016 0.00052 0.00063
W14 -0.00042 0.00032 0.00045
W15 0.00019 0.00038 0.00187
W16 -0.00009 -0.00007 -0.00052
W17 -0.00048 0.00034 0.00147
W18 0.00006 -0.00015 -0.00035
W19 0.00025 -0.00036 0.00263
W20 0.00020 0.00001 -0.00092
W21 -0.00055 0.00008 0.00108
W22 -0.00003 -0.00029 -0.00098
W23 -0.00025 -0.00005 0.00045
W24 -0.00173 0.00059 -0.00037

Ga10 moved by -0.00172 -0.00001 -0.01490; energy -428032.857007
Ga1 -0.00023 -0.00255 -0.00145
Ga2 0.00096 0.00083 -0.00338
Ga3 -0.00012 -0.00066 -0.00035
Ga4 0.00218 -0.02433 -0.01225
Ga5 -0.00016 0.00063 -0.00007
Ga6 0.00543 0.02366 -0.01110
Ga7 -0.00006 -0.00013 0.00056
Ga8 -0.00138 0.00016 -0.00031
Ga9 0.00032 -0.00078 -0.00039
Ga10 0.00041 0.00216 0.14785
Ga11 0.00008 -0.00007 -0.00035
Ga12 -0.00201 -0.00093 -0.00104
Ga13 0.00041 0.00266 -0.00182
Ga14 -0.00053 -0.00045 0.00082
Ga15 0.00125 0.00059 -0.00282
Ga16 -0.00647 0.00092 -0.06698
Lu1 0.00056 0.00042 -0.00057
Lu2 -0.00262 0.00338 -0.00217
Lu3 -0.01086 0.00030 -0.01900
Lu4 0.00649 -0.00850 -0.00483
Lu5 -0.00103 -0.00022 -0.00029
Lu6 0.00487 0.00567 -0.00288
Lu7 0.00348 -0.00063 -0.00849
Lu8 -0.00234 -0.00208 -0.00157
W1 -0.00010 0.00038 0.00013
W2 0.00056 -0.00040 0.00031
W3 -0.00032 -0.00017 -0.00045
W4 0.00032 0.00046 0.00003
W5 0.00093 -0.00061 -0.00031
W6 -0.00035 0.00010 0.00021
W7 0.00010 -0.00023 -0.00015
W8 0.00025 -0.00057 0.00035
W9 0.00029 -0.00077 -0.00195
W10 -0.00016 -0.00075 0.00030
W11 -0.00001 0.00058 -0.00080
W12 0.00076 0.00023 -0.00063
W13 0.00019 0.00022 0.00005
W14 -0.00052 0.00094 0.00051
W15 0.00025 0.00043 -0.00091
W16 -0.00018 0.00051 0.00076
W17 -0.00091 -0.00010 -0.00084
W18 -0.00018 -0.00028 0.00012
W19 -0.00069 -0.00031 -0.00155
W20 0.00036 -0.00005 -0.00008
W21 -0.00029 0.00049 -0.00109
W22 0.00004 -0.00026 -0.00007
W23 0.00067 -0.00008 -0.00062
W24 0.00036 0.00021 -0.00043

Lu1 moved by 0.01500 0.00000 0.00000; energy -428032.856841
Ga1 0.01125 -0.01814 0.00919
Ga2 -0.00003 -0.00027 -0.00015
Ga3 0.00092 -0.00043 -0.00028
Ga4 0.00260 -0.00313 -0.00165
Ga5 0.01092 0.01752 0.00892
Ga6 0.00228 -0.00165 0.00125
Ga7 0.00433 -0.00029 0.01303
Ga8 0.00223 0.00191 -0.00117
Ga9 0.01153 0.01694 -0.00932
Ga10 -0.00023 0.00037 -0.00004
Ga11 0.00064 -0.00027 0.00007
Ga12 0.00260 0.00303 0.00151
Ga13 0.01108 -0.01637 -0.00884
Ga14 0.00414 0.00003 -0.01316
Ga15 -0.00009 -0.00021 -0.00009
Ga16 -0.00026 0.00097 0.00051
Lu1 -0.16929 -0.00016 -0.00040
Lu2 0.00016 0.00021 0.00021
Lu3 0.00324 0.00005 0.00014
Lu4 0.00121 -0.00029 -0.00018
Lu5 0.05657 0.00012 0.00000
Lu6 0.00219 -0.00037 0.00005
Lu7 0.00265 -0.00002 -0.00014
Lu8 0.00153 0.00047 0.00026
W1 -0.00318 0.00021 0.00041
W2 0.01148 -0.00030 0.00451
W3 -0.00035 0.00008 0.00076
W4 -0.00060 0.00079 -0.00023
W5 0.00259 -0.00043 0.00024
W6 0.00100 0.00008 0.00044
W7 -0.00049 -0.00028 -0.00010
W8 0.00117 -0.00181 -0.00073
W9 0.00029 -0.00075 -0.00015
W10 -0.00088 -0.00076 -0.00006
W11 0.00201 0.00030 0.00015
W12 0.00047 0.00002 -0.00027
W13 -0.00086 0.00032 0.00039
W14 0.01020 0.00089 -0.00405
W15 0.00061 0.00000 0.00007
W16 -0.00082 -0.00013 -0.00020
W17 0.00696 0.00008 0.00063
W18 0.00114 -0.00011 -0.00032
W19 -0.00077 -0.00026 0.00044
W20 0.00163 0.00123 -0.00039
W21 -0.00017 0.00047 -0.00019
W22 -0.00051 0.00009 -0.00085
W23 0.00779 -0.00009 0.00018
W24 -0.00083 0.00033 -0.00039

Lu1 moved by -0.01500 0.00000 0.00000; energy -428032.856824
Ga1 -0.01117 0.01666 -0.00879
Ga2 0.00009 0.00037 0.00024
Ga3 -0.00107 -0.00044 0.00020
Ga4 -0.00261 0.00288 0.00150
Ga5 -0.01105 -0.01650 -0.00866
Ga6 -0.00237 0.00187 -0.00118
Ga7 -0.00440 0.00020 -0.01341
Ga8 -0.00218 -0.00148 0.00110
Ga9 -0.01134 -0.01802 0.00870
Ga10 0.00005 -0.00027 0.00003
Ga11 -0.00033 -0.00022 -0.00012
Ga12 -0.00245 -0.00328 -0.00156
Ga13 -0.01111 0.01775 0.00910
Ga14 -0.00405 -0.00033 0.01292
Ga15 0.00022 0.00115 -0.00010
Ga16 -0.00012 -0.00042 0.00033
Lu1 0.17034 0.00007 -0.00064
Lu2 -0.00025 -0.00026 0.00024
Lu3 -0.00361 0.00015 0.00004
Lu4 -0.00013 0.00014 0.00008
Lu5 -0.05766 0.00005 0.00012
Lu6 -0.00182 0.00011 -0.00029
Lu7 -0.00255 0.00007 -0.00032
Lu8 -0.00255 -0.00027 0.00000
W1 0.00318 0.00035 0.00071
W2 -0.01035 -0.00025 -0.00414
W3 -0.00020 -0.00005 0.00027
W4 0.00103 -0.00013 -0.00082
W5 -0.00122 -0.00031 0.00041
W6 -0.00142 0.00006 -0.00028
W7 0.00077 -0.00015 -0.00015
W8 -0.00161 0.00102 -0.00034
W9 0.00064 -0.00051 -0.00076
W10 0.00053 0.00003 -0.00063
W11 -0.00188 0.00006 0.00003
W12 0.00090 -0.00026 -0.00038
W13 0.00122 0.00042 0.00025
W14 -0.01144 0.00037 0.00531
W15 -0.00017 0.00080 0.00100
W16 0.00055 0.00056 0.00043
W17 -0.00833 0.00007 0.00013
W18 -0.00125 -0.00033 0.00005
W19 0.00034 -0.00042 0.00060
W20 -0.00107 -0.00127 -0.00063
W21 -0.00066 0.00006 0.00016
W22 0.00052 -0.00064 -0.00022
W23 -0.00738 0.00004 -0.00022
W24 -0.00054 0.00049 -0.00031

Lu1 moved by 0.00524 0.01406 0.00000; energy -428032.857126
Ga1 -0.01462 0.01495 -0.00754
Ga2 0.00100 0.00137 -0.00004
Ga3 0.00023 0.00052 -0.00018
Ga4 0.00052 0.00287 0.00133
Ga5 0.02245 0.02774 0.01410
Ga6 0.00054 0.00204 -0.00088
Ga7 0.00133 -0.00104 0.00441
Ga8 0.00104 0.00348 -0.00164
Ga9 0.02249 0.02690 -0.01404
Ga10 -0.00104 0.00170 -0.00041
Ga11 0.00023 0.00046 -0.00003
Ga12 0.00133 0.00490 0.00241
Ga13 -0.01444 0.01550 0.00762
Ga14 0.00166 -0.00109 -0.00469
Ga15 0.00006 0.00019 -0.00040
Ga16 -0.00020 0.00042 0.00066
Lu1 -0.05891 -0.11647 -0.00045
Lu2 0.00038 -0.00060 -0.00154
Lu3 0.00097 -0.00030 0.00042
Lu4 0.00042 -0.00120 0.00111
Lu5 0.01926 -0.00204 0.00012
Lu6 0.00064 0.00101 0.00102
Lu7 0.00091 -0.00044 0.00031
Lu8 0.00055 0.00103 -0.00166
W1 -0.00103 0.00386 0.00045
W2 0.00391 0.00325 0.00112
W3 -0.00027 0.00054 0.00123
W4 -0.00111 0.00071 -0.00092
W5 0.00125 0.00263 0.00192
W6 0.00027 0.00057 0.00019
W7 0.00010 -0.00009 -0.00160
W8 0.00197 -0.00269 -0.00103
W9 0.00030 -0.00014 -0.00071
W10 0.00039 -0.00040 0.00000
W11 0.00075 0.00391 -0.00026
W12 0.00121 -0.00014 -0.00026
W13 -0.00025 0.00019 0.00068
W14 0.00358 0.00454 -0.00153
W15 0.00025 0.00011 0.00104
W16 0.00056 0.00016 -0.00074
W17 0.00200 0.00148 -0.00326
W18 0.00042 -0.00036 -0.00018
W19 -0.00051 -0.00002 0.00196
W20 -0.00081 -0.00150 -0.00036
W21 -0.00017 0.00017 -0.00026
W22 -0.00102 -0.00003 -0.00022
W23 0.00282 0.00141 0.00327
W24 -0.00138 -0.00006 -0.00055

Lu1 moved by -0.00524 -0.01406 0.00000; energy -428032.857140
Ga1 0.01489 -0.01609 0.00788
Ga2 -0.00091 -0.00125 0.00013
Ga3 -0.00040 -0.00139 0.00009
Ga4 -0.00062 -0.00305 -0.00145
Ga5 -0.02171 -0.02596 -0.01335
Ga6 -0.00052 -0.00188 0.00098
Ga7 -0.00128 0.00098 -0.00448
Ga8 -0.00093 -0.00298 0.00148
Ga9 -0.02319 -0.02876 0.01394
Ga10 0.00082 -0.00160 0.00035
Ga11 0.00010 -0.00094 -0.00004
Ga12 -0.00127 -0.00529 -0.00260
Ga13 0.01422 -0.01445 -0.00740
Ga14 -0.00166 0.00075 0.00475
Ga15 0.00005 0.00075 0.00021
Ga16 -0.00018 0.00013 0.00018
Lu1 0.05998 0.11641 -0.00153
Lu2 -0.00047 0.00056 0.00201
Lu3 -0.00138 0.00048 -0.00019
Lu4 0.00066 0.00104 -0.00120
Lu5 -0.02035 0.00220 0.00001
Lu6 -0.00028 -0.00126 -0.00122
Lu7 -0.00077 0.00050 -0.00073
Lu8 -0.00156 -0.00084 0.00195
W1 0.00103 -0.00331 0.00062
W2 -0.00305 -0.00378 -0.00098
W3 -0.00029 -0.00049 -0.00022
W4 0.00157 -0.00005 -0.00008
W5 0.00008 -0.00349 -0.00132
W6 -0.00071 -0.00043 -0.00004
W7 0.00017 -0.00035 0.00135
W8 -0.00241 0.00190 0.00002
W9 0.00063 -0.00114 -0.00023
W10 -0.00074 -0.00033 -0.00063
W11 -0.00060 -0.00343 0.00043
W12 0.00016 -0.00009 -0.00038
W13 0.00061 0.00053 -0.00008
W14 -0.00454 -0.00327 0.00255
W15 0.00020 0.00067 0.00001
W16 -0.00084 0.00029 0.00103
W17 -0.00341 -0.00130 0.00389
W18 -0.00053 -0.00006 -0.00006
W19 0.00008 -0.00066 -0.00091
W20 0.00136 0.00146 -0.00057
W21 -0.00066 0.00038 0.00019
W22 0.00099 -0.00051 -0.00080
W23 -0.00236 -0.00148 -0.00342
W24 0.00001 0.00088 -0.00016

Lu1 moved by 0.00172 0.00001 0.01490; energy -428032.857329
Ga1 0.00962 -0.01380 0.00504
Ga2 0.00122 -0.00009 0.00052
Ga3 -0.00043 -0.00040 -0.00187
Ga4 -0.00082 0.00295 0.00144
Ga5 0.00939 0.01324 0.00473
Ga6 0.00157 -0.00270 0.00166
Ga7 0.01506 -0.00031 0.02339
Ga8 -0.00109 -0.00201 0.00130
Ga9 -0.00691 -0.00950 0.00245
Ga10 -0.00131 -0.00011 0.00054
Ga11 0.00071 -0.00024 -0.00185
Ga12 0.00133 0.00371 0.00178
Ga13 -0.00691 0.00956 0.00263
Ga14 -0.01421 -0.00038 0.02047
Ga15 -0.00002 0.00025 -0.00021
Ga16 -0.00008 0.00063 0.00027
Lu1 -0.01896 0.00040 -0.10478
Lu2 -0.00020 0.00100 0.00011
Lu3 0.00032 0.00108 0.00111
Lu4 0.00034 -0.00168 -0.00015
Lu5 0.00602 0.00021 -0.00339
Lu6 0.00062 0.00205 0.00278
Lu7 0.00033 -0.00201 0.00035
Lu8 -0.00015 -0.00183 0.00332
W1 -0.00091 0.00025 0.00364
W2 0.01662 -0.00028 0.01352
W3 -0.00071 -0.00009 0.00017
W4 0.00096 -0.00012 -0.00032
W5 0.00119 -0.00345 0.00138
W6 0.00103 0.00001 0.00158
W7 0.00003 0.00031 0.00022
W8 -0.00010 -0.00072 0.00017
W9 0.00009 -0.00047 -0.00106
W10 0.00083 0.00012 -0.00001
W11 0.00024 0.00335 0.00130
W12 0.00069 -0.00022 0.00017
W13 0.00030 0.00034 -0.00030
W14 -0.01399 0.00072 0.01325
W15 0.00063 0.00048 -0.00062
W16 -0.00118 -0.00085 0.00054
W17 -0.00007 -0.00421 0.00332
W18 -0.00065 -0.00011 -0.00189
W19 -0.00015 -0.00095 0.00092
W20 0.00055 0.00034 0.00024
W21 0.00000 0.00015 -0.00134
W22 -0.00104 0.00082 -0.00017
W23 0.00096 0.00415 0.00332
W24 -0.00073 0.00041 0.00034

Lu1 moved by -0.00172 -0.00001 -0.01490; energy -428032.857287
Ga1 -0.00965 0.01268 -0.00492
Ga2 -0.00112 0.00022 -0.00046
Ga3 0.00021 -0.00047 0.00180
Ga4 0.00074 -0.00311 -0.00152
Ga5 -0.00962 -0.01257 -0.00474
Ga6 -0.00162 0.00289 -0.00154
Ga7 -0.01576 0.00021 -0.02482
Ga8 0.00105 0.00236 -0.00129
Ga9 0.00732 0.00897 -0.00340
Ga10 0.00107 0.00023 -0.00058
Ga11 -0.00033 -0.00026 0.00178
Ga12 -0.00115 -0.00394 -0.00180
Ga13 0.00709 -0.00872 -0.00267
Ga14 0.01483 0.00007 -0.02143
Ga15 0.00013 0.00070 0.00002
Ga16 -0.00030 -0.00008 0.00057
Lu1 0.01982 -0.00055 0.10518
Lu2 0.00010 -0.00104 0.00036
Lu3 -0.00070 -0.00084 -0.00094
Lu4 0.00074 0.00150 0.00005
Lu5 -0.00711 -0.00005 0.00351
Lu6 -0.00025 -0.00228 -0.00301
Lu7 -0.00023 0.00205 -0.00083
Lu8 -0.00088 0.00201 -0.00305
W1 0.00087 0.00030 -0.00249
W2 -0.01530 -0.00027 -0.01248
W3 0.00014 0.00014 0.00079
W4 -0.00049 0.00077 -0.00067
W5 0.00019 0.00246 -0.00047
W6 -0.00144 0.00013 -0.00145
W7 0.00024 -0.00075 -0.00046
W8 -0.00034 -0.00008 -0.00123
W9 0.00084 -0.00080 0.00008
W10 -0.00116 -0.00084 -0.00064
W11 -0.00010 -0.00273 -0.00086
W12 0.00068 -0.00002 -0.00082
W13 0.00003 0.00040 0.00088
W14 0.01274 0.00055 -0.01157
W15 -0.00018 0.00033 0.00164
W16 0.00087 0.00127 -0.00025
W17 -0.00127 0.00431 -0.00271
W18 0.00053 -0.00033 0.00165
W19 -0.00029 0.00028 0.00013
W20 0.00000 -0.00038 -0.00124
W21 -0.00082 0.00039 0.00126
W22 0.00101 -0.00136 -0.00085
W23 -0.00051 -0.00416 -0.00349
W24 -0.00064 0.00040 -0.00103

Lu2 moved by 0.01500 0.00000 0.00000; energy -428032.856871
Ga1 0.00051 -0.00062 0.00070
Ga2 0.00246 0.00336 -0.00193
Ga3 0.00916 -0.01362 0.00837
Ga4 0.00478 0.00031 0.00395
Ga5 -0.00030 -0.00036 -0.00007
Ga6 0.00076 0.00099 0.00047
Ga7 0.00310 -0.00886 -0.00636
Ga8 0.00078 -0.00071 -0.00044
Ga9 0.00016 -0.00014 -0.00093
Ga10 0.00262 -0.00319 0.00230
Ga11 0.00955 0.01326 -0.00856
Ga12 0.00505 -0.00072 -0.00405
Ga13 -0.00004 0.00103 0.00013
Ga14 0.00318 0.00891 0.00636
Ga15 0.01197 0.01733 0.00956
Ga16 0.01192 -0.01713 -0.00954
Lu1 0.00072 0.00029 -0.00033
Lu2 -0.16520 -0.00016 0.00038
Lu3 0.00182 0.00034 0.00021
Lu4 0.00328 -0.00007 -0.00007
Lu5 0.00198 -0.00016 0.00033
Lu6 0.05668 0.00000 0.00004
Lu7 0.00055 -0.00008 -0.00042
Lu8 0.00209 0.00002 0.00012
W1 -0.00064 0.00050 0.00105
W2 0.00023 -0.00046 -0.00013
W3 0.00889 0.00004 0.00360
W4 -0.00250 0.00030 -0.00051
W5 0.00156 -0.00033 0.00056
W6 0.00102 0.00011 -0.00004
W7 -0.00040 0.00022 -0.00059
W8 -0.00026 -0.00053 -0.00068
W9 0.00232 0.00071 -0.00060
W10 -0.00055 -0.00033 -0.00044
W11 -0.00006 0.00000 0.00014
W12 0.00763 -0.00020 -0.00022
W13 -0.00044 0.00011 -0.00013
W14 -0.00038 0.00074 0.00048
W15 0.00950 0.00052 -0.00249
W16 -0.00099 0.00018 0.00005
W17 -0.00018 0.00023 0.00006
W18 0.00676 -0.00018 -0.00018
W19 -0.00058 -0.00072 0.00101
W20 -0.00002 -0.00012 -0.00031
W21 0.00144 -0.00127 0.00014
W22 -0.00071 -0.00030 -0.00045
W23 0.00044 0.00024 -0.00003
W24 0.00034 0.00047 -0.00051

Lu2 moved by -0.01500 0.00000 0.00000; energy -428032.856862
Ga1 -0.00062 -0.00032 -0.00050
Ga2 -0.00251 -0.00338 0.00211
Ga3 -0.00950 0.01318 -0.00865
Ga4 -0.00474 -0.00044 -0.00382
Ga5 -0.00001 0.00086 0.00014
Ga6 -0.00073 -0.00088 -0.00033
Ga7 -0.00314 0.00893 0.00634
Ga8 -0.00085 0.00103 0.00044
Ga9 0.00022 -0.00041 0.00010
Ga10 -0.00270 0.00316 -0.00223
Ga11 -0.00906 -0.01333 0.00829
Ga12 -0.00497 0.00058 0.00429
Ga13 0.00019 -0.00016 -0.00006
Ga14 -0.00311 -0.00905 -0.00626
Ga15 -0.01207 -0.01691 -0.00999
Ga16 -0.01209 0.01716 0.01014
Lu1 0.00030 -0.00046 0.00002
Lu2 0.16511 0.00020 0.00074
Lu3 -0.00220 -0.00013 -0.00003
Lu4 -0.00220 -0.00009 -0.00002
Lu5 -0.00306 0.00033 -0.00018
Lu6 -0.05630 -0.00022 -0.00029
Lu7 -0.00045 0.00014 -0.00003
Lu8 -0.00311 0.00017 0.00017
W1 0.00064 0.00007 0.00001
W2 0.00061 -0.00008 0.00016
W3 -0.00969 0.00001 -0.00284
W4 0.00293 0.00036 -0.00059
W5 -0.00018 -0.00048 0.00016
W6 -0.00143 -0.00002 0.00019
W7 0.00068 -0.00067 0.00035
W8 -0.00019 -0.00025 -0.00039
W9 -0.00139 -0.00198 -0.00034
W10 0.00020 -0.00041 -0.00023
W11 0.00019 0.00043 0.00008
W12 -0.00626 -0.00014 -0.00053
W13 0.00079 0.00064 0.00082
W14 -0.00057 0.00051 0.00046
W15 -0.00882 0.00027 0.00331
W16 0.00071 0.00026 0.00021
W17 -0.00120 0.00001 0.00059
W18 -0.00688 -0.00015 -0.00015
W19 0.00015 0.00004 0.00005
W20 0.00058 0.00008 -0.00072
W21 -0.00227 0.00181 -0.00020
W22 0.00071 -0.00026 -0.00061
W23 -0.00002 -0.00038 -0.00012
W24 -0.00171 0.00038 -0.00011

Lu2 moved by 0.00524 0.01406 0.00000; energy -428032.857097
Ga1 0.00019 0.00017 0.00029
Ga2 0.00093 0.00561 -0.00382
Ga3 -0.01147 0.01216 -0.00718
Ga4 0.00146 -0.00023 0.00202
Ga5 -0.00001 0.00007 0.00018
Ga6 0.00115 0.00010 -0.00060
Ga7 -0.00820 0.00877 0.00608
Ga8 -0.00055 -0.00052 -0.00083
Ga9 -0.00003 0.00025 -0.00063
Ga10 0.00075 0.00340 -0.00237
Ga11 0.01837 0.02199 -0.01331
Ga12 0.00199 -0.00069 -0.00085
Ga13 -0.00016 0.00067 0.00060
Ga14 0.01052 0.01504 0.01089
Ga15 0.02264 0.02606 0.01506
Ga16 -0.01464 0.01453 0.00885
Lu1 0.00081 -0.00061 0.00074
Lu2 -0.05790 -0.12097 -0.01473
Lu3 0.00071 0.00085 -0.00121
Lu4 0.00148 0.00207 -0.00089
Lu5 0.00013 0.00054 0.00117
Lu6 0.01987 -0.00223 -0.00056
Lu7 0.00012 -0.00116 0.00125
Lu8 0.00037 -0.00038 -0.00178
W1 -0.00071 0.00049 -0.00021
W2 0.00050 0.00038 0.00045
W3 0.00261 0.00296 0.00110
W4 -0.00062 0.00342 -0.00046
W5 0.00095 -0.00008 0.00018
W6 0.00000 0.00239 0.00362
W7 -0.00071 0.00019 0.00022
W8 -0.00006 -0.00041 -0.00065
W9 -0.00042 -0.00157 -0.00071
W10 -0.00040 -0.00072 0.00139
W11 -0.00048 0.00015 -0.00036
W12 0.00294 0.00096 0.00282
W13 0.00048 0.00035 -0.00079
W14 -0.00057 0.00060 0.00083
W15 0.00383 0.00329 -0.00086
W16 -0.00058 0.00069 -0.00003
W17 -0.00028 0.00018 0.00007
W18 0.00239 0.00036 -0.00164
W19 0.00028 -0.00040 0.00087
W20 -0.00015 0.00038 -0.00085
W21 0.00194 -0.00152 -0.00036
W22 -0.00016 -0.00043 -0.00139
W23 0.00092 -0.00024 -0.00012
W24 -0.00024 0.00309 -0.00149

Lu2 moved by -0.00524 -0.01406 0.00000; energy -428032.857114
Ga1 -0.00031 -0.00110 -0.00009
Ga2 -0.00111 -0.00579 0.00415
Ga3 0.01106 -0.01288 0.00700
Ga4 -0.00155 0.00009 -0.00211
Ga5 -0.00030 0.00043 -0.00012
Ga6 -0.00113 0.00002 0.00077
Ga7 0.00804 -0.00870 -0.00609
Ga8 0.00047 0.00083 0.00085
Ga9 0.00042 -0.00081 -0.00019
Ga10 -0.00091 -0.00336 0.00240
Ga11 -0.01723 -0.02144 0.01264
Ga12 -0.00178 0.00058 0.00084
Ga13 0.00031 0.00019 -0.00053
Ga14 -0.01011 -0.01469 -0.01039
Ga15 -0.02357 -0.02634 -0.01603
Ga16 0.01460 -0.01415 -0.00820
Lu1 0.00022 0.00046 -0.00101
Lu2 0.05786 0.12069 0.01604
Lu3 -0.00110 -0.00066 0.00139
Lu4 -0.00044 -0.00227 0.00075
Lu5 -0.00121 -0.00033 -0.00105
Lu6 -0.01945 0.00200 0.00035
Lu7 -0.00002 0.00118 -0.00170
Lu8 -0.00136 0.00057 0.00205
W1 0.00068 0.00007 0.00124
W2 0.00033 -0.00093 -0.00040
W3 -0.00315 -0.00291 -0.00013
W4 0.00105 -0.00275 -0.00059
W5 0.00045 -0.00073 0.00052
W6 -0.00037 -0.00220 -0.00337
W7 0.00103 -0.00064 -0.00051
W8 -0.00038 -0.00040 -0.00038
W9 0.00137 0.00030 -0.00032
W10 0.00004 -0.00001 -0.00206
W11 0.00060 0.00029 0.00059
W12 -0.00161 -0.00127 -0.00341
W13 -0.00012 0.00039 0.00142
W14 -0.00037 0.00068 0.00012
W15 -0.00339 -0.00248 0.00185
W16 0.00029 -0.00025 0.00031
W17 -0.00110 0.00005 0.00056
W18 -0.00247 -0.00072 0.00143
W19 -0.00072 -0.00028 0.00011
W20 0.00070 -0.00041 -0.00015
W21 -0.00278 0.00204 0.00027
W22 0.00017 -0.00013 0.00033
W23 -0.00050 0.00010 -0.00004
W24 -0.00116 -0.00234 0.00088

Lu2 moved by 0.00172 0.00001 0.01490; energy -428032.857508
Ga1 0.00146 -0.00042 0.00029
Ga2 -0.00056 -0.00233 0.00218
Ga3 0.00854 -0.01168 0.00438
Ga4 0.00498 -0.00071 0.00940
Ga5 -0.00032 -0.00018 0.00035
Ga6 0.00088 -0.00140 0.00069
Ga7 -0.00721 0.00827 0.00414
Ga8 -0.00070 -0.00144 0.00048
Ga9 -0.00128 -0.00022 -0.00062
Ga10 0.00104 -0.00313 0.00257
Ga11 -0.00636 -0.00833 0.00236
Ga12 -0.00373 -0.00072 0.00865
Ga13 0.00028 0.00070 0.00036
Ga14 0.00807 0.01026 0.00578
Ga15 0.01114 0.01530 0.00605
Ga16 -0.00860 0.01129 0.00437
Lu1 0.00052 -0.00193 -0.00031
Lu2 -0.01913 -0.01642 -0.07926
Lu3 0.00004 -0.00083 0.00326
Lu4 0.00078 0.00036 -0.00126
Lu5 -0.00002 0.00027 0.00333
Lu6 0.00681 -0.00004 -0.00340
Lu7 -0.00008 0.00166 -0.00415
Lu8 -0.00012 0.00057 0.00074
W1 0.00078 -0.00012 0.00070
W2 0.00049 -0.00044 0.00019
W3 0.01343 0.00036 0.00868
W4 -0.00013 0.00050 0.00197
W5 0.00147 -0.00073 0.00152
W6 0.00005 -0.00184 -0.00020
W7 -0.00085 0.00032 -0.00035
W8 -0.00027 -0.00038 -0.00075
W9 0.00063 -0.00029 0.00060
W10 -0.00025 -0.00072 0.00003
W11 0.00006 0.00024 0.00003
W12 0.00164 0.00343 0.00394
W13 -0.00074 -0.00008 0.00029
W14 -0.00073 0.00073 -0.00018
W15 -0.01153 0.00077 0.00845
W16 -0.00014 -0.00006 -0.00028
W17 -0.00146 0.00026 0.00016
W18 0.00071 -0.00378 0.00360
W19 0.00076 -0.00008 0.00062
W20 0.00048 0.00020 0.00012
W21 -0.00013 0.00024 0.00103
W22 -0.00016 -0.00004 -0.00008
W23 0.00024 -0.00022 -0.00014
W24 -0.00076 0.00281 -0.00033

Lu2 moved by -0.00172 -0.00001 -0.01490; energy -428032.857481
Ga1 -0.00153 -0.00053 -0.00007
Ga2 0.00055 0.00238 -0.00209
Ga3 -0.00876 0.01099 -0.00442
Ga4 -0.00471 0.00062 -0.00896
Ga5 0.00001 0.00069 -0.00028
Ga6 -0.00086 0.00151 -0.00054
Ga7 0.00713 -0.00822 -0.00425
Ga8 0.00066 0.00174 -0.00046
Ga9 0.00163 -0.00033 -0.00018
Ga10 -0.00111 0.00310 -0.00255
Ga11 0.00664 0.00784 -0.00236
Ga12 0.00370 0.00062 -0.00826
Ga13 -0.00012 0.00017 -0.00028
Ga14 -0.00790 -0.01028 -0.00568
Ga15 -0.01113 -0.01458 -0.00618
Ga16 0.00820 -0.01075 -0.00342
Lu1 0.00050 0.00174 -0.00003
Lu2 0.01919 0.01619 0.08000
Lu3 -0.00041 0.00104 -0.00306
Lu4 0.00030 -0.00048 0.00116
Lu5 -0.00106 -0.00009 -0.00318
Lu6 -0.00644 -0.00020 0.00322
Lu7 0.00019 -0.00159 0.00369
Lu8 -0.00089 -0.00045 -0.00041
W1 -0.00082 0.00070 0.00032
W2 0.00037 -0.00011 -0.00012
W3 -0.01438 -0.00032 -0.00845
W4 0.00060 0.00016 -0.00311
W5 -0.00011 -0.00009 -0.00084
W6 -0.00048 0.00211 0.00019
W7 0.00117 -0.00079 0.00008
W8 -0.00019 -0.00042 -0.00028
W9 0.00030 -0.00098 -0.00153
W10 -0.00010 -0.00001 -0.00073
W11 0.00006 0.00019 0.00019
W12 -0.00030 -0.00381 -0.00459
W13 0.00113 0.00085 0.00036
W14 -0.00022 0.00053 0.00114
W15 0.01221 0.00002 -0.00799
W16 -0.00014 0.00051 0.00059
W17 0.00009 -0.00002 0.00055
W18 -0.00086 0.00348 -0.00385
W19 -0.00123 -0.00062 0.00039
W20 0.00008 -0.00024 -0.00110
W21 -0.00071 0.00029 -0.00108
W22 0.00016 -0.00051 -0.00099
W23 0.00018 0.00009 -0.00002
W24 -0.00062 -0.00215 -0.00053

Lu3 moved by 0.01500 0.00000 0.00000; energy -428032.856816
Ga1 0.01069 -0.01612 -0.00862
Ga2 0.00407 -0.00030 -0.01052
Ga3 -0.00004 -0.00115 -0.00011
Ga4 0.00304 -0.00779 0.00485
Ga5 0.01231 -0.01877 0.00991
Ga6 0.00182 0.00122 0.00138
Ga7 0.00018 -0.00104 0.00034
Ga8 0.00192 -0.00112 -0.00131
Ga9 0.01114 0.01609 0.00856
Ga10 0.00378 0.00045 0.01049
Ga11 0.00007 0.00051 0.00001
Ga12 0.00286 0.00780 -0.00506
Ga13 0.01222 0.01906 -0.00958
Ga14 0.00022 0.00079 -0.00046
Ga15 0.00052 0.00056 -0.00013
Ga16 0.00072 0.00024 0.00030
Lu1 0.00393 -0.00009 -0.00003
Lu2 0.00196 0.00021 0.00019
Lu3 -0.17195 -0.00008 -0.00041
Lu4 0.00139 0.00010 -0.00019
Lu5 0.00212 0.00018 0.00006
Lu6 0.00110 -0.00027 -0.00021
Lu7 0.05654 -0.00005 -0.00008
Lu8 0.00149 -0.00020 0.00035
W1 -0.00073 0.00037 0.00041
W2 0.00197 0.00087 0.00004
W3 -0.00002 0.00017 0.00036
W4 -0.00060 0.00067 -0.00077
W5 0.00863 -0.00037 0.00053
W6 -0.00017 -0.00006 0.00013
W7 -0.00293 -0.00032 -0.00011
W8 0.01082 -0.00016 0.00454
W9 0.00023 -0.00063 -0.00039
W10 -0.00077 -0.00004 0.00004
W11 0.00161 0.00030 0.00001
W12 0.00180 -0.00009 -0.00005
W13 -0.00040 0.00039 0.00031
W14 0.00108 -0.00049 0.00046
W15 0.00008 0.00042 0.00067
W16 -0.00101 -0.00018 0.00055
W17 0.00142 0.00002 0.00014
W18 -0.00012 -0.00028 -0.00007
W19 -0.00120 -0.00045 0.00045
W20 0.01089 -0.00014 -0.00544
W21 -0.00034 0.00032 -0.00036
W22 -0.00040 -0.00063 -0.00084
W23 0.00772 -0.00031 0.00011
W24 0.00036 0.00038 -0.00046

Lu3 moved by -0.01500 0.00000 0.00000; energy -428032.856818
Ga1 -0.01101 0.01568 0.00904
Ga2 -0.00394 0.00040 0.01036
Ga3 -0.00011 0.00029 0.00004
Ga4 -0.00317 0.00786 -0.00504
Ga5 -0.01241 0.01870 -0.00962
Ga6 -0.00192 -0.00123 -0.00131
Ga7 -0.00019 0.00093 -0.00047
Ga8 -0.00186 0.00132 0.00125
Ga9 -0.01055 -0.01614 -0.00916
Ga10 -0.00404 -0.00035 -0.01074
Ga11 0.00025 -0.00100 -0.00008
Ga12 -0.00260 -0.00773 0.00497
Ga13 -0.01227 -0.01876 0.00987
Ga14 -0.00016 -0.00110 0.00047
Ga15 -0.00040 0.00039 -0.00006
Ga16 -0.00111 0.00031 0.00053
Lu1 -0.00291 -0.00004 -0.00027
Lu2 -0.00206 -0.00023 0.00020
Lu3 0.17158 0.00024 -0.00014
Lu4 -0.00030 -0.00027 0.00007
Lu5 -0.00320 -0.00001 0.00003
Lu6 -0.00073 0.00007 0.00000
Lu7 -0.05644 0.00010 -0.00034
Lu8 -0.00252 0.00032 -0.00006
W1 0.00073 0.00017 0.00064
W2 -0.00114 -0.00142 0.00000
W3 -0.00053 -0.00014 0.00066
W4 0.00105 0.00001 -0.00029
W5 -0.00727 -0.00035 0.00026
W6 -0.00024 0.00021 0.00000
W7 0.00321 -0.00013 -0.00008
W8 -0.01097 -0.00063 -0.00527
W9 0.00071 -0.00064 -0.00053
W10 0.00042 -0.00070 -0.00074
W11 -0.00148 0.00019 0.00014
W12 -0.00044 -0.00014 -0.00058
W13 0.00075 0.00034 0.00037
W14 -0.00202 0.00175 0.00047
W15 0.00036 0.00038 0.00041
W16 0.00072 0.00063 -0.00031
W17 -0.00279 0.00016 0.00050
W18 -0.00001 -0.00016 -0.00017
W19 0.00077 -0.00022 0.00055
W20 -0.01064 0.00011 0.00476
W21 -0.00050 0.00023 0.00033
W22 0.00040 0.00008 -0.00023
W23 -0.00730 0.00007 -0.00017
W24 -0.00172 0.00044 -0.00026

Lu3 moved by 0.00524 0.01406 0.00000; energy -428032.857114
Ga1 -0.01346 0.01397 0.00755
Ga2 0.00103 -0.00147 -0.00379
Ga3 0.00020 -0.00087 -0.00055
Ga4 -0.00654 0.00642 -0.00468
Ga5 -0.01530 0.01522 -0.00821
Ga6 0.00064 0.00300 0.00219
Ga7 -0.00058 -0.00056 0.00094
Ga8 0.00064 0.00224 0.00120
Ga9 0.02152 0.02586 0.01355
Ga10 0.00152 -0.00104 0.00353
Ga11 0.00002 -0.00020 -0.00007
Ga12 0.00886 0.01204 -0.00825
Ga13 0.02342 0.02821 -0.01468
Ga14 0.00064 0.00011 0.00047
Ga15 0.00035 0.00139 -0.00002
Ga16 -0.00003 0.00132 0.00034
Lu1 0.00168 -0.00043 0.00081
Lu2 0.00088 0.00074 -0.00069
Lu3 -0.06038 -0.12061 0.01025
Lu4 0.00113 -0.00165 -0.00127
Lu5 0.00035 0.00131 0.00054
Lu6 0.00035 -0.00123 -0.00028
Lu7 0.01990 -0.00215 -0.00010
Lu8 -0.00005 0.00120 0.00230
W1 -0.00031 0.00016 0.00154
W2 -0.00070 -0.00109 0.00087
W3 -0.00005 0.00008 -0.00032
W4 -0.00082 0.00055 0.00079
W5 0.00336 0.00041 0.00241
W6 -0.00097 -0.00027 0.00038
W7 -0.00104 0.00319 -0.00022
W8 0.00437 0.00292 0.00239
W9 0.00043 -0.00021 -0.00022
W10 -0.00118 -0.00002 -0.00027
W11 0.00052 0.00377 -0.00017
W12 0.00113 0.00015 0.00002
W13 0.00022 0.00024 -0.00160
W14 0.00179 -0.00100 0.00089
W15 -0.00002 0.00115 -0.00031
W16 0.00044 0.00016 0.00146
W17 0.00022 0.00268 -0.00361
W18 0.00049 -0.00025 0.00052
W19 -0.00064 -0.00012 0.00016
W20 0.00314 0.00317 -0.00113
W21 -0.00048 0.00021 -0.00022
W22 0.00064 -0.00024 -0.00086
W23 0.00290 0.00120 -0.00339
W24 -0.00022 0.00035 -0.00020

Lu3 moved by -0.00524 -0.01406 0.00000; energy -428032.857089
Ga1 0.01304 -0.01475 -0.00725
Ga2 -0.00098 0.00154 0.00393
Ga3 -0.00036 0.00001 0.00048
Ga4 0.00636 -0.00640 0.00451
Ga5 0.01538 -0.01492 0.00845
Ga6 -0.00080 -0.00309 -0.00222
Ga7 0.00056 0.00046 -0.00108
Ga8 -0.00068 -0.00199 -0.00124
Ga9 -0.02016 -0.02523 -0.01372
Ga10 -0.00170 0.00118 -0.00349
Ga11 0.00030 -0.00028 0.00000
Ga12 -0.00837 -0.01162 0.00785
Ga13 -0.02438 -0.02867 0.01550
Ga14 -0.00059 -0.00040 -0.00050
Ga15 -0.00023 -0.00044 -0.00018
Ga16 -0.00035 -0.00078 0.00048
Lu1 -0.00062 0.00032 -0.00109
Lu2 -0.00097 -0.00076 0.00113
Lu3 0.05996 0.12060 -0.01134
Lu4 -0.00004 0.00148 0.00117
Lu5 -0.00149 -0.00115 -0.00041
Lu6 0.00004 0.00101 0.00007
Lu7 -0.01976 0.00221 -0.00032
Lu8 -0.00100 -0.00106 -0.00199
W1 0.00031 0.00038 -0.00048
W2 0.00154 0.00054 -0.00075
W3 -0.00050 -0.00002 0.00132
W4 0.00122 0.00012 -0.00181
W5 -0.00193 -0.00117 -0.00173
W6 0.00054 0.00042 -0.00022
W7 0.00132 -0.00364 -0.00002
W8 -0.00481 -0.00374 -0.00338
W9 0.00051 -0.00106 -0.00074
W10 0.00086 -0.00072 -0.00036
W11 -0.00042 -0.00343 0.00035
W12 0.00023 -0.00038 -0.00066
W13 0.00012 0.00049 0.00227
W14 -0.00272 0.00226 0.00010
W15 0.00047 -0.00036 0.00137
W16 -0.00072 0.00028 -0.00116
W17 -0.00155 -0.00240 0.00415
W18 -0.00062 -0.00018 -0.00076
W19 0.00021 -0.00055 0.00084
W20 -0.00259 -0.00321 0.00016
W21 -0.00036 0.00032 0.00017
W22 -0.00065 -0.00031 -0.00015
W23 -0.00251 -0.00141 0.00322
W24 -0.00113 0.00048 -0.00050

Lu3 moved by 0.00172 0.00001 0.01490; energy -428032.857371
Ga1 -0.00670 0.00799 0.00219
Ga2 -0.01198 0.00073 0.01664
Ga3 -0.00010 -0.00080 0.00025
Ga4 0.00736 -0.00868 0.00418
Ga5 0.01036 -0.01415 0.00492
Ga6 0.00148 0.00244 0.00146
Ga7 0.00001 0.00114 0.00048
Ga8 -0.00111 0.00221 0.00111
Ga9 0.00941 0.01193 0.00379
Ga10 0.01273 0.00083 0.01883
Ga11 0.00016 0.00003 0.00021
Ga12 -0.00661 -0.00689 0.00303
Ga13 -0.00765 -0.00959 0.00279
Ga14 0.00006 0.00107 0.00048
Ga15 0.00014 0.00043 -0.00158
Ga16 -0.00011 0.00025 -0.00087
Lu1 0.00095 0.00019 0.00087
Lu2 0.00030 -0.00142 0.00334
Lu3 -0.02014 0.01145 -0.09911
Lu4 0.00042 0.00135 -0.00098
Lu5 -0.00027 0.00020 -0.00142
Lu6 0.00019 -0.00029 0.00075
Lu7 0.00670 -0.00053 -0.00354
Lu8 -0.00012 0.00118 0.00304
W1 -0.00004 0.00006 0.00101
W2 0.00047 -0.00011 0.00086
W3 -0.00004 -0.00027 -0.00073
W4 -0.00089 0.00134 -0.00008
W5 0.00142 0.00383 0.00393
W6 -0.00028 0.00037 0.00056
W7 -0.00076 -0.00031 0.00304
W8 0.01599 -0.00085 0.01276
W9 0.00017 -0.00075 -0.00088
W10 0.00080 -0.00087 -0.00004
W11 0.00037 -0.00307 0.00168
W12 0.00179 0.00003 0.00129
W13 0.00009 0.00077 0.00070
W14 -0.00012 0.00017 0.00124
W15 -0.00014 0.00045 0.00017
W16 0.00092 0.00053 0.00049
W17 -0.00039 0.00315 0.00105
W18 -0.00010 -0.00038 0.00022
W19 0.00000 0.00006 -0.00018
W20 -0.01324 -0.00032 0.01196
W21 0.00003 0.00035 -0.00118
W22 -0.00119 -0.00128 -0.00029
W23 0.00096 -0.00422 0.00393
W24 -0.00127 0.00021 -0.00241

Lu3 moved by -0.00172 -0.00001 -0.01490; energy -428032.857329
Ga1 0.00662 -0.00896 -0.00210
Ga2 0.01255 -0.00060 -0.01734
Ga3 -0.00005 -0.00006 -0.00033
Ga4 -0.00758 0.00879 -0.00434
Ga5 -0.01059 0.01446 -0.00494
Ga6 -0.00154 -0.00242 -0.00134
Ga7 -0.00003 -0.00125 -0.00065
Ga8 0.00110 -0.00194 -0.00111
Ga9 -0.00896 -0.01231 -0.00469
Ga10 -0.01355 -0.00071 -0.01989
Ga11 0.00016 -0.00052 -0.00028
Ga12 0.00691 0.00686 -0.00303
Ga13 0.00783 0.01048 -0.00283
Ga14 -0.00001 -0.00140 -0.00051
Ga15 0.00002 0.00051 0.00139
Ga16 -0.00033 0.00031 0.00172
Lu1 0.00006 -0.00041 -0.00120
Lu2 -0.00040 0.00137 -0.00295
Lu3 0.01960 -0.01140 0.09962
Lu4 0.00066 -0.00150 0.00089
Lu5 -0.00082 0.00001 0.00152
Lu6 0.00019 0.00005 -0.00090
Lu7 -0.00661 0.00058 0.00309
Lu8 -0.00091 -0.00101 -0.00277
W1 0.00005 0.00050 0.00005
W2 0.00037 -0.00043 -0.00081
W3 -0.00049 0.00031 0.00170
W4 0.00129 -0.00065 -0.00092
W5 -0.00002 -0.00451 -0.00325
W6 -0.00014 -0.00023 -0.00043
W7 0.00101 -0.00014 -0.00320
W8 -0.01598 0.00005 -0.01284
W9 0.00076 -0.00052 -0.00009
W10 -0.00111 0.00012 -0.00061
W11 -0.00023 0.00331 -0.00124
W12 -0.00041 -0.00027 -0.00195
W13 0.00026 -0.00005 0.00000
W14 -0.00082 0.00109 -0.00031
W15 0.00057 0.00034 0.00085
W16 -0.00116 -0.00007 -0.00020
W17 -0.00097 -0.00274 -0.00019
W18 -0.00003 -0.00005 -0.00045
W19 -0.00045 -0.00072 0.00111
W20 0.01351 0.00027 -0.01222
W21 -0.00085 0.00020 0.00111
W22 0.00115 0.00071 -0.00074
W23 -0.00051 0.00394 -0.00409
W24 -0.00010 0.00061 0.00170

Lu4 moved by 0.01500 0.00000 0.00000; energy -428032.856840
Ga1 0.00001 0.00016 0.00005
Ga2 0.00322 0.00894 0.00653
Ga3 0.01066 0.01488 0.00926
Ga4 0.00103 0.00085 -0.00027
Ga5 -0.00006 0.00040 0.00048
Ga6 0.00369 0.00018 -0.00210
Ga7 0.00287 0.00909 -0.00671
Ga8 0.00400 -0.00003 0.00210
Ga9 0.00025 -0.00086 -0.00042
Ga10 0.00321 -0.00866 -0.00628
Ga11 0.01116 -0.01587 -0.00959
Ga12 0.00119 -0.00095 0.00037
Ga13 -0.00045 0.00038 -0.00024
Ga14 0.00294 -0.00934 0.00685
Ga15 0.01187 0.01699 -0.00991
Ga16 0.01153 -0.01569 0.01002
Lu1 0.00118 -0.00046 -0.00044
Lu2 0.00269 -0.00002 0.00015
Lu3 0.00065 0.00041 -0.00012
Lu4 -0.17062 -0.00013 0.00004
Lu5 0.00199 0.00030 0.00024
Lu6 0.00285 -0.00013 -0.00013
Lu7 0.00257 -0.00019 0.00002
Lu8 0.05660 -0.00007 0.00013
W1 -0.00047 -0.00007 0.00108
W2 0.00009 -0.00022 -0.00013
W3 0.00155 -0.00156 0.00045
W4 -0.00032 0.00046 -0.00053
W5 0.00075 -0.00028 0.00037
W6 0.00081 0.00015 -0.00010
W7 -0.00041 0.00006 0.00050
W8 -0.00052 -0.00034 -0.00054
W9 0.01079 -0.00055 0.00432
W10 -0.00312 -0.00044 -0.00045
W11 0.00075 0.00016 0.00041
W12 0.00222 -0.00008 -0.00045
W13 -0.00034 0.00065 -0.00012
W14 -0.00039 0.00050 0.00072
W15 0.00208 0.00199 0.00065
W16 -0.00076 0.00025 0.00012
W17 -0.00036 -0.00030 0.00030
W18 0.00720 -0.00039 -0.00014
W19 -0.00079 -0.00076 -0.00009
W20 0.00018 0.00026 -0.00056
W21 0.00992 0.00026 -0.00456
W22 -0.00094 -0.00034 -0.00051
W23 0.00017 -0.00003 -0.00044
W24 0.00689 0.00042 -0.00035

Lu4 moved by -0.01500 0.00000 0.00000; energy -428032.856805
Ga1 -0.00012 -0.00111 0.00016
Ga2 -0.00309 -0.00863 -0.00631
Ga3 -0.01102 -0.01623 -0.00956
Ga4 -0.00118 -0.00099 0.00018
Ga5 -0.00026 0.00009 -0.00040
Ga6 -0.00380 -0.00008 0.00242
Ga7 -0.00291 -0.00934 0.00668
Ga8 -0.00393 0.00033 -0.00192
Ga9 0.00013 0.00030 -0.00040
Ga10 -0.00346 0.00898 0.00640
Ga11 -0.01064 0.01489 0.00930
Ga12 -0.00090 0.00081 -0.00035
Ga13 0.00061 0.00049 0.00031
Ga14 -0.00287 0.00887 -0.00674
Ga15 -0.01153 -0.01553 0.00947
Ga16 -0.01213 0.01675 -0.00944
Lu1 -0.00016 0.00030 0.00012
Lu2 -0.00279 -0.00002 0.00031
Lu3 -0.00103 -0.00021 0.00031
Lu4 0.17171 -0.00011 0.00057
Lu5 -0.00308 -0.00014 -0.00010
Lu6 -0.00247 -0.00011 -0.00007
Lu7 -0.00247 0.00026 -0.00045
Lu8 -0.05763 0.00023 0.00014
W1 0.00047 0.00061 -0.00002
W2 0.00075 -0.00031 0.00017
W3 -0.00211 0.00160 0.00054
W4 0.00075 0.00020 -0.00050
W5 0.00062 -0.00054 0.00029
W6 -0.00123 0.00005 0.00033
W7 0.00069 -0.00049 -0.00073
W8 0.00008 -0.00046 -0.00054
W9 -0.01012 -0.00071 -0.00555
W10 0.00277 -0.00029 -0.00029
W11 -0.00061 0.00027 -0.00014
W12 -0.00085 -0.00022 -0.00011
W13 0.00069 0.00008 0.00082
W14 -0.00055 0.00078 0.00022
W15 -0.00164 -0.00119 0.00039
W16 0.00048 0.00019 0.00013
W17 -0.00101 0.00055 0.00034
W18 -0.00733 -0.00016 -0.00019
W19 0.00036 0.00010 0.00115
W20 0.00038 -0.00032 -0.00045
W21 -0.01049 0.00029 0.00421
W22 0.00094 -0.00022 -0.00053
W23 0.00023 -0.00012 0.00030
W24 -0.00826 0.00050 -0.00045

Lu4 moved by 0.00524 0.01406 0.00000; energy -428032.857026
Ga1 -0.00004 -0.00065 0.00007
Ga2 0.00929 0.01479 0.01137
Ga3 0.01955 0.02331 0.01405
Ga4 0.00144 -0.00147 0.00008
Ga5 -0.00021 0.00112 0.00021
Ga6 0.00138 -0.00083 -0.00076
Ga7 0.00957 0.01478 -0.01155
Ga8 0.00124 -0.00067 0.00065
Ga9 0.00031 -0.00076 -0.00083
Ga10 -0.00695 0.00845 0.00663
Ga11 -0.01215 0.01315 0.00764
Ga12 -0.00072 -0.00216 0.00056
Ga13 -0.00005 0.00101 0.00000
Ga14 -0.00758 0.00827 -0.00700
Ga15 0.02179 0.02615 -0.01538
Ga16 -0.01350 0.01407 -0.00779
Lu1 0.00054 -0.00127 -0.00172
Lu2 0.00095 0.00217 0.00059
Lu3 0.00028 -0.00140 0.00135
Lu4 -0.05931 -0.13317 0.00226
Lu5 0.00054 0.00096 -0.00018
Lu6 0.00119 0.00105 -0.00003
Lu7 0.00071 0.00050 0.00004
Lu8 0.01947 -0.00210 0.00025
W1 0.00045 0.00030 0.00156
W2 0.00010 0.00037 -0.00053
W3 0.00214 -0.00153 0.00031
W4 0.00020 -0.00031 -0.00200
W5 0.00130 -0.00033 0.00055
W6 0.00025 0.00287 -0.00324
W7 -0.00082 0.00010 -0.00068
W8 -0.00022 0.00022 -0.00008
W9 0.00417 0.00210 0.00110
W10 -0.00121 0.00292 -0.00037
W11 0.00033 0.00039 0.00029
W12 0.00115 0.00246 0.00278
W13 -0.00057 0.00075 0.00115
W14 -0.00041 0.00047 0.00026
W15 -0.00074 -0.00008 0.00053
W16 -0.00050 -0.00031 0.00146
W17 -0.00109 -0.00032 0.00015
W18 0.00232 0.00044 0.00196
W19 0.00033 -0.00023 -0.00072
W20 0.00022 0.00016 -0.00030
W21 0.00304 0.00270 -0.00183
W22 -0.00035 0.00021 -0.00039
W23 0.00019 0.00003 -0.00020
W24 0.00200 0.00133 -0.00228

Lu4 moved by -0.00524 -0.01406 0.00000; energy -428032.857005
Ga1 -0.00007 -0.00029 0.00012
Ga2 -0.00883 -0.01404 -0.01077
Ga3 -0.02064 -0.02533 -0.01477
Ga4 -0.00156 0.00135 -0.00012
Ga5 -0.00012 -0.00062 -0.00013
Ga6 -0.00138 0.00095 0.00088
Ga7 -0.00995 -0.01554 0.01195
Ga8 -0.00129 0.00098 -0.00066
Ga9 0.00007 0.00022 -0.00001
Ga10 0.00661 -0.00819 -0.00653
Ga11 0.01275 -0.01381 -0.00783
Ga12 0.00098 0.00203 -0.00053
Ga13 0.00022 -0.00016 0.00009
Ga14 0.00776 -0.00873 0.00712
Ga15 -0.02069 -0.02403 0.01450
Ga16 0.01282 -0.01336 0.00849
Lu1 0.00047 0.00108 0.00143
Lu2 -0.00099 -0.00216 -0.00015
Lu3 -0.00065 0.00164 -0.00115
Lu4 0.06034 0.13301 -0.00205
Lu5 -0.00164 -0.00084 0.00028
Lu6 -0.00085 -0.00132 -0.00017
Lu7 -0.00059 -0.00039 -0.00051
Lu8 -0.02049 0.00227 0.00002
W1 -0.00046 0.00025 -0.00055
W2 0.00074 -0.00090 0.00058
W3 -0.00269 0.00158 0.00065
W4 0.00024 0.00098 0.00097
W5 0.00007 -0.00049 0.00014
W6 -0.00071 -0.00280 0.00347
W7 0.00106 -0.00054 0.00040
W8 -0.00022 -0.00102 -0.00097
W9 -0.00319 -0.00336 -0.00206
W10 0.00086 -0.00366 -0.00031
W11 -0.00019 0.00004 -0.00005
W12 0.00026 -0.00263 -0.00334
W13 0.00096 -0.00001 -0.00050
W14 -0.00053 0.00079 0.00070
W15 0.00118 0.00089 0.00044
W16 0.00021 0.00075 -0.00121
W17 -0.00028 0.00056 0.00048
W18 -0.00250 -0.00095 -0.00217
W19 -0.00076 -0.00044 0.00172
W20 0.00034 -0.00018 -0.00069
W21 -0.00392 -0.00217 0.00175
W22 0.00035 -0.00076 -0.00066
W23 0.00022 -0.00018 0.00004
W24 -0.00332 -0.00044 0.00162

Lu4 moved by 0.00172 0.00001 0.01490; energy -428032.857407
Ga1 0.00017 -0.00025 0.00056
Ga2 0.00781 0.01036 0.00645
Ga3 0.00948 0.01233 0.00422
Ga4 -0.00070 0.00023 0.00018
Ga5 0.00084 0.00030 0.00035
Ga6 -0.00363 0.00014 0.00605
Ga7 -0.00763 -0.00905 0.00490
Ga8 0.00447 0.00013 0.00655
Ga9 0.00000 -0.00059 0.00012
Ga10 -0.00696 0.00827 0.00488
Ga11 -0.00688 0.00903 0.00210
Ga12 0.00106 0.00014 0.00033
Ga13 -0.00105 0.00044 0.00019
Ga14 0.00844 -0.01131 0.00653
Ga15 -0.00757 -0.00943 0.00245
Ga16 0.01012 -0.01337 0.00522
Lu1 0.00047 0.00115 -0.00029
Lu2 0.00024 -0.00091 -0.00097
Lu3 -0.00022 -0.00111 -0.00087
Lu4 -0.01931 0.00225 -0.08771
Lu5 -0.00008 -0.00021 0.00407
Lu6 0.00051 0.00039 -0.00156
Lu7 0.00060 0.00110 0.00305
Lu8 0.00600 0.00016 -0.00329
W1 0.00105 0.00086 0.00068
W2 0.00056 0.00003 -0.00014
W3 -0.00012 -0.00025 0.00167
W4 0.00004 0.00038 0.00045
W5 0.00070 -0.00087 0.00007
W6 -0.00015 0.00247 0.00041
W7 0.00121 -0.00079 -0.00017
W8 -0.00027 -0.00063 -0.00052
W9 0.01586 -0.00071 0.01117
W10 -0.00042 -0.00048 0.00260
W11 0.00064 0.00034 0.00107
W12 0.00099 -0.00263 0.00007
W13 -0.00085 0.00083 0.00058
W14 -0.00070 0.00068 -0.00064
W15 0.00037 0.00058 0.00168
W16 -0.00023 0.00023 0.00092
W17 -0.00061 0.00052 -0.00011
W18 0.00078 0.00385 0.00425
W19 -0.00148 -0.00069 0.00071
W20 0.00033 -0.00009 -0.00129
W21 -0.01340 0.00027 0.01065
W22 -0.00007 -0.00029 -0.00159
W23 -0.00054 -0.00006 -0.00034
W24 0.00014 -0.00373 0.00430

Lu4 moved by -0.00172 -0.00001 -0.01490; energy -428032.857462
Ga1 -0.00028 -0.00070 -0.00036
Ga2 -0.00754 -0.00992 -0.00625
Ga3 -0.00969 -0.01337 -0.00423
Ga4 0.00058 -0.00035 -0.00023
Ga5 -0.00112 0.00020 -0.00027
Ga6 0.00349 -0.00004 -0.00564
Ga7 0.00752 0.00877 -0.00500
Ga8 -0.00429 0.00019 -0.00617
Ga9 0.00038 0.00004 -0.00095
Ga10 0.00662 -0.00797 -0.00487
Ga11 0.00714 -0.00950 -0.00208
Ga12 -0.00081 -0.00027 -0.00028
Ga13 0.00119 0.00043 -0.00010
Ga14 -0.00823 0.01067 -0.00641
Ga15 0.00764 0.01035 -0.00253
Ga16 -0.01057 0.01410 -0.00432
Lu1 0.00056 -0.00130 -0.00005
Lu2 -0.00034 0.00081 0.00145
Lu3 -0.00015 0.00131 0.00101
Lu4 0.02056 -0.00242 0.08815
Lu5 -0.00100 0.00035 -0.00391
Lu6 -0.00013 -0.00059 0.00139
Lu7 -0.00049 -0.00102 -0.00347
Lu8 -0.00701 0.00002 0.00360
W1 -0.00109 -0.00033 0.00033
W2 0.00029 -0.00056 0.00021
W3 -0.00044 0.00029 -0.00066
W4 0.00040 0.00029 -0.00150
W5 0.00067 0.00006 0.00063
W6 -0.00028 -0.00248 -0.00042
W7 -0.00097 0.00037 -0.00012
W8 -0.00016 -0.00018 -0.00052
W9 -0.01537 -0.00056 -0.01303
W10 0.00012 -0.00025 -0.00338
W11 -0.00052 0.00009 -0.00084
W12 0.00036 0.00256 -0.00089
W13 0.00124 -0.00012 0.00007
W14 -0.00024 0.00060 0.00161
W15 0.00007 0.00023 -0.00062
W16 -0.00005 0.00020 -0.00069
W17 -0.00076 -0.00028 0.00076
W18 -0.00094 -0.00443 -0.00450
W19 0.00109 0.00004 0.00031
W20 0.00022 0.00004 0.00031
W21 0.01283 0.00027 -0.01138
W22 0.00008 -0.00026 0.00061
W23 0.00096 -0.00008 0.00026
W24 -0.00154 0.00469 -0.00502

W1 moved by 0.01500 0.00000 0.00000; energy -428032.856398
Ga1 0.00026 -0.00077 -0.00083
Ga2 0.00013 -0.00021 0.00019
Ga3 -0.00297 -0.00046 -0.00003
Ga4 -0.00004 0.00002 -0.00006
Ga5 0.00008 0.00041 -0.00092
Ga6 -0.00022 0.00017 0.00002
Ga7 -0.00003 -0.00005 0.00010
Ga8 -0.00022 0.00016 -0.00007
Ga9 0.00053 0.00018 0.00041
Ga10 0.00011 0.00011 0.00006
Ga11 0.00374 -0.00006 0.00029
Ga12 -0.00016 -0.00014 0.00002
Ga13 0.00037 -0.00001 0.00089
Ga14 0.00007 -0.00008 -0.00050
Ga15 -0.00056 0.00064 -0.00010
Ga16 -0.00082 0.00022 0.00032
Lu1 -0.00267 0.00000 -0.00072
Lu2 -0.00067 -0.00056 0.00111
Lu3 -0.00092 0.00005 0.00015
Lu4 0.00009 0.00061 0.00108
Lu5 -0.00148 0.00005 0.00016
Lu6 -0.00023 0.00071 -0.00121
Lu7 -0.00066 0.00012 -0.00030
Lu8 -0.00104 -0.00078 -0.00081
W1 -0.23148 0.00008 0.00122
W2 0.01856 -0.00011 -0.01723
W3 -0.00596 -0.00007 0.00071
W4 0.02189 -0.02624 -0.00382
W5 -0.00702 -0.00006 0.00045
W6 0.02171 0.00007 0.02544
W7 -0.00048 -0.00064 -0.00013
W8 0.00096 -0.00124 -0.00062
W9 -0.00543 -0.00129 -0.00059
W10 0.02126 0.02711 -0.00334
W11 -0.00718 -0.00037 0.00059
W12 0.00404 -0.00178 -0.00039
W13 0.06470 0.00003 0.00021
W14 0.01645 0.00072 0.01659
W15 0.00658 0.00043 0.00093
W16 0.02016 0.02589 0.00319
W17 0.00853 -0.00025 0.00022
W18 0.02122 -0.00033 -0.02512
W19 -0.00073 -0.00066 0.00068
W20 0.00103 0.00151 -0.00042
W21 0.00604 -0.00015 0.00042
W22 0.02080 -0.02531 0.00256
W23 0.00940 0.00022 -0.00023
W24 0.00225 0.00210 -0.00059

W1 moved by -0.01500 0.00000 0.00000; energy -428032.856347
Ga1 -0.00034 -0.00021 0.00098
Ga2 -0.00002 0.00034 -0.00011
Ga3 0.00280 -0.00040 0.00000
Ga4 -0.00009 -0.00014 -0.00002
Ga5 -0.00036 0.00012 0.00094
Ga6 0.00024 -0.00006 0.00013
Ga7 0.00001 -0.00005 -0.00024
Ga8 0.00015 0.00015 0.00007
Ga9 -0.00019 -0.00075 -0.00130
Ga10 -0.00035 0.00002 -0.00008
Ga11 -0.00341 -0.00043 -0.00030
Ga12 0.00041 0.00000 0.00002
Ga13 -0.00026 0.00089 -0.00086
Ga14 0.00000 -0.00023 0.00051
Ga15 0.00067 0.00029 -0.00008
Ga16 0.00043 0.00033 0.00052
Lu1 0.00369 -0.00017 0.00033
Lu2 0.00060 0.00045 -0.00065
Lu3 0.00054 0.00017 0.00006
Lu4 0.00103 -0.00072 -0.00119
Lu5 0.00040 0.00011 0.00009
Lu6 0.00057 -0.00096 0.00106
Lu7 0.00076 -0.00006 -0.00013
Lu8 -0.00001 0.00098 0.00114
W1 0.23150 0.00044 -0.00126
W2 -0.01664 -0.00044 0.01654
W3 0.00541 0.00036 0.00007
W4 -0.02022 0.02606 0.00283
W5 0.00840 -0.00022 0.00057
W6 -0.02069 0.00006 -0.02432
W7 0.00075 0.00011 -0.00016
W8 -0.00140 0.00044 -0.00046
W9 0.00636 -0.00024 -0.00059
W10 -0.02034 -0.02700 0.00270
W11 0.00730 0.00028 -0.00001
W12 -0.00267 0.00155 -0.00025
W13 -0.06434 0.00071 0.00043
W14 -0.01849 0.00055 -0.01639
W15 -0.00614 0.00019 0.00036
W16 -0.02170 -0.02627 -0.00290
W17 -0.00988 0.00020 0.00031
W18 -0.02282 -0.00011 0.02584
W19 0.00030 0.00006 0.00031
W20 -0.00046 -0.00156 -0.00061
W21 -0.00688 0.00088 -0.00024
W22 -0.02206 0.02563 -0.00358
W23 -0.00898 -0.00008 -0.00003
W24 -0.00362 -0.00128 -0.00008

W1 moved by 0.00524 0.01406 0.00000; energy -428032.855707
Ga1 0.00075 -0.00067 0.00006
Ga2 -0.00003 0.00027 0.00024
Ga3 -0.00106 0.00080 -0.00013
Ga4 -0.00035 -0.00028 0.00003
Ga5 -0.00063 0.00028 -0.00061
Ga6 -0.00035 -0.00013 0.00008
Ga7 0.00001 0.00020 -0.00005
Ga8 0.00019 -0.00002 -0.00012
Ga9 -0.00027 -0.00003 0.00014
Ga10 -0.00011 0.00032 -0.00008
Ga11 0.00159 -0.00099 -0.00002
Ga12 0.00040 -0.00046 -0.00006
Ga13 0.00081 0.00031 0.00007
Ga14 0.00008 -0.00048 -0.00016
Ga15 -0.00023 -0.00045 -0.00052
Ga16 -0.00050 -0.00067 0.00074
Lu1 -0.00066 0.00355 -0.00038
Lu2 -0.00006 -0.00009 0.00013
Lu3 -0.00035 -0.00006 -0.00008
Lu4 0.00007 0.00029 0.00093
Lu5 -0.00093 0.00058 0.00016
Lu6 -0.00028 0.00035 -0.00139
Lu7 -0.00021 -0.00008 -0.00001
Lu8 -0.00036 -0.00010 0.00082
W1 -0.08105 -0.31345 0.00002
W2 0.00684 0.00439 -0.00615
W3 -0.00247 0.02137 -0.02036
W4 -0.01609 0.03244 -0.00179
W5 -0.00210 0.03318 0.03412
W6 0.00727 0.00641 0.00892
W7 -0.00046 0.00948 -0.00028
W8 0.00116 -0.00276 -0.00058
W9 -0.00168 0.02111 0.02160
W10 0.03275 0.05303 -0.00100
W11 -0.00268 0.03318 -0.03368
W12 -0.00025 -0.00550 -0.00088
W13 0.02243 -0.00154 0.00029
W14 0.00542 0.00529 0.00560
W15 0.00253 0.00151 -0.00399
W16 0.03083 0.05042 0.00090
W17 0.00256 0.00219 0.00822
W18 0.00730 0.00609 -0.00836
W19 -0.00056 0.00898 0.00087
W20 -0.00078 -0.00165 -0.00052
W21 0.00186 0.00105 0.00504
W22 -0.01685 0.03414 0.00088
W23 0.00346 0.00179 -0.00821
W24 0.00306 -0.00359 -0.00048

W1 moved by -0.00524 -0.01406 0.00000; energy -428032.855668
Ga1 -0.00085 -0.00031 0.00007
Ga2 0.00015 -0.00014 -0.00016
Ga3 0.00088 -0.00166 0.00001
Ga4 0.00025 0.00015 -0.00012
Ga5 0.00033 0.00023 0.00065
Ga6 0.00036 0.00023 0.00006
Ga7 -0.00003 -0.00030 -0.00009
Ga8 -0.00024 0.00033 0.00010
Ga9 0.00064 -0.00054 -0.00101
Ga10 -0.00013 -0.00018 0.00005
Ga11 -0.00128 0.00050 -0.00023
Ga12 -0.00016 0.00033 0.00006
Ga13 -0.00068 0.00059 -0.00007
Ga14 -0.00002 0.00017 0.00016
Ga15 0.00038 0.00138 0.00034
Ga16 0.00009 0.00123 0.00012
Lu1 0.00169 -0.00372 0.00002
Lu2 -0.00002 -0.00001 0.00034
Lu3 -0.00003 0.00028 0.00032
Lu4 0.00103 -0.00046 -0.00105
Lu5 -0.00016 -0.00042 0.00015
Lu6 0.00066 -0.00055 0.00121
Lu7 0.00032 0.00014 -0.00040
Lu8 -0.00068 0.00029 -0.00048
W1 0.08103 0.31397 0.00180
W2 -0.00532 -0.00479 0.00533
W3 0.00203 -0.02151 0.02193
W4 0.01747 -0.03340 0.00088
W5 0.00372 -0.03420 -0.03430
W6 -0.00717 -0.00630 -0.00807
W7 0.00043 -0.00954 0.00003
W8 -0.00160 0.00195 -0.00040
W9 0.00249 -0.02220 -0.02198
W10 -0.03124 -0.05080 0.00044
W11 0.00258 -0.03255 0.03307
W12 0.00162 0.00528 -0.00002
W13 -0.02208 0.00227 0.00031
W14 -0.00705 -0.00416 -0.00552
W15 -0.00216 -0.00052 0.00536
W16 -0.03295 -0.05290 -0.00054
W17 -0.00414 -0.00161 -0.00782
W18 -0.00797 -0.00650 0.00885
W19 0.00042 -0.01002 0.00017
W20 0.00134 0.00160 -0.00050
W21 -0.00260 -0.00071 -0.00479
W22 0.01591 -0.03306 -0.00183
W23 -0.00284 -0.00227 0.00782
W24 -0.00444 0.00438 -0.00029

W1 moved by 0.00172 0.00001 0.01490; energy -428032.855909
Ga1 0.00018 0.00017 0.00158
Ga2 0.00009 0.00036 0.00056
Ga3 -0.00106 -0.00048 0.00624
Ga4 -0.00048 0.00015 -0.00108
Ga5 0.00001 -0.00055 0.00160
Ga6 0.00013 0.00014 -0.00037
Ga7 -0.00065 -0.00007 -0.00007
Ga8 -0.00014 -0.00013 -0.00111
Ga9 0.00006 0.00038 0.00115
Ga10 -0.00030 -0.00020 0.00042
Ga11 0.00127 -0.00026 0.00124
Ga12 0.00051 -0.00034 -0.00049
Ga13 -0.00017 -0.00020 0.00164
Ga14 0.00042 -0.00012 0.00192
Ga15 0.00012 0.00052 -0.00034
Ga16 -0.00039 0.00022 0.00023
Lu1 0.00000 -0.00011 0.00283
Lu2 0.00040 -0.00104 0.00044
Lu3 -0.00039 0.00122 0.00059
Lu4 0.00104 0.00091 0.00017
Lu5 -0.00066 0.00021 -0.00104
Lu6 -0.00016 -0.00026 0.00001
Lu7 0.00005 -0.00091 0.00022
Lu8 -0.00089 0.00039 0.00040
W1 -0.02544 -0.00125 -0.29866
W2 -0.01303 -0.00019 0.03128
W3 -0.00038 -0.02664 0.02692
W4 -0.00043 -0.00381 0.00407
W5 -0.00047 0.03963 0.02489
W6 0.01855 -0.00028 0.05183
W7 0.00000 0.00031 0.00097
W8 0.00002 -0.00045 0.00008
W9 -0.00013 0.02657 0.02619
W10 -0.00045 0.00388 0.00436
W11 -0.00098 -0.03891 0.02471
W12 0.00103 -0.00024 -0.00218
W13 0.00774 0.00051 -0.00432
W14 0.01659 0.00039 0.03512
W15 0.00107 -0.00883 0.00356
W16 0.00501 0.00214 0.00566
W17 0.00039 0.00899 -0.00215
W18 -0.01474 0.00027 0.04546
W19 -0.00033 -0.00063 0.00152
W20 0.00046 0.00004 0.00031
W21 0.00056 0.00958 0.00312
W22 0.00521 -0.00254 0.00498
W23 0.00114 -0.00884 -0.00250
W24 -0.00039 0.00030 -0.00191

W1 moved by -0.00172 -0.00001 -0.01490; energy -428032.855820
Ga1 -0.00026 -0.00112 -0.00139
Ga2 0.00001 -0.00023 -0.00050
Ga3 0.00086 -0.00038 -0.00616
Ga4 0.00038 -0.00025 0.00102
Ga5 -0.00031 0.00105 -0.00154
Ga6 -0.00012 -0.00005 0.00052
Ga7 0.00062 -0.00004 -0.00009
Ga8 0.00009 0.00043 0.00114
Ga9 0.00029 -0.00095 -0.00200
Ga10 0.00008 0.00032 -0.00046
Ga11 -0.00089 -0.00024 -0.00128
Ga12 -0.00028 0.00023 0.00052
Ga13 0.00030 0.00109 -0.00158
Ga14 -0.00034 -0.00019 -0.00192
Ga15 -0.00001 0.00041 0.00013
Ga16 0.00001 0.00034 0.00058
Lu1 0.00104 -0.00006 -0.00321
Lu2 -0.00049 0.00099 -0.00002
Lu3 0.00001 -0.00099 -0.00040
Lu4 0.00005 -0.00108 -0.00032
Lu5 -0.00046 -0.00006 0.00115
Lu6 0.00053 0.00008 -0.00025
Lu7 0.00006 0.00095 -0.00066
Lu8 -0.00015 -0.00025 -0.00014
W1 0.02524 0.00181 0.29721
W2 0.01497 -0.00035 -0.03320
W3 -0.00022 0.02587 -0.02534
W4 0.00144 0.00377 -0.00499
W5 0.00190 -0.04138 -0.02426
W6 -0.01728 0.00041 -0.04888
W7 0.00028 -0.00046 -0.00129
W8 -0.00045 -0.00034 -0.00126
W9 0.00104 -0.02701 -0.02655
W10 0.00066 -0.00393 -0.00492
W11 0.00115 0.04028 -0.02458
W12 0.00032 -0.00004 0.00174
W13 -0.00741 0.00024 0.00506
W14 -0.01877 0.00088 -0.03643
W15 -0.00059 0.00934 -0.00254
W16 -0.00587 -0.00240 -0.00540
W17 -0.00184 -0.00911 0.00310
W18 0.01333 -0.00069 -0.04347
W19 -0.00011 -0.00033 -0.00055
W20 0.00010 -0.00010 -0.00146
W21 -0.00132 -0.00873 -0.00320
W22 -0.00579 0.00268 -0.00602
W23 -0.00081 0.00905 0.00267
W24 -0.00099 0.00054 0.00142

W2 moved by 0.01500 0.00000 0.00000; energy -428032.856461
Ga1 -0.00292 -0.00088 0.00026
Ga2 -0.00035 0.00013 -0.00007
Ga3 -0.00008 -0.00029 -0.00028
Ga4 0.00050 -0.00012 -0.00010
Ga5 -0.00279 0.00082 0.00019
Ga6 0.00003 -0.00007 -0.00018
Ga7 -0.00086 0.00008 -0.00063
Ga8 0.00082 0.00024 -0.00011
Ga9 0.00503 -0.00011 -0.00023
Ga10 -0.00010 -0.00014 -0.00015
Ga11 0.00029 -0.00034 0.00013
Ga12 0.00049 0.00001 -0.00016
Ga13 0.00486 0.00024 0.00018
Ga14 -0.00014 -0.00016 0.00038
Ga15 0.00038 0.00048 -0.00007
Ga16 -0.00011 0.00025 0.00041
Lu1 0.01123 -0.00044 0.01435
Lu2 -0.00024 0.00013 0.00031
Lu3 0.00136 -0.00167 -0.00008
Lu4 0.00021 -0.00030 0.00010
Lu5 0.00987 -0.00001 -0.01462
Lu6 0.00027 -0.00020 0.00033
Lu7 0.00190 0.00187 -0.00019
Lu8 -0.00026 0.00026 0.00053
W1 0.01716 0.00021 -0.01528
W2 -0.21887 -0.00073 -0.00084
W3 0.00019 -0.00159 -0.00011
W4 -0.00542 0.00057 -0.00046
W5 0.01399 0.01360 0.00700
W6 -0.00515 0.00045 0.00038
W7 0.00107 -0.00140 -0.00010
W8 0.01153 -0.00050 -0.00041
W9 0.00083 0.00050 -0.00102
W10 -0.00596 -0.00084 -0.00053
W11 0.01350 -0.01336 0.00696
W12 -0.00006 0.00015 -0.00037
W13 0.01815 0.00050 0.01552
W14 0.06955 0.00043 0.00071
W15 0.00068 0.00159 0.00076
W16 0.00625 0.00034 0.00022
W17 0.01400 -0.01457 -0.00611
W18 0.00559 0.00004 0.00024
W19 0.00081 0.00071 0.00032
W20 0.01241 0.00005 -0.00045
W21 0.00003 -0.00144 0.00007
W22 0.00645 -0.00026 -0.00030
W23 0.01514 0.01503 -0.00642
W24 -0.00128 0.00073 -0.00009

W2 moved by -0.01500 0.00000 0.00000; energy -428032.856461
Ga1 0.00280 -0.00012 -0.00007
Ga2 0.00047 0.00000 0.00017
Ga3 -0.00009 -0.00058 0.00020
Ga4 -0.00062 0.00001 0.00004
Ga5 0.00248 -0.00025 -0.00012
Ga6 0.00000 0.00017 0.00032
Ga7 0.00082 -0.00019 0.00054
Ga8 -0.00088 0.00006 0.00013
Ga9 -0.00466 -0.00046 -0.00071
Ga10 -0.00016 0.00027 0.00015
Ga11 0.00004 -0.00015 -0.00020
Ga12 -0.00023 -0.00014 0.00018
Ga13 -0.00470 0.00064 -0.00022
Ga14 0.00019 -0.00015 -0.00040
Ga15 -0.00026 0.00046 -0.00011
Ga16 -0.00028 0.00030 0.00044
Lu1 -0.01060 0.00027 -0.01525
Lu2 0.00014 -0.00019 0.00014
Lu3 -0.00174 0.00188 0.00019
Lu4 0.00088 0.00013 -0.00024
Lu5 -0.01054 0.00016 0.01414
Lu6 0.00011 -0.00001 -0.00053
Lu7 -0.00181 -0.00179 -0.00034
Lu8 -0.00075 -0.00008 -0.00024
W1 -0.01803 0.00034 0.01696
W2 0.21970 0.00018 0.00039
W3 -0.00077 0.00162 0.00119
W4 0.00586 0.00041 -0.00094
W5 -0.01399 -0.01545 -0.00604
W6 0.00475 -0.00032 -0.00023
W7 -0.00079 0.00095 -0.00008
W8 -0.01198 -0.00034 -0.00067
W9 0.00009 -0.00174 0.00015
W10 0.00561 -0.00023 -0.00052
W11 -0.01474 0.01484 -0.00646
W12 0.00142 -0.00046 -0.00026
W13 -0.01696 0.00023 -0.01418
W14 -0.07049 0.00083 0.00008
W15 -0.00023 -0.00081 0.00037
W16 -0.00653 0.00000 0.00007
W17 -0.01401 0.01373 0.00700
W18 -0.00571 -0.00047 -0.00042
W19 -0.00124 -0.00137 0.00080
W20 -0.01186 -0.00004 -0.00058
W21 -0.00084 0.00200 -0.00003
W22 -0.00646 -0.00020 -0.00071
W23 -0.01333 -0.01409 0.00651
W24 -0.00010 0.00016 -0.00058

W2 moved by 0.00524 0.01406 0.00000; energy -428032.856111
Ga1 -0.00056 0.01496 0.01484
Ga2 -0.00008 -0.00006 -0.00021
Ga3 -0.00009 -0.00034 -0.00012
Ga4 0.00064 0.00060 0.00011
Ga5 -0.00147 0.01611 -0.01488
Ga6 0.00022 0.00019 0.00022
Ga7 -0.00028 -0.00005 -0.00027
Ga8 -0.00051 0.00092 -0.00030
Ga9 0.00158 0.00075 0.00160
Ga10 0.00007 -0.00004 0.00004
Ga11 0.00014 -0.00041 0.00015
Ga12 0.00027 0.00020 -0.00024
Ga13 0.00220 0.00142 -0.00214
Ga14 -0.00005 -0.00045 0.00004
Ga15 -0.00001 0.00057 0.00015
Ga16 -0.00009 0.00028 0.00031
Lu1 0.00423 0.00332 0.00486
Lu2 -0.00029 0.00074 0.00012
Lu3 0.00143 -0.00173 0.00009
Lu4 0.00047 0.00047 0.00027
Lu5 0.00309 0.00248 -0.00511
Lu6 0.00025 -0.00020 0.00011
Lu7 -0.00075 -0.00057 -0.00007
Lu8 -0.00022 -0.00004 0.00014
W1 0.00602 0.00468 -0.00465
W2 -0.07665 -0.25625 -0.00136
W3 -0.00155 -0.00182 0.00134
W4 -0.00220 0.02188 -0.02513
W5 0.01837 0.03221 0.00895
W6 -0.00182 0.00338 0.00034
W7 0.00187 -0.00266 -0.00056
W8 0.00346 0.02426 -0.00087
W9 0.00170 -0.00142 -0.00189
W10 -0.00210 0.02144 0.02564
W11 -0.00846 0.02488 -0.00405
W12 0.00027 0.00253 0.00284
W13 0.00654 0.00560 0.00551
W14 0.02380 0.00054 0.00080
W15 0.00140 -0.00075 0.00187
W16 0.00224 0.00122 -0.00827
W17 -0.00856 0.02359 0.00362
W18 0.00223 -0.00327 -0.00054
W19 -0.00058 -0.00203 0.00050
W20 0.00489 0.02486 -0.00015
W21 -0.00190 -0.00163 -0.00125
W22 0.00183 0.00070 0.00839
W23 0.01982 0.03588 -0.00745
W24 -0.00084 0.00305 -0.00333

W2 moved by -0.00524 -0.01406 0.00000; energy -428032.856100
Ga1 0.00053 -0.01687 -0.01556
Ga2 0.00019 0.00018 0.00030
Ga3 -0.00005 -0.00052 0.00009
Ga4 -0.00079 -0.00073 -0.00019
Ga5 0.00108 -0.01470 0.01407
Ga6 -0.00020 -0.00007 -0.00007
Ga7 0.00025 -0.00004 0.00017
Ga8 0.00043 -0.00060 0.00031
Ga9 -0.00130 -0.00126 -0.00258
Ga10 -0.00031 0.00016 -0.00007
Ga11 0.00016 -0.00009 -0.00019
Ga12 -0.00003 -0.00036 0.00028
Ga13 -0.00193 -0.00060 0.00207
Ga14 0.00012 0.00014 -0.00004
Ga15 0.00013 0.00037 -0.00032
Ga16 -0.00030 0.00027 0.00054
Lu1 -0.00335 -0.00348 -0.00547
Lu2 0.00020 -0.00081 0.00033
Lu3 -0.00181 0.00193 0.00013
Lu4 0.00062 -0.00062 -0.00039
Lu5 -0.00401 -0.00234 0.00492
Lu6 0.00011 0.00001 -0.00032
Lu7 0.00084 0.00064 -0.00042
Lu8 -0.00078 0.00019 0.00014
W1 -0.00658 -0.00435 0.00649
W2 0.07747 0.25572 0.00118
W3 0.00104 0.00177 -0.00032
W4 0.00278 -0.02126 0.02470
W5 -0.01875 -0.03592 -0.00823
W6 0.00139 -0.00324 -0.00025
W7 -0.00160 0.00222 0.00022
W8 -0.00424 -0.02489 -0.00007
W9 -0.00072 0.00029 0.00108
W10 0.00160 -0.02214 -0.02572
W11 0.00785 -0.02298 0.00416
W12 0.00104 -0.00279 -0.00349
W13 -0.00566 -0.00466 -0.00408
W14 -0.02475 0.00073 0.00016
W15 -0.00101 0.00141 -0.00070
W16 -0.00263 -0.00063 0.00885
W17 0.00794 -0.02481 -0.00310
W18 -0.00233 0.00284 -0.00024
W19 0.00015 0.00137 0.00030
W20 -0.00402 -0.02507 -0.00072
W21 0.00101 0.00228 0.00121
W22 -0.00172 -0.00140 -0.00914
W23 -0.01759 -0.03308 0.00736
W24 -0.00048 -0.00221 0.00263

W2 moved by 0.00172 0.00001 0.01490; energy -428032.856304
Ga1 0.00017 0.01346 0.01392
Ga2 -0.00067 -0.00012 -0.00032
Ga3 -0.00094 -0.00033 -0.00065
Ga4 0.00091 0.00215 0.00140
Ga5 0.00024 -0.01278 0.01355
Ga6 0.00005 -0.00172 0.00092
Ga7 -0.00013 -0.00007 -0.00116
Ga8 0.00140 -0.00175 0.00131
Ga9 0.00030 0.00256 0.00067
Ga10 0.00005 0.00004 -0.00034
Ga11 0.00100 -0.00029 -0.00024
Ga12 0.00048 0.00205 0.00104
Ga13 -0.00020 -0.00255 0.00140
Ga14 0.00040 -0.00026 -0.00073
Ga15 -0.00007 0.00038 -0.00008
Ga16 -0.00028 0.00032 0.00035
Lu1 0.00580 -0.00061 0.01353
Lu2 -0.00022 0.00049 0.00041
Lu3 0.00000 0.00077 0.00088
Lu4 0.00036 -0.00064 -0.00019
Lu5 -0.00353 -0.00020 0.00948
Lu6 -0.00014 -0.00019 -0.00115
Lu7 0.00042 -0.00017 0.00080
Lu8 -0.00065 -0.00007 -0.00108
W1 -0.01518 0.00042 0.03375
W2 -0.02539 -0.00152 -0.24404
W3 -0.00053 0.00090 -0.00048
W4 -0.00057 -0.02305 0.02615
W5 -0.00265 -0.00245 0.01310
W6 -0.00070 0.00026 0.00763
W7 0.00021 -0.00042 0.00055
W8 0.00164 0.00044 -0.00313
W9 0.00045 -0.00164 -0.00133
W10 -0.00145 0.02345 0.02641
W11 -0.00292 0.00206 0.01368
W12 0.00027 0.00181 0.00063
W13 0.01871 0.00019 0.03565
W14 0.00724 0.00050 0.00416
W15 0.00064 0.00195 0.00003
W16 0.00098 -0.00489 0.00311
W17 0.00531 -0.00480 0.01244
W18 0.00105 -0.00018 0.00676
W19 -0.00013 -0.00053 0.00084
W20 0.00189 -0.00047 -0.00321
W21 -0.00034 -0.00127 -0.00049
W22 0.00111 0.00492 0.00258
W23 0.00631 0.00516 0.01122
W24 -0.00072 -0.00130 0.00028

W2 moved by -0.00172 -0.00001 -0.01490; energy -428032.856232
Ga1 -0.00028 -0.01517 -0.01431
Ga2 0.00079 0.00024 0.00037
Ga3 0.00076 -0.00053 0.00056
Ga4 -0.00103 -0.00238 -0.00154
Ga5 -0.00055 0.01404 -0.01406
Ga6 -0.00003 0.00186 -0.00078
Ga7 0.00012 -0.00002 0.00103
Ga8 -0.00146 0.00217 -0.00137
Ga9 0.00007 -0.00312 -0.00150
Ga10 -0.00029 0.00008 0.00029
Ga11 -0.00067 -0.00020 0.00017
Ga12 -0.00024 -0.00222 -0.00102
Ga13 0.00034 0.00341 -0.00132
Ga14 -0.00034 -0.00005 0.00072
Ga15 0.00019 0.00058 -0.00011
Ga16 -0.00011 0.00021 0.00049
Lu1 -0.00531 0.00044 -0.01488
Lu2 0.00012 -0.00056 0.00005
Lu3 -0.00039 -0.00053 -0.00075
Lu4 0.00073 0.00048 0.00009
Lu5 0.00285 0.00036 -0.01024
Lu6 0.00052 -0.00001 0.00096
Lu7 -0.00034 0.00020 -0.00129
Lu8 -0.00036 0.00023 0.00139
W1 0.01433 0.00013 -0.03091
W2 0.02619 0.00099 0.24306
W3 -0.00001 -0.00082 0.00144
W4 0.00097 0.02287 -0.02658
W5 0.00386 0.00120 -0.01268
W6 0.00025 -0.00012 -0.00705
W7 0.00007 0.00001 -0.00072
W8 -0.00208 -0.00092 0.00213
W9 0.00052 0.00035 0.00034
W10 0.00105 -0.02333 -0.02647
W11 0.00289 -0.00120 -0.01371
W12 0.00109 -0.00205 -0.00131
W13 -0.01736 0.00055 -0.03286
W14 -0.00819 0.00076 -0.00318
W15 -0.00023 -0.00110 0.00100
W16 -0.00121 0.00510 -0.00295
W17 -0.00651 0.00461 -0.01204
W18 -0.00108 -0.00026 -0.00702
W19 -0.00031 -0.00018 0.00025
W20 -0.00136 0.00011 0.00225
W21 -0.00053 0.00178 0.00041
W22 -0.00103 -0.00524 -0.00371
W23 -0.00575 -0.00487 -0.01164
W24 -0.00065 0.00211 -0.00097

W3 moved by 0.01500 0.00000 0.00000; energy -428032.856456
Ga1 -0.00013 -0.00033 -0.00013
Ga2 0.00049 0.00006 0.00014
Ga3 -0.00263 -0.00015 -0.00003
Ga4 -0.00096 0.00006 0.00012
Ga5 0.00016 0.00024 0.00004
Ga6 -0.00036 0.00014 0.00000
Ga7 0.00074 0.00004 -0.00014
Ga8 -0.00013 0.00025 0.00005
Ga9 0.00023 -0.00042 -0.00016
Ga10 0.00051 0.00010 -0.00005
Ga11 0.00493 -0.00030 -0.00026
Ga12 0.00007 -0.00026 -0.00006
Ga13 0.00022 0.00034 0.00000
Ga14 0.00026 -0.00015 0.00012
Ga15 -0.00272 0.00048 -0.00019
Ga16 0.00480 0.00035 0.00075
Lu1 0.00044 -0.00006 -0.00056
Lu2 0.00942 -0.00044 0.01342
Lu3 0.00007 0.00026 0.00029
Lu4 0.00237 0.00181 -0.00008
Lu5 -0.00064 0.00005 0.00013
Lu6 0.01076 -0.00105 -0.01449
Lu7 -0.00025 -0.00030 0.00002
Lu8 0.00084 -0.00157 0.00031
W1 -0.00568 -0.00017 0.00129
W2 0.00091 -0.00182 -0.00033
W3 -0.21712 0.00050 0.00241
W4 0.01796 0.00058 -0.01639
W5 -0.00463 0.00008 0.00027
W6 0.01416 0.01506 0.00644
W7 0.00661 -0.00015 -0.00018
W8 0.00029 -0.00191 -0.00025
W9 0.01229 -0.00074 -0.00075
W10 0.00080 0.00099 -0.00047
W11 -0.00044 0.00020 0.00029
W12 0.01363 0.01378 -0.00697
W13 0.00671 0.00027 0.00008
W14 -0.00012 0.00183 0.00086
W15 0.06988 0.00006 0.00063
W16 0.01731 0.00017 0.01513
W17 0.00497 0.00038 0.00013
W18 0.01336 -0.01389 -0.00691
W19 -0.00577 0.00003 0.00058
W20 0.00064 0.00129 -0.00082
W21 0.01171 0.00052 0.00022
W22 0.00075 -0.00169 -0.00047
W23 -0.00056 0.00021 -0.00031
W24 0.01387 -0.01471 0.00627

W3 moved by -0.01500 0.00000 0.00000; energy -428032.856502
Ga1 0.00002 -0.00061 0.00033
Ga2 -0.00037 0.00008 -0.00008
Ga3 0.00246 -0.00066 -0.00004
Ga4 0.00083 -0.00018 -0.00026
Ga5 -0.00047 0.00026 0.00002
Ga6 0.00038 -0.00004 0.00012
Ga7 -0.00077 -0.00016 -0.00002
Ga8 0.00007 0.00006 -0.00007
Ga9 0.00015 -0.00013 -0.00067
Ga10 -0.00075 0.00003 0.00002
Ga11 -0.00462 -0.00018 0.00029
Ga12 0.00019 0.00013 0.00009
Ga13 -0.00005 0.00052 0.00006
Ga14 -0.00020 -0.00016 -0.00013
Ga15 0.00285 0.00042 0.00000
Ga16 -0.00519 0.00019 0.00019
Lu1 0.00058 -0.00013 0.00027
Lu2 -0.00915 0.00034 -0.01242
Lu3 -0.00044 -0.00004 -0.00010
Lu4 -0.00129 -0.00198 0.00003
Lu5 -0.00044 0.00010 0.00000
Lu6 -0.01077 0.00086 0.01492
Lu7 0.00035 0.00038 -0.00045
Lu8 -0.00186 0.00175 0.00006
W1 0.00569 0.00040 0.00012
W2 -0.00005 0.00130 0.00029
W3 0.21659 -0.00046 -0.00082
W4 -0.01664 0.00009 0.01471
W5 0.00600 -0.00089 0.00042
W6 -0.01322 -0.01384 -0.00656
W7 -0.00634 -0.00039 -0.00011
W8 -0.00076 0.00110 -0.00088
W9 -0.01135 -0.00056 -0.00017
W10 -0.00115 -0.00174 -0.00030
W11 0.00057 0.00017 -0.00006
W12 -0.01364 -0.01507 0.00604
W13 -0.00636 0.00056 0.00056
W14 -0.00083 -0.00055 0.00002
W15 -0.06943 0.00074 0.00059
W16 -0.01844 0.00027 -0.01550
W17 -0.00634 -0.00015 0.00044
W18 -0.01486 0.01451 0.00644
W19 0.00533 -0.00037 0.00082
W20 -0.00006 -0.00135 -0.00027
W21 -0.01255 0.00007 -0.00024
W22 -0.00074 0.00113 -0.00066
W23 0.00098 -0.00029 0.00016
W24 -0.01389 0.01445 -0.00724

W3 moved by 0.00524 0.01406 0.00000; energy -428032.856112
Ga1 -0.00019 -0.00031 0.00013
Ga2 -0.00045 0.00070 0.00002
Ga3 -0.00136 0.01605 0.01562
Ga4 -0.00046 0.00009 -0.00004
Ga5 -0.00033 0.00022 0.00017
Ga6 0.00018 -0.00014 0.00034
Ga7 -0.00042 0.00067 0.00027
Ga8 0.00030 0.00009 -0.00030
Ga9 0.00017 -0.00045 -0.00039
Ga10 0.00024 0.00029 0.00012
Ga11 0.00241 0.00077 0.00199
Ga12 0.00015 -0.00043 0.00000
Ga13 0.00020 0.00043 -0.00013
Ga14 0.00026 0.00010 -0.00012
Ga15 -0.00119 0.01698 -0.01551
Ga16 0.00179 0.00130 -0.00145
Lu1 0.00056 0.00043 -0.00042
Lu2 0.00329 0.00274 0.00521
Lu3 0.00004 0.00016 -0.00011
Lu4 -0.00030 -0.00043 -0.00014
Lu5 -0.00031 0.00014 0.00000
Lu6 0.00377 0.00280 -0.00534
Lu7 -0.00015 0.00034 0.00006
Lu8 0.00113 -0.00241 0.00039
W1 -0.00226 0.02171 -0.02431
W2 -0.00094 -0.00200 0.00088
W3 -0.07561 -0.25567 0.00195
W4 0.00687 0.00561 -0.00612
W5 -0.00090 0.00275 0.00061
W6 0.01876 0.03537 0.00767
W7 0.00212 0.00068 0.00855
W8 -0.00160 -0.00242 -0.00182
W9 0.00439 0.02425 -0.00033
W10 -0.00050 -0.00194 -0.00048
W11 -0.00024 0.00257 -0.00289
W12 0.01742 0.03202 -0.00820
W13 0.00225 0.00109 -0.00849
W14 0.00066 -0.00010 0.00162
W15 0.02452 -0.00013 0.00060
W16 0.00605 0.00516 0.00504
W17 0.00098 -0.00302 0.00047
W18 -0.00822 0.02459 0.00386
W19 -0.00199 0.02127 0.02528
W20 0.00163 -0.00063 -0.00178
W21 0.00402 0.02522 -0.00028
W22 0.00170 -0.00293 -0.00055
W23 -0.00010 0.00231 0.00302
W24 -0.00835 0.02408 -0.00465

W3 moved by -0.00524 -0.01406 0.00000; energy -428032.856110
Ga1 0.00006 -0.00063 0.00003
Ga2 0.00058 -0.00057 0.00007
Ga3 0.00111 -0.01597 -0.01479
Ga4 0.00031 -0.00022 -0.00009
Ga5 0.00001 0.00027 -0.00012
Ga6 -0.00015 0.00024 -0.00018
Ga7 0.00038 -0.00077 -0.00042
Ga8 -0.00037 0.00023 0.00032
Ga9 0.00022 -0.00010 -0.00047
Ga10 -0.00048 -0.00018 -0.00016
Ga11 -0.00199 -0.00131 -0.00192
Ga12 0.00012 0.00029 0.00001
Ga13 -0.00004 0.00043 0.00018
Ga14 -0.00020 -0.00039 0.00010
Ga15 0.00141 -0.01701 0.01624
Ga16 -0.00229 -0.00071 0.00242
Lu1 0.00048 -0.00058 0.00011
Lu2 -0.00323 -0.00284 -0.00445
Lu3 -0.00042 0.00007 0.00033
Lu4 0.00138 0.00026 0.00005
Lu5 -0.00078 0.00001 0.00014
Lu6 -0.00352 -0.00299 0.00546
Lu7 0.00025 -0.00028 -0.00054
Lu8 -0.00215 0.00259 -0.00011
W1 0.00212 -0.02112 0.02478
W2 0.00173 0.00156 -0.00086
W3 0.07505 0.25577 -0.00072
W4 -0.00588 -0.00473 0.00429
W5 0.00228 -0.00356 0.00014
W6 -0.01742 -0.03231 -0.00758
W7 -0.00195 -0.00098 -0.00913
W8 0.00120 0.00151 0.00075
W9 -0.00378 -0.02536 -0.00073
W10 0.00015 0.00122 0.00003
W11 0.00032 -0.00216 0.00313
W12 -0.01779 -0.03515 0.00750
W13 -0.00179 -0.00050 0.00884
W14 -0.00157 0.00151 -0.00078
W15 -0.02410 0.00091 0.00044
W16 -0.00686 -0.00495 -0.00553
W17 -0.00237 0.00326 0.00074
W18 0.00737 -0.02358 -0.00399
W19 0.00169 -0.02197 -0.02483
W20 -0.00109 0.00045 0.00065
W21 -0.00454 -0.02485 0.00013
W22 -0.00169 0.00238 -0.00042
W23 0.00057 -0.00243 -0.00316
W24 0.00769 -0.02473 0.00407

W3 moved by 0.00172 0.00001 0.01490; energy -428032.856296
Ga1 -0.00145 -0.00048 -0.00041
Ga2 0.00032 -0.00229 0.00149
Ga3 -0.00113 0.01425 0.01455
Ga4 0.00016 0.00005 -0.00084
Ga5 0.00000 0.00010 -0.00002
Ga6 0.00083 0.00025 -0.00011
Ga7 -0.00098 0.00210 0.00108
Ga8 -0.00085 0.00012 -0.00016
Ga9 0.00164 -0.00034 -0.00071
Ga10 0.00039 -0.00194 0.00091
Ga11 0.00142 0.00253 0.00114
Ga12 -0.00066 0.00002 -0.00033
Ga13 0.00013 0.00062 0.00002
Ga14 -0.00008 0.00171 0.00081
Ga15 0.00031 -0.01519 0.01455
Ga16 -0.00006 -0.00269 0.00149
Lu1 0.00074 0.00060 -0.00053
Lu2 0.00443 -0.00064 0.01035
Lu3 -0.00031 -0.00068 -0.00108
Lu4 0.00071 -0.00003 0.00114
Lu5 -0.00060 0.00030 -0.00073
Lu6 -0.00384 0.00100 0.01134
Lu7 0.00022 -0.00046 0.00038
Lu8 -0.00023 -0.00005 0.00092
W1 -0.00033 -0.02186 0.02638
W2 -0.00018 0.00065 -0.00088
W3 -0.02346 0.00083 -0.23988
W4 -0.01347 0.00041 0.02964
W5 0.00032 -0.00009 0.00822
W6 -0.00339 -0.00119 0.01348
W7 0.00080 0.00473 0.00289
W8 0.00028 -0.00166 -0.00129
W9 0.00168 -0.00065 -0.00347
W10 -0.00002 -0.00036 0.00000
W11 -0.00001 -0.00206 0.00056
W12 0.00733 0.00487 0.01133
W13 0.00090 -0.00490 0.00300
W14 0.00011 0.00202 0.00022
W15 0.00824 0.00008 0.00435
W16 0.01750 0.00039 0.03347
W17 -0.00042 0.00029 0.00703
W18 0.00578 -0.00494 0.01281
W19 -0.00131 0.02217 0.02643
W20 0.00002 -0.00104 -0.00195
W21 0.00103 0.00044 -0.00276
W22 0.00018 -0.00050 0.00031
W23 0.00018 0.00220 0.00102
W24 -0.00290 0.00130 0.01385

W3 moved by -0.00172 -0.00001 -0.01490; energy -428032.856285
Ga1 0.00136 -0.00046 0.00062
Ga2 -0.00023 0.00232 -0.00135
Ga3 0.00096 -0.01434 -0.01403
Ga4 -0.00026 -0.00018 0.00075
Ga5 -0.00032 0.00038 0.00010
Ga6 -0.00080 -0.00015 0.00029
Ga7 0.00096 -0.00210 -0.00117
Ga8 0.00079 0.00019 0.00020
Ga9 -0.00127 -0.00021 -0.00011
Ga10 -0.00062 0.00202 -0.00094
Ga11 -0.00108 -0.00303 -0.00120
Ga12 0.00089 -0.00014 0.00035
Ga13 0.00003 0.00025 0.00006
Ga14 0.00013 -0.00198 -0.00081
Ga15 -0.00018 0.01535 -0.01416
Ga16 -0.00032 0.00325 -0.00066
Lu1 0.00028 -0.00076 0.00024
Lu2 -0.00410 0.00053 -0.00900
Lu3 -0.00007 0.00092 0.00127
Lu4 0.00038 -0.00013 -0.00120
Lu5 -0.00047 -0.00015 0.00084
Lu6 0.00382 -0.00119 -0.01063
Lu7 -0.00013 0.00051 -0.00084
Lu8 -0.00078 0.00021 -0.00056
W1 0.00036 0.02327 -0.02595
W2 0.00099 -0.00123 0.00097
W3 0.02313 -0.00074 0.24208
W4 0.01475 0.00026 -0.03244
W5 0.00108 -0.00072 -0.00798
W6 0.00309 0.00173 -0.01304
W7 -0.00055 -0.00539 -0.00305
W8 -0.00070 0.00090 0.00028
W9 -0.00072 -0.00031 0.00249
W10 -0.00034 -0.00034 -0.00074
W11 0.00014 0.00249 -0.00033
W12 -0.00614 -0.00556 -0.01174
W13 -0.00057 0.00586 -0.00224
W14 -0.00102 -0.00082 0.00077
W15 -0.00780 0.00073 -0.00332
W16 -0.01878 0.00005 -0.03528
W17 -0.00105 -0.00006 -0.00638
W18 -0.00610 0.00498 -0.01289
W19 0.00094 -0.02371 -0.02602
W20 0.00049 0.00103 0.00100
W21 -0.00189 -0.00021 0.00267
W22 -0.00018 -0.00008 -0.00146
W23 0.00025 -0.00234 -0.00114
W24 0.00166 -0.00093 -0.01432

W4 moved by 0.01500 0.00000 0.00000; energy -428032.856371
Ga1 -0.00292 -0.00055 -0.00014
Ga2 -0.00036 0.00012 -0.00020
Ga3 0.00010 -0.00098 -0.00100
Ga4 -0.00004 -0.00005 -0.00008
Ga5 -0.00065 0.00034 0.00019
Ga6 0.00010 -0.00008 0.00008
Ga7 -0.00033 -0.00015 0.00005
Ga8 0.00019 -0.00004 -0.00012
Ga9 0.00423 0.00005 -0.00040
Ga10 -0.00034 -0.00011 -0.00009
Ga11 0.00062 0.00029 0.00100
Ga12 0.00004 0.00042 0.00049
Ga13 -0.00043 0.00054 0.00003
Ga14 -0.00017 -0.00005 0.00009
Ga15 0.00006 0.00092 -0.00094
Ga16 0.00029 -0.00014 0.00127
Lu1 -0.00032 -0.00120 0.00066
Lu2 -0.00276 0.00009 0.00022
Lu3 -0.00100 -0.00070 -0.00092
Lu4 0.00000 0.00011 -0.00019
Lu5 -0.00110 0.00089 -0.00118
Lu6 -0.00080 -0.00020 0.00017
Lu7 -0.00034 0.00069 0.00080
Lu8 -0.00107 -0.00003 0.00028
W1 0.02043 -0.02505 -0.00285
W2 -0.00522 -0.00096 0.00003
W3 0.01647 0.00039 -0.01533
W4 -0.23193 0.00006 -0.00112
W5 0.02206 -0.00037 0.02636
W6 -0.00774 -0.00046 -0.00033
W7 0.02189 -0.02655 0.00315
W8 0.00615 -0.00070 -0.00036
W9 0.00119 0.00099 -0.00055
W10 -0.00066 -0.00080 -0.00013
W11 0.00294 0.00166 0.00009
W12 0.01029 -0.00029 -0.00021
W13 0.02173 0.02774 0.00338
W14 0.00607 0.00034 0.00041
W15 0.01831 0.00042 0.01738
W16 0.06453 -0.00007 0.00028
W17 0.02159 0.00023 -0.02569
W18 0.00956 -0.00019 0.00004
W19 0.01938 0.02546 -0.00301
W20 -0.00527 0.00022 -0.00087
W21 0.00061 -0.00050 -0.00004
W22 -0.00051 -0.00056 -0.00056
W23 0.00358 -0.00161 -0.00005
W24 -0.00844 0.00043 -0.00013

W4 moved by -0.01500 0.00000 0.00000; energy -428032.856365
Ga1 0.00280 -0.00039 0.00030
Ga2 0.00048 0.00002 0.00028
Ga3 -0.00030 0.00015 0.00098
Ga4 -0.00009 -0.00008 0.00000
Ga5 0.00033 0.00016 -0.00013
Ga6 -0.00009 0.00017 0.00007
Ga7 0.00031 0.00004 -0.00020
Ga8 -0.00025 0.00035 0.00013
Ga9 -0.00382 -0.00060 -0.00049
Ga10 0.00009 0.00024 0.00006
Ga11 -0.00025 -0.00075 -0.00102
Ga12 0.00021 -0.00055 -0.00048
Ga13 0.00059 0.00032 0.00003
Ga14 0.00022 -0.00026 -0.00010
Ga15 0.00001 0.00000 0.00080
Ga16 -0.00062 0.00066 -0.00039
Lu1 0.00132 0.00105 -0.00100
Lu2 0.00266 -0.00016 0.00032
Lu3 0.00065 0.00087 0.00108
Lu4 0.00108 -0.00025 0.00005
Lu5 0.00005 -0.00070 0.00127
Lu6 0.00118 -0.00003 -0.00051
Lu7 0.00040 -0.00065 -0.00129
Lu8 0.00005 0.00018 0.00001
W1 -0.02168 0.02647 0.00387
W2 0.00605 0.00016 0.00027
W3 -0.01814 -0.00033 0.01707
W4 0.23236 0.00056 0.00123
W5 -0.02217 -0.00042 -0.02663
W6 0.00732 0.00007 0.00012
W7 -0.02037 0.02528 -0.00346
W8 -0.00660 -0.00028 -0.00092
W9 -0.00026 -0.00226 -0.00038
W10 0.00032 -0.00002 -0.00050
W11 -0.00280 -0.00124 0.00011
W12 -0.00891 -0.00024 -0.00032
W13 -0.02011 -0.02617 -0.00275
W14 -0.00701 0.00110 0.00032
W15 -0.01679 0.00039 -0.01555
W16 -0.06479 0.00049 0.00000
W17 -0.02149 -0.00001 0.02534
W18 -0.00969 0.00004 -0.00020
W19 -0.02107 -0.02693 0.00399
W20 0.00584 0.00000 0.00011
W21 -0.00144 0.00104 0.00001
W22 0.00052 0.00010 -0.00046
W23 -0.00316 0.00147 -0.00009
W24 0.00706 0.00091 -0.00092

W4 moved by 0.00524 0.01406 0.00000; energy -428032.855702
Ga1 -0.00104 0.00070 -0.00009
Ga2 0.00026 0.00008 -0.00023
Ga3 0.00086 -0.00057 -0.00021
Ga4 0.00006 0.00025 -0.00004
Ga5 -0.00054 -0.00076 -0.00028
Ga6 -0.00008 0.00023 0.00002
Ga7 -0.00005 -0.00036 0.00025
Ga8 -0.00019 0.00020 0.00010
Ga9 0.00186 -0.00109 -0.00026
Ga10 -0.00055 -0.00013 -0.00011
Ga11 -0.00044 0.00015 0.00047
Ga12 0.00005 -0.00021 0.00017
Ga13 -0.00009 -0.00061 0.00028
Ga14 -0.00005 -0.00045 0.00022
Ga15 -0.00053 0.00065 -0.00058
Ga16 0.00063 0.00024 0.00056
Lu1 0.00064 -0.00025 -0.00034
Lu2 -0.00102 0.00310 0.00040
Lu3 -0.00016 -0.00008 0.00063
Lu4 0.00048 -0.00070 -0.00010
Lu5 -0.00114 0.00060 -0.00066
Lu6 -0.00026 0.00012 0.00029
Lu7 -0.00043 0.00034 0.00044
Lu8 -0.00062 0.00033 -0.00042
W1 -0.01762 0.03415 -0.00146
W2 -0.00153 0.02117 -0.02198
W3 0.00565 0.00517 -0.00466
W4 -0.08113 -0.31192 -0.00032
W5 0.00754 0.00566 0.00889
W6 -0.00325 0.03360 0.03473
W7 -0.01606 0.03196 0.00138
W8 0.00215 0.00044 0.00433
W9 -0.00061 -0.00219 -0.00046
W10 -0.00071 0.00916 0.00075
W11 0.00386 -0.00363 0.00002
W12 0.00385 0.00180 -0.00818
W13 0.03378 0.05343 0.00062
W14 0.00180 0.00131 -0.00444
W15 0.00662 0.00528 0.00630
W16 0.02199 -0.00167 -0.00023
W17 0.00709 0.00622 -0.00875
W18 0.00342 0.00149 0.00780
W19 0.03049 0.04944 -0.00009
W20 -0.00141 0.02147 0.02065
W21 0.00091 -0.00205 -0.00036
W22 -0.00036 0.00905 -0.00065
W23 -0.00066 -0.00513 -0.00026
W24 -0.00343 0.03400 -0.03416

W4 moved by -0.00524 -0.01406 0.00000; energy -428032.855691
Ga1 0.00092 -0.00165 0.00033
Ga2 -0.00014 0.00005 0.00033
Ga3 -0.00107 -0.00026 0.00020
Ga4 -0.00017 -0.00037 -0.00004
Ga5 0.00021 0.00127 0.00032
Ga6 0.00011 -0.00014 0.00013
Ga7 0.00004 0.00026 -0.00039
Ga8 0.00012 0.00011 -0.00010
Ga9 -0.00147 0.00054 -0.00040
Ga10 0.00032 0.00026 0.00009
Ga11 0.00079 -0.00062 -0.00050
Ga12 0.00018 0.00007 -0.00014
Ga13 0.00027 0.00146 -0.00023
Ga14 0.00010 0.00014 -0.00022
Ga15 0.00063 0.00028 0.00042
Ga16 -0.00097 0.00029 0.00034
Lu1 0.00036 0.00010 0.00001
Lu2 0.00092 -0.00317 0.00011
Lu3 -0.00020 0.00027 -0.00047
Lu4 0.00060 0.00055 -0.00007
Lu5 0.00007 -0.00046 0.00080
Lu6 0.00064 -0.00034 -0.00071
Lu7 0.00054 -0.00027 -0.00088
Lu8 -0.00039 -0.00018 0.00067
W1 0.01668 -0.03197 0.00241
W2 0.00225 -0.02152 0.02145
W3 -0.00689 -0.00525 0.00655
W4 0.08154 0.31259 -0.00149
W5 -0.00670 -0.00642 -0.00890
W6 0.00258 -0.03331 -0.03371
W7 0.01728 -0.03403 -0.00176
W8 -0.00267 -0.00104 -0.00570
W9 0.00155 0.00091 -0.00047
W10 0.00006 -0.00950 -0.00142
W11 -0.00373 0.00406 0.00028
W12 -0.00268 -0.00170 0.00776
W13 -0.03157 -0.04975 -0.00007
W14 -0.00266 -0.00021 0.00508
W15 -0.00550 -0.00434 -0.00433
W16 -0.02228 0.00210 0.00056
W17 -0.00795 -0.00604 0.00867
W18 -0.00332 -0.00227 -0.00781
W19 -0.03276 -0.05303 0.00102
W20 0.00209 -0.02170 -0.02223
W21 -0.00176 0.00261 0.00021
W22 0.00067 -0.00997 -0.00039
W23 0.00108 0.00498 0.00035
W24 0.00230 -0.03340 0.03434

W4 moved by 0.00172 0.00001 0.01490; energy -428032.855811
Ga1 0.00029 -0.00065 0.00608
Ga2 -0.00005 -0.00025 -0.00110
Ga3 0.00042 0.00019 0.00085
Ga4 0.00001 0.00016 0.00020
Ga5 -0.00020 0.00025 -0.00021
Ga6 -0.00018 -0.00036 0.00028
Ga7 0.00009 0.00025 -0.00053
Ga8 0.00029 0.00027 0.00031
Ga9 -0.00007 -0.00037 0.00090
Ga10 0.00002 -0.00007 -0.00059
Ga11 -0.00001 0.00056 0.00110
Ga12 0.00020 0.00031 0.00215
Ga13 -0.00012 0.00032 -0.00004
Ga14 -0.00023 -0.00023 0.00001
Ga15 0.00035 -0.00024 0.00160
Ga16 -0.00045 -0.00030 0.00216
Lu1 0.00070 -0.00078 0.00010
Lu2 -0.00034 0.00003 0.00279
Lu3 -0.00051 0.00150 0.00045
Lu4 0.00047 -0.00162 0.00091
Lu5 -0.00122 -0.00090 0.00022
Lu6 0.00004 -0.00046 -0.00069
Lu7 0.00048 0.00033 -0.00003
Lu8 -0.00065 0.00162 0.00057
W1 -0.00119 -0.00250 0.00499
W2 0.00002 -0.02642 0.02606
W3 -0.01429 0.00030 0.03243
W4 -0.02743 0.00126 -0.29800
W5 0.01956 -0.00065 0.05054
W6 -0.00108 0.04043 0.02562
W7 0.00614 -0.00297 0.00516
W8 0.00021 0.00853 0.00260
W9 0.00059 -0.00024 0.00041
W10 -0.00013 -0.00099 0.00053
W11 0.00045 0.00033 -0.00116
W12 0.00186 -0.00960 -0.00289
W13 0.00587 0.00300 0.00532
W14 0.00008 -0.00847 0.00346
W15 0.01851 0.00029 0.03676
W16 0.00731 0.00067 -0.00432
W17 -0.01369 0.00029 0.04320
W18 0.00118 0.00877 -0.00199
W19 -0.00164 0.00306 0.00532
W20 -0.00047 0.02620 0.02539
W21 -0.00054 0.00036 0.00037
W22 0.00012 -0.00015 0.00051
W23 0.00067 -0.00059 -0.00176
W24 -0.00146 -0.04046 0.02398

W4 moved by -0.00172 -0.00001 -0.01490; energy -428032.855900
Ga1 -0.00038 -0.00029 -0.00603
Ga2 0.00015 0.00038 0.00115
Ga3 -0.00061 -0.00104 -0.00092
Ga4 -0.00013 -0.00028 -0.00027
Ga5 -0.00012 0.00025 0.00031
Ga6 0.00018 0.00046 -0.00013
Ga7 -0.00010 -0.00035 0.00037
Ga8 -0.00034 0.00003 -0.00030
Ga9 0.00040 -0.00019 -0.00176
Ga10 -0.00025 0.00020 0.00055
Ga11 0.00036 -0.00103 -0.00117
Ga12 0.00005 -0.00044 -0.00213
Ga13 0.00028 0.00054 0.00014
Ga14 0.00028 -0.00008 -0.00002
Ga15 -0.00025 0.00118 -0.00177
Ga16 0.00009 0.00083 -0.00131
Lu1 0.00030 0.00059 -0.00037
Lu2 0.00021 -0.00010 -0.00228
Lu3 0.00016 -0.00125 -0.00022
Lu4 0.00062 0.00147 -0.00101
Lu5 0.00015 0.00104 -0.00005
Lu6 0.00036 0.00024 0.00051
Lu7 -0.00039 -0.00027 -0.00038
Lu8 -0.00037 -0.00146 -0.00026
W1 0.00061 0.00374 -0.00406
W2 0.00085 0.02671 -0.02659
W3 0.01265 -0.00025 -0.02950
W4 0.02819 -0.00059 0.29959
W5 -0.02000 -0.00015 -0.05274
W6 0.00061 -0.03935 -0.02537
W7 -0.00526 0.00183 -0.00542
W8 -0.00073 -0.00963 -0.00361
W9 0.00033 -0.00101 -0.00121
W10 -0.00023 0.00054 -0.00114
W11 -0.00030 0.00007 0.00119
W12 -0.00043 0.00902 0.00192
W13 -0.00494 -0.00155 -0.00465
W14 -0.00108 0.01002 -0.00247
W15 -0.01680 0.00051 -0.03342
W16 -0.00758 -0.00024 0.00452
W17 0.01361 -0.00007 -0.04478
W18 -0.00124 -0.00884 0.00145
W19 0.00064 -0.00442 -0.00444
W20 0.00104 -0.02705 -0.02697
W21 -0.00030 0.00016 -0.00028
W22 -0.00012 -0.00070 -0.00150
W23 -0.00024 0.00049 0.00140
W24 0.00005 0.04032 -0.02459

W5 moved by 0.01500 0.00000 0.00000; energy -428032.855918
Ga1 0.03942 -0.00007 -0.05900
Ga2 0.00051 0.00012 0.00051
Ga3 -0.00067 -0.00053 0.00029
Ga4 0.00118 -0.00005 0.00110
Ga5 0.00059 0.00260 -0.00012
Ga6 -0.00047 -0.00017 0.00038
Ga7 0.00034 -0.00032 -0.00016
Ga8 -0.00053 0.00053 -0.00020
Ga9 0.03836 -0.00056 0.05643
Ga10 -0.00006 -0.00001 -0.00025
Ga11 0.00052 -0.00007 -0.00008
Ga12 0.00140 -0.00022 -0.00119
Ga13 0.00075 -0.00193 0.00002
Ga14 0.00040 0.00000 -0.00019
Ga15 -0.00063 0.00056 0.00002
Ga16 0.00011 0.00027 0.00018
Lu1 0.00242 -0.00014 0.00016
Lu2 0.00083 -0.00009 0.00089
Lu3 0.00776 -0.00005 -0.00017
Lu4 0.00061 0.00055 -0.00006
Lu5 0.00703 0.00011 -0.00003
Lu6 0.00122 -0.00001 -0.00080
Lu7 0.00107 0.00010 -0.00039
Lu8 -0.00066 -0.00060 0.00010
W1 -0.00770 -0.00022 -0.00006
W2 0.01504 0.01477 -0.00489
W3 -0.00559 0.00030 0.00078
W4 0.02294 -0.00030 0.01734
W5 -0.28923 -0.00067 0.00183
W6 0.00125 -0.00272 0.00082
W7 0.00970 -0.00037 -0.00004
W8 0.01334 0.01361 0.00368
W9 -0.00025 -0.00052 -0.00036
W10 0.00303 -0.00281 -0.00033
W11 0.00323 -0.00012 0.00022
W12 0.00124 -0.00279 -0.00120
W13 0.01006 0.00046 0.00058
W14 0.01307 -0.01272 0.00495
W15 0.00575 0.00127 0.00063
W16 0.02164 0.00026 -0.01668
W17 0.06826 -0.00017 0.00079
W18 0.00008 0.00186 -0.00131
W19 -0.00796 -0.00024 0.00038
W20 0.01480 -0.01423 -0.00442
W21 -0.00101 0.00032 0.00000
W22 0.00293 0.00264 -0.00055
W23 0.00327 -0.00016 -0.00019
W24 0.00059 0.00248 0.00059

W5 moved by -0.01500 0.00000 0.00000; energy -428032.855943
Ga1 -0.03807 -0.00086 0.05689
Ga2 -0.00042 0.00000 -0.00043
Ga3 0.00051 -0.00034 -0.00033
Ga4 -0.00135 -0.00008 -0.00117
Ga5 -0.00090 -0.00211 0.00010
Ga6 0.00049 0.00028 -0.00022
Ga7 -0.00036 0.00021 -0.00001
Ga8 0.00047 -0.00022 0.00022
Ga9 -0.03944 0.00001 -0.05956
Ga10 -0.00015 0.00014 0.00023
Ga11 -0.00021 -0.00044 0.00002
Ga12 -0.00111 0.00008 0.00122
Ga13 -0.00059 0.00279 -0.00004
Ga14 -0.00035 -0.00032 0.00016
Ga15 0.00076 0.00039 -0.00020
Ga16 -0.00050 0.00029 0.00066
Lu1 -0.00140 0.00005 -0.00042
Lu2 -0.00092 0.00003 -0.00050
Lu3 -0.00814 0.00023 0.00022
Lu4 0.00047 -0.00071 -0.00007
Lu5 -0.00811 0.00008 0.00002
Lu6 -0.00086 -0.00020 0.00062
Lu7 -0.00098 -0.00012 0.00000
Lu8 -0.00036 0.00077 0.00017
W1 0.00771 0.00024 0.00055
W2 -0.01294 -0.01439 0.00490
W3 0.00504 -0.00027 0.00030
W4 -0.02130 0.00099 -0.01736
W5 0.29060 -0.00011 0.00229
W6 -0.00162 0.00285 -0.00071
W7 -0.00942 -0.00025 0.00001
W8 -0.01505 -0.01533 -0.00480
W9 0.00120 -0.00080 -0.00060
W10 -0.00339 0.00208 -0.00031
W11 -0.00310 0.00054 0.00003
W12 0.00006 0.00257 0.00051
W13 -0.00972 0.00046 0.00031
W14 -0.01527 0.01489 -0.00408
W15 -0.00531 -0.00048 0.00077
W16 -0.02313 0.00017 0.01793
W17 -0.06962 0.00039 0.00004
W18 -0.00027 -0.00229 0.00103
W19 0.00753 0.00010 0.00009
W20 -0.01298 0.01326 0.00336
W21 0.00017 0.00026 -0.00006
W22 -0.00294 -0.00317 -0.00047
W23 -0.00284 0.00003 0.00005
W24 -0.00191 -0.00167 -0.00134

W5 moved by 0.00524 0.01406 0.00000; energy -428032.856198
Ga1 0.01367 -0.00707 -0.02030
Ga2 -0.00012 0.00044 0.00053
Ga3 -0.00019 -0.00033 0.00067
Ga4 0.00010 0.00079 0.00044
Ga5 0.00042 0.00379 0.00031
Ga6 -0.00024 -0.00045 0.00012
Ga7 -0.00022 0.00015 -0.00041
Ga8 -0.00002 -0.00010 -0.00027
Ga9 0.01350 -0.00670 0.01950
Ga10 0.00036 0.00022 0.00004
Ga11 0.00010 -0.00030 0.00051
Ga12 0.00079 0.00068 -0.00025
Ga13 -0.00001 0.00237 0.00015
Ga14 0.00057 0.00004 -0.00015
Ga15 -0.00027 0.00073 -0.00055
Ga16 0.00004 0.00024 -0.00016
Lu1 0.00113 0.00296 -0.00285
Lu2 0.00032 0.00024 0.00016
Lu3 0.00253 0.00087 0.00388
Lu4 0.00068 0.00018 -0.00052
Lu5 0.00212 0.00097 -0.00401
Lu6 0.00053 -0.00012 -0.00051
Lu7 0.00044 0.00277 0.00203
Lu8 -0.00063 -0.00060 0.00015
W1 -0.00275 0.03398 0.03897
W2 0.01994 0.03527 -0.00515
W3 -0.00168 0.00311 0.00078
W4 0.00825 0.00619 0.00558
W5 -0.10085 -0.23248 0.00055
W6 -0.00232 -0.00226 -0.00158
W7 0.00343 0.00182 -0.00814
W8 0.01743 0.03262 0.00367
W9 0.00054 0.00168 0.00190
W10 -0.00040 -0.00528 -0.00050
W11 0.00088 0.01602 -0.00264
W12 -0.00149 -0.00243 0.00083
W13 0.00392 0.00211 0.00931
W14 -0.00951 0.02563 -0.00106
W15 0.00248 -0.00246 0.00042
W16 0.00729 0.00646 -0.00542
W17 0.02325 0.00778 0.00089
W18 0.00198 -0.00076 -0.00219
W19 -0.00302 0.03329 -0.03716
W20 -0.00814 0.02396 0.00068
W21 -0.00035 0.00281 -0.00165
W22 0.00260 -0.00383 -0.00084
W23 0.00122 0.01565 0.00288
W24 0.00172 -0.00063 0.00137

W5 moved by -0.00524 -0.01406 0.00000; energy -428032.856232
Ga1 -0.01370 0.00589 0.02018
Ga2 0.00025 -0.00031 -0.00046
Ga3 0.00002 -0.00053 -0.00074
Ga4 -0.00024 -0.00092 -0.00051
Ga5 -0.00073 -0.00330 -0.00039
Ga6 0.00026 0.00055 0.00002
Ga7 0.00018 -0.00025 0.00024
Ga8 -0.00003 0.00041 0.00026
Ga9 -0.01321 0.00638 -0.02066
Ga10 -0.00061 -0.00009 -0.00006
Ga11 0.00023 -0.00018 -0.00061
Ga12 -0.00053 -0.00081 0.00028
Ga13 0.00017 -0.00151 -0.00013
Ga14 -0.00049 -0.00035 0.00014
Ga15 0.00040 0.00021 0.00036
Ga16 -0.00043 0.00030 0.00096
Lu1 -0.00009 -0.00314 0.00251
Lu2 -0.00044 -0.00031 0.00030
Lu3 -0.00301 -0.00062 -0.00386
Lu4 0.00040 -0.00033 0.00037
Lu5 -0.00310 -0.00084 0.00395
Lu6 -0.00013 -0.00008 0.00035
Lu7 -0.00036 -0.00270 -0.00250
Lu8 -0.00039 0.00077 0.00014
W1 0.00250 -0.03319 -0.03720
W2 -0.01709 -0.03289 0.00489
W3 0.00112 -0.00306 0.00012
W4 -0.00725 -0.00542 -0.00607
W5 0.10224 0.23164 -0.00059
W6 0.00196 0.00242 0.00171
W7 -0.00330 -0.00211 0.00819
W8 -0.01989 -0.03631 -0.00506
W9 0.00038 -0.00295 -0.00283
W10 0.00006 0.00454 -0.00029
W11 -0.00107 -0.01528 0.00295
W12 0.00281 0.00218 -0.00151
W13 -0.00342 -0.00153 -0.00833
W14 0.00780 -0.02291 0.00184
W15 -0.00203 0.00325 0.00039
W16 -0.00812 -0.00611 0.00619
W17 -0.02463 -0.00754 -0.00011
W18 -0.00215 0.00039 0.00206
W19 0.00283 -0.03416 0.03891
W20 0.00947 -0.02543 -0.00185
W21 -0.00047 -0.00227 0.00161
W22 -0.00261 0.00328 -0.00022
W23 -0.00048 -0.01612 -0.00300
W24 -0.00305 0.00137 -0.00195

W5 moved by 0.00172 0.00001 0.01490; energy -428032.855705
Ga1 -0.04226 -0.00068 0.05323
Ga2 0.00100 0.00033 0.00096
Ga3 -0.00006 -0.00090 -0.00106
Ga4 -0.00230 -0.00054 -0.00038
Ga5 -0.00029 0.00047 -0.00107
Ga6 0.00038 0.00009 0.00002
Ga7 -0.00007 0.00014 0.00108
Ga8 -0.00051 0.00020 -0.00022
Ga9 0.05104 -0.00088 0.06550
Ga10 -0.00101 0.00058 0.00071
Ga11 -0.00007 -0.00014 -0.00136
Ga12 0.00259 -0.00063 -0.00044
Ga13 0.00043 0.00011 -0.00112
Ga14 0.00040 -0.00006 0.00113
Ga15 -0.00022 0.00095 -0.00093
Ga16 -0.00003 0.00033 -0.00056
Lu1 0.00065 0.00174 0.00067
Lu2 0.00025 -0.00029 0.00146
Lu3 0.00085 0.00221 0.00362
Lu4 0.00059 0.00019 -0.00035
Lu5 0.00037 -0.00199 0.00467
Lu6 0.00021 0.00009 -0.00223
Lu7 -0.00002 -0.00122 -0.00026
Lu8 -0.00057 -0.00019 0.00083
W1 -0.00099 0.03698 0.02497
W2 0.00860 0.00827 0.01153
W3 -0.00100 0.00034 0.00882
W4 0.03011 -0.00012 0.05145
W5 -0.03244 0.00018 -0.32024
W6 0.00117 -0.00251 0.00106
W7 0.00123 -0.00886 -0.00238
W8 -0.00556 -0.00602 0.01286
W9 0.00037 0.00291 -0.00003
W10 0.00029 -0.00071 -0.00148
W11 0.00031 0.00404 -0.00451
W12 -0.00043 0.00113 -0.00026
W13 0.00128 0.00928 -0.00119
W14 -0.00549 0.00596 0.01355
W15 0.00084 0.00067 0.00750
W16 -0.02465 0.00022 0.04795
W17 0.00719 -0.00021 -0.00543
W18 -0.00123 -0.00132 0.00035
W19 -0.00076 -0.03724 0.02465
W20 0.00866 -0.00887 0.01228
W21 -0.00024 -0.00297 0.00057
W22 0.00008 0.00006 -0.00210
W23 0.00085 -0.00321 -0.00519
W24 0.00047 0.00209 0.00136

W5 moved by -0.00172 -0.00001 -0.01490; energy -428032.855657
Ga1 0.04436 -0.00026 -0.05522
Ga2 -0.00089 -0.00019 -0.00089
Ga3 -0.00011 0.00002 0.00100
Ga4 0.00227 0.00043 0.00019
Ga5 -0.00004 0.00005 0.00112
Ga6 -0.00038 0.00000 0.00011
Ga7 0.00002 -0.00026 -0.00122
Ga8 0.00046 0.00010 0.00021
Ga9 -0.05373 0.00032 -0.06971
Ga10 0.00079 -0.00045 -0.00074
Ga11 0.00038 -0.00038 0.00130
Ga12 -0.00246 0.00052 0.00033
Ga13 -0.00027 0.00075 0.00118
Ga14 -0.00030 -0.00025 -0.00114
Ga15 0.00034 0.00001 0.00075
Ga16 -0.00036 0.00023 0.00139
Lu1 0.00038 -0.00173 -0.00126
Lu2 -0.00035 0.00024 -0.00100
Lu3 -0.00125 -0.00205 -0.00348
Lu4 0.00049 -0.00036 0.00021
Lu5 -0.00147 0.00218 -0.00463
Lu6 0.00016 -0.00031 0.00202
Lu7 0.00014 0.00111 -0.00046
Lu8 -0.00045 0.00035 -0.00054
W1 0.00090 -0.03556 -0.02413
W2 -0.00759 -0.00849 -0.01163
W3 0.00038 -0.00028 -0.00745
W4 -0.02764 0.00079 -0.04972
W5 0.03460 -0.00100 0.32339
W6 -0.00150 0.00254 -0.00090
W7 -0.00090 0.00811 0.00194
W8 0.00480 0.00479 -0.01415
W9 0.00057 -0.00417 -0.00094
W10 -0.00066 -0.00007 0.00095
W11 -0.00015 -0.00336 0.00461
W12 0.00171 -0.00130 -0.00038
W13 -0.00088 -0.00820 0.00169
W14 0.00426 -0.00428 -0.01282
W15 -0.00033 0.00014 -0.00624
W16 0.02277 0.00021 -0.04558
W17 -0.00862 0.00044 0.00632
W18 0.00103 0.00081 -0.00058
W19 0.00025 0.03570 -0.02385
W20 -0.00793 0.00850 -0.01346
W21 -0.00059 0.00353 -0.00064
W22 -0.00009 -0.00059 0.00118
W23 -0.00040 0.00285 0.00494
W24 -0.00174 -0.00120 -0.00204

W6 moved by 0.01500 0.00000 0.00000; energy -428032.856009
Ga1 -0.00084 -0.00064 0.00020
Ga2 -0.00045 0.00066 -0.00022
Ga3 0.03530 -0.00010 -0.05383
Ga4 0.00048 -0.00023 0.00047
Ga5 -0.00100 0.00039 0.00002
Ga6 0.00037 -0.00005 -0.00052
Ga7 0.00106 0.00009 -0.00041
Ga8 0.00033 0.00016 0.00086
Ga9 0.00081 -0.00001 -0.00045
Ga10 -0.00095 -0.00041 0.00022
Ga11 0.03803 -0.00054 0.05646
Ga12 0.00019 0.00011 -0.00046
Ga13 0.00071 0.00023 -0.00011
Ga14 0.00099 -0.00029 0.00017
Ga15 0.00071 0.00313 -0.00003
Ga16 0.00048 -0.00227 0.00034
Lu1 0.00172 -0.00001 0.00097
Lu2 0.00117 -0.00036 0.00032
Lu3 -0.00015 -0.00071 0.00003
Lu4 0.00156 0.00011 -0.00013
Lu5 -0.00057 0.00007 -0.00069
Lu6 0.00770 -0.00003 -0.00015
Lu7 0.00028 0.00071 -0.00021
Lu8 0.00708 0.00003 0.00010
W1 0.02063 0.00007 0.01564
W2 -0.00454 -0.00014 0.00008
W3 0.01278 0.01374 -0.00432
W4 -0.00733 0.00031 -0.00021
W5 0.00210 -0.00322 0.00154
W6 -0.28194 -0.00004 -0.00191
W7 0.00324 0.00239 -0.00025
W8 -0.00115 -0.00002 -0.00048
W9 0.01377 -0.01411 -0.00475
W10 -0.00772 -0.00081 0.00033
W11 0.00125 0.00255 0.00098
W12 0.00360 -0.00033 -0.00020
W13 0.02227 0.00037 -0.01629
W14 0.00519 0.00109 -0.00040
W15 0.01491 -0.01404 0.00526
W16 0.00907 0.00009 -0.00002
W17 0.00016 0.00240 -0.00038
W18 0.06885 -0.00030 -0.00078
W19 0.00316 -0.00252 0.00055
W20 -0.00050 -0.00007 -0.00043
W21 0.01447 0.01538 0.00442
W22 0.00919 -0.00024 -0.00071
W23 0.00117 -0.00279 -0.00053
W24 0.00237 0.00017 -0.00008

W6 moved by -0.01500 0.00000 0.00000; energy -428032.855974
Ga1 0.00071 -0.00029 -0.00003
Ga2 0.00056 -0.00054 0.00028
Ga3 -0.03697 -0.00077 0.05605
Ga4 -0.00059 0.00011 -0.00055
Ga5 0.00068 0.00009 0.00003
Ga6 -0.00035 0.00016 0.00067
Ga7 -0.00107 -0.00019 0.00021
Ga8 -0.00039 0.00015 -0.00086
Ga9 -0.00043 -0.00053 -0.00039
Ga10 0.00071 0.00053 -0.00027
Ga11 -0.03622 0.00003 -0.05424
Ga12 0.00004 -0.00024 0.00049
Ga13 -0.00055 0.00063 0.00017
Ga14 -0.00094 -0.00003 -0.00021
Ga15 -0.00059 -0.00219 -0.00006
Ga16 -0.00087 0.00282 0.00059
Lu1 -0.00070 -0.00016 -0.00123
Lu2 -0.00128 0.00016 0.00007
Lu3 -0.00022 0.00092 0.00018
Lu4 -0.00048 -0.00015 -0.00004
Lu5 -0.00051 0.00008 0.00081
Lu6 -0.00732 -0.00020 0.00011
Lu7 -0.00018 -0.00064 -0.00021
Lu8 -0.00809 0.00016 0.00037
W1 -0.02179 0.00046 -0.01553
W2 0.00537 -0.00040 -0.00010
W3 -0.01462 -0.01464 0.00538
W4 0.00773 0.00091 -0.00025
W5 -0.00078 0.00242 -0.00081
W6 0.28148 0.00022 -0.00118
W7 -0.00296 -0.00284 -0.00007
W8 0.00071 -0.00082 -0.00055
W9 -0.01412 0.01377 0.00385
W10 0.00736 -0.00047 -0.00041
W11 -0.00118 -0.00213 -0.00072
W12 -0.00224 0.00011 -0.00046
W13 -0.02072 0.00038 0.01600
W14 -0.00613 0.00017 0.00104
W15 -0.01316 0.01389 -0.00413
W16 -0.00934 0.00015 0.00006
W17 -0.00146 -0.00215 0.00106
W18 -0.06897 -0.00013 0.00020
W19 -0.00358 0.00185 0.00042
W20 0.00104 0.00007 -0.00054
W21 -0.01400 -0.01389 -0.00442
W22 -0.00919 -0.00012 -0.00055
W23 -0.00068 0.00262 0.00041
W24 -0.00374 0.00064 -0.00063

W6 moved by 0.00524 0.01406 0.00000; energy -428032.856275
Ga1 -0.00031 -0.00046 0.00067
Ga2 -0.00010 -0.00037 -0.00031
Ga3 0.01269 -0.00661 -0.01908
Ga4 0.00029 0.00017 0.00002
Ga5 -0.00051 0.00052 -0.00063
Ga6 0.00032 0.00022 -0.00014
Ga7 0.00049 0.00072 -0.00013
Ga8 -0.00003 0.00041 0.00053
Ga9 0.00034 -0.00037 0.00025
Ga10 -0.00034 -0.00081 0.00004
Ga11 0.01298 -0.00699 0.01925
Ga12 -0.00005 0.00023 -0.00012
Ga13 0.00029 0.00028 -0.00062
Ga14 0.00017 0.00053 0.00014
Ga15 0.00059 0.00417 0.00039
Ga16 -0.00032 0.00219 0.00046
Lu1 0.00096 0.00043 0.00016
Lu2 0.00042 0.00215 -0.00158
Lu3 -0.00030 -0.00047 0.00038
Lu4 0.00096 0.00279 0.00227
Lu5 -0.00052 0.00017 -0.00020
Lu6 0.00260 0.00131 -0.00388
Lu7 0.00042 -0.00001 -0.00039
Lu8 0.00212 0.00153 0.00412
W1 0.00713 0.00651 0.00536
W2 -0.00095 0.00295 0.00024
W3 0.01705 0.03229 -0.00400
W4 -0.00254 0.03370 0.03680
W5 -0.00145 -0.00278 -0.00132
W6 -0.09875 -0.23106 -0.00038
W7 0.00272 -0.00401 -0.00037
W8 -0.00021 0.00226 -0.00224
W9 -0.00844 0.02445 0.00073
W10 -0.00294 0.03248 -0.03746
W11 0.00244 -0.00044 0.00198
W12 0.00125 0.01642 0.00278
W13 0.00802 0.00644 -0.00555
W14 0.00183 -0.00219 0.00043
W15 -0.00780 0.02394 -0.00055
W16 0.00297 0.00201 0.00859
W17 0.00196 -0.00050 -0.00179
W18 0.02366 0.00743 -0.00037
W19 -0.00049 -0.00561 0.00025
W20 0.00025 0.00224 0.00163
W21 0.01924 0.03625 0.00482
W22 0.00342 0.00160 -0.00916
W23 -0.00197 -0.00224 0.00112
W24 0.00046 0.01611 -0.00313

W6 moved by -0.00524 -0.01406 0.00000; energy -428032.856183
Ga1 0.00020 -0.00049 -0.00049
Ga2 0.00020 0.00049 0.00039
Ga3 -0.01299 0.00597 0.01934
Ga4 -0.00043 -0.00029 -0.00009
Ga5 0.00019 -0.00002 0.00069
Ga6 -0.00030 -0.00012 0.00027
Ga7 -0.00051 -0.00082 -0.00003
Ga8 -0.00004 -0.00009 -0.00052
Ga9 0.00003 -0.00020 -0.00106
Ga10 0.00011 0.00093 -0.00007
Ga11 -0.01253 0.00626 -0.01900
Ga12 0.00032 -0.00037 0.00014
Ga13 -0.00012 0.00060 0.00073
Ga14 -0.00011 -0.00085 -0.00015
Ga15 -0.00048 -0.00324 -0.00043
Ga16 -0.00006 -0.00164 0.00044
Lu1 0.00008 -0.00061 -0.00049
Lu2 -0.00056 -0.00222 0.00207
Lu3 -0.00007 0.00070 -0.00017
Lu4 0.00015 -0.00293 -0.00235
Lu5 -0.00058 -0.00002 0.00032
Lu6 -0.00230 -0.00150 0.00387
Lu7 -0.00032 0.00007 -0.00003
Lu8 -0.00305 -0.00137 -0.00364
W1 -0.00770 -0.00607 -0.00487
W2 0.00179 -0.00349 -0.00010
W3 -0.01963 -0.03520 0.00530
W4 0.00322 -0.03319 -0.03851
W5 0.00277 0.00193 0.00202
W6 0.09834 0.23124 0.00128
W7 -0.00244 0.00356 0.00011
W8 -0.00025 -0.00305 0.00120
W9 0.00861 -0.02430 -0.00151
W10 0.00237 -0.03309 0.03612
W11 -0.00236 0.00096 -0.00189
W12 -0.00020 -0.01635 -0.00346
W13 -0.00712 -0.00562 0.00569
W14 -0.00276 0.00346 0.00079
W15 0.00900 -0.02461 0.00176
W16 -0.00339 -0.00140 -0.00861
W17 -0.00329 0.00068 0.00231
W18 -0.02378 -0.00786 -0.00007
W19 0.00005 0.00495 0.00088
W20 0.00032 -0.00228 -0.00263
W21 -0.01803 -0.03276 -0.00455
W22 -0.00328 -0.00231 0.00781
W23 0.00245 0.00211 -0.00124
W24 -0.00151 -0.01556 0.00240

W6 moved by 0.00172 0.00001 0.01490; energy -428032.855720
Ga1 0.00009 -0.00111 -0.00084
Ga2 -0.00017 0.00038 -0.00009
Ga3 -0.03883 -0.00061 0.05333
Ga4 0.00028 -0.00026 0.00088
Ga5 -0.00001 0.00095 -0.00079
Ga6 -0.00030 0.00038 0.00065
Ga7 0.00002 -0.00012 -0.00013
Ga8 0.00017 0.00020 0.00077
Ga9 0.00007 -0.00030 -0.00137
Ga10 -0.00018 0.00021 -0.00012
Ga11 0.04786 -0.00071 0.06669
Ga12 -0.00027 -0.00044 0.00055
Ga13 0.00005 0.00046 -0.00101
Ga14 0.00029 -0.00020 0.00023
Ga15 -0.00004 0.00083 -0.00088
Ga16 0.00020 0.00018 -0.00039
Lu1 0.00100 -0.00009 0.00144
Lu2 -0.00002 0.00360 0.00018
Lu3 -0.00012 0.00031 0.00058
Lu4 0.00044 -0.00345 0.00053
Lu5 -0.00091 0.00009 -0.00027
Lu6 0.00119 -0.00363 0.00392
Lu7 0.00012 0.00005 -0.00029
Lu8 0.00057 0.00355 0.00355
W1 0.02620 0.00005 0.04847
W2 0.00018 -0.00006 0.00715
W3 0.00768 0.00719 0.01253
W4 -0.00084 0.03622 0.02510
W5 0.00157 -0.00271 0.00136
W6 -0.03330 -0.00075 -0.31444
W7 0.00057 0.00032 -0.00166
W8 -0.00040 -0.00346 0.00044
W9 0.00830 -0.00734 0.01221
W10 -0.00091 -0.03578 0.02560
W11 0.00093 0.00217 0.00121
W12 0.00107 -0.00342 -0.00561
W13 -0.02158 0.00047 0.04522
W14 -0.00043 0.00064 0.00672
W15 -0.00445 0.00415 0.01361
W16 0.00073 0.00845 -0.00239
W17 -0.00086 -0.00125 0.00079
W18 0.00859 -0.00013 -0.00785
W19 0.00020 -0.00090 -0.00112
W20 -0.00005 0.00333 0.00062
W21 -0.00505 -0.00328 0.01277
W22 0.00094 -0.00859 -0.00302
W23 -0.00011 0.00102 0.00045
W24 -0.00046 0.00341 -0.00531

W6 moved by -0.00172 -0.00001 -0.01490; energy -428032.855763
Ga1 -0.00020 0.00017 0.00103
Ga2 0.00029 -0.00026 0.00017
Ga3 0.03652 -0.00026 -0.05129
Ga4 -0.00037 0.00016 -0.00095
Ga5 -0.00031 -0.00046 0.00085
Ga6 0.00032 -0.00028 -0.00049
Ga7 -0.00015 0.00002 0.00005
Ga8 -0.00023 0.00009 -0.00075
Ga9 0.00030 -0.00026 0.00055
Ga10 -0.00006 -0.00009 0.00010
Ga11 -0.04457 0.00020 -0.06351
Ga12 0.00049 0.00032 -0.00050
Ga13 0.00010 0.00041 0.00108
Ga14 -0.00010 -0.00011 -0.00013
Ga15 0.00017 0.00008 0.00071
Ga16 -0.00060 0.00038 0.00124
Lu1 0.00001 -0.00008 -0.00176
Lu2 -0.00008 -0.00384 0.00052
Lu3 -0.00026 -0.00009 -0.00038
Lu4 0.00064 0.00347 -0.00035
Lu5 -0.00017 0.00007 0.00042
Lu6 -0.00080 0.00345 -0.00403
Lu7 -0.00002 0.00001 -0.00016
Lu8 -0.00157 -0.00338 -0.00318
W1 -0.02812 0.00050 -0.05010
W2 0.00072 -0.00049 -0.00748
W3 -0.00840 -0.00745 -0.01138
W4 0.00134 -0.03645 -0.02595
W5 -0.00028 0.00200 -0.00069
W6 0.03213 0.00089 0.31232
W7 -0.00028 -0.00079 0.00128
W8 -0.00006 0.00266 -0.00147
W9 -0.00752 0.00637 -0.01301
W10 0.00060 0.03595 -0.02610
W11 -0.00090 -0.00183 -0.00101
W12 0.00027 0.00344 0.00504
W13 0.02344 0.00027 -0.04662
W14 -0.00053 0.00061 -0.00595
W15 0.00519 -0.00378 -0.01235
W16 -0.00105 -0.00833 0.00283
W17 -0.00043 0.00155 -0.00014
W18 -0.00867 -0.00030 0.00742
W19 -0.00062 0.00028 0.00202
W20 0.00060 -0.00338 -0.00161
W21 0.00451 0.00424 -0.01261
W22 -0.00097 0.00835 0.00215
W23 0.00061 -0.00121 -0.00060
W24 -0.00092 -0.00286 0.00473

W7 moved by 0.01500 0.00000 0.00000; energy -428032.856345
Ga1 0.00017 -0.00102 0.00111
Ga2 0.00012 -0.00030 -0.00021
Ga3 -0.00057 -0.00030 -0.00001
Ga4 -0.00017 -0.00006 -0.00008
Ga5 -0.00001 -0.00011 -0.00100
Ga6 -0.00016 0.00011 0.00014
Ga7 0.00022 -0.00015 -0.00006
Ga8 -0.00045 0.00020 -0.00007
Ga9 0.00053 0.00010 -0.00124
Ga10 -0.00003 0.00004 0.00002
Ga11 -0.00047 -0.00030 -0.00004
Ga12 -0.00020 0.00012 0.00009
Ga13 0.00030 0.00066 0.00064
Ga14 0.00013 0.00003 -0.00003
Ga15 0.00403 0.00029 0.00025
Ga16 -0.00317 0.00040 0.00023
Lu1 -0.00012 0.00010 -0.00017
Lu2 -0.00060 -0.00074 -0.00071
Lu3 -0.00326 -0.00001 -0.00049
Lu4 0.00001 -0.00091 0.00111
Lu5 -0.00116 -0.00006 0.00005
Lu6 -0.00067 0.00086 0.00106
Lu7 -0.00080 -0.00012 -0.00006
Lu8 -0.00121 0.00107 -0.00078
W1 -0.00061 0.00006 0.00044
W2 0.00135 0.00123 -0.00002
W3 0.00619 -0.00013 0.00055
W4 0.02073 -0.02491 0.00281
W5 0.01024 -0.00023 0.00027
W6 0.00289 0.00166 0.00015
W7 -0.23170 -0.00021 0.00062
W8 0.01792 -0.00031 -0.01732
W9 -0.00515 -0.00080 -0.00044
W10 0.02121 -0.02696 -0.00341
W11 -0.00743 0.00080 0.00022
W12 0.02287 -0.00014 0.02542
W13 -0.00048 0.00012 0.00032
W14 0.00060 -0.00042 0.00060
W15 -0.00541 -0.00036 0.00042
W16 0.02135 0.02749 -0.00296
W17 -0.00869 -0.00053 0.00057
W18 0.00300 -0.00162 -0.00023
W19 0.06445 -0.00081 0.00052
W20 0.01760 0.00021 0.01531
W21 0.00597 0.00040 0.00046
W22 0.02030 0.02553 0.00254
W23 0.00942 -0.00025 -0.00030
W24 0.02094 0.00029 -0.02629

W7 moved by -0.01500 0.00000 0.00000; energy -428032.856394
Ga1 -0.00034 0.00011 -0.00097
Ga2 0.00000 0.00042 0.00031
Ga3 0.00041 -0.00057 -0.00005
Ga4 0.00006 -0.00006 0.00001
Ga5 -0.00026 0.00058 0.00103
Ga6 0.00019 -0.00001 0.00000
Ga7 -0.00024 0.00005 -0.00009
Ga8 0.00038 0.00012 0.00007
Ga9 -0.00010 -0.00062 0.00035
Ga10 -0.00021 0.00009 -0.00004
Ga11 0.00079 -0.00019 -0.00002
Ga12 0.00043 -0.00025 -0.00007
Ga13 -0.00018 0.00018 -0.00062
Ga14 -0.00007 -0.00034 0.00002
Ga15 -0.00389 0.00065 -0.00038
Ga16 0.00278 0.00016 0.00064
Lu1 0.00114 -0.00029 -0.00011
Lu2 0.00047 0.00071 0.00119
Lu3 0.00289 0.00022 0.00059
Lu4 0.00110 0.00070 -0.00122
Lu5 0.00007 0.00023 0.00009
Lu6 0.00107 -0.00102 -0.00123
Lu7 0.00090 0.00017 -0.00026
Lu8 0.00016 -0.00093 0.00112
W1 0.00061 0.00057 0.00058
W2 -0.00051 -0.00178 0.00006
W3 -0.00675 0.00035 0.00069
W4 -0.02153 0.02643 -0.00380
W5 -0.00887 -0.00029 0.00033
W6 -0.00331 -0.00153 0.00001
W7 0.23202 -0.00024 -0.00205
W8 -0.01728 -0.00048 0.01553
W9 0.00610 -0.00021 -0.00075
W10 -0.02032 0.02538 0.00279
W11 0.00756 0.00016 0.00038
W12 -0.02004 -0.00007 -0.02509
W13 0.00083 0.00054 0.00031
W14 -0.00153 0.00168 0.00033
W15 0.00586 0.00091 0.00041
W16 -0.02039 -0.02622 0.00325
W17 0.00731 0.00023 0.00042
W18 -0.00312 0.00118 0.00001
W19 -0.06487 0.00012 0.00048
W20 -0.01815 -0.00024 -0.01707
W21 -0.00681 -0.00004 -0.00027
W22 -0.02156 -0.02690 -0.00355
W23 -0.00898 -0.00018 0.00004
W24 -0.02381 0.00051 0.02659

W7 moved by 0.00524 0.01406 0.00000; energy -428032.855667
Ga1 0.00079 -0.00054 0.00037
Ga2 0.00037 -0.00038 0.00002
Ga3 -0.00023 -0.00137 -0.00039
Ga4 -0.00028 -0.00046 -0.00030
Ga5 0.00048 0.00010 0.00000
Ga6 0.00039 -0.00014 0.00020
Ga7 0.00013 0.00010 0.00002
Ga8 -0.00061 0.00011 0.00010
Ga9 -0.00046 -0.00018 -0.00085
Ga10 -0.00039 0.00043 0.00004
Ga11 -0.00006 -0.00127 0.00030
Ga12 0.00014 -0.00027 -0.00026
Ga13 -0.00040 0.00059 0.00058
Ga14 0.00034 0.00014 -0.00009
Ga15 0.00113 -0.00045 -0.00018
Ga16 -0.00105 0.00149 0.00034
Lu1 0.00024 0.00013 0.00037
Lu2 0.00017 -0.00002 0.00037
Lu3 -0.00135 0.00351 -0.00020
Lu4 0.00061 -0.00015 -0.00022
Lu5 -0.00074 -0.00051 0.00009
Lu6 -0.00049 0.00030 0.00063
Lu7 -0.00029 0.00046 -0.00036
Lu8 -0.00107 0.00049 -0.00114
W1 -0.00041 0.00964 0.00090
W2 -0.00036 -0.00176 -0.00007
W3 0.00214 0.00063 0.00539
W4 -0.01715 0.03423 0.00122
W5 0.00408 0.00141 -0.00778
W6 0.00332 -0.00408 0.00030
W7 -0.08085 -0.31344 0.00161
W8 0.00650 0.00448 -0.00630
W9 -0.00167 0.02112 -0.02191
W10 -0.01652 0.03207 -0.00197
W11 -0.00280 0.03318 0.03376
W12 0.00877 0.00602 0.00877
W13 -0.00052 0.00986 -0.00026
W14 0.00114 -0.00179 0.00047
W15 -0.00221 0.02167 0.02221
W16 0.03325 0.05316 -0.00038
W17 -0.00388 0.03407 -0.03477
W18 -0.00143 -0.00505 -0.00031
W19 0.02209 -0.00229 0.00094
W20 0.00613 0.00507 0.00488
W21 0.00194 0.00130 -0.00448
W22 0.03085 0.04996 -0.00011
W23 0.00329 0.00180 0.00765
W24 0.00690 0.00664 -0.00921

W7 moved by -0.00524 -0.01406 0.00000; energy -428032.855715
Ga1 -0.00096 -0.00036 -0.00025
Ga2 -0.00026 0.00051 0.00006
Ga3 0.00009 0.00049 0.00034
Ga4 0.00017 0.00035 0.00022
Ga5 -0.00077 0.00037 0.00001
Ga6 -0.00036 0.00024 -0.00008
Ga7 -0.00015 -0.00021 -0.00016
Ga8 0.00056 0.00020 -0.00009
Ga9 0.00087 -0.00035 -0.00001
Ga10 0.00015 -0.00031 -0.00006
Ga11 0.00035 0.00079 -0.00035
Ga12 0.00008 0.00015 0.00026
Ga13 0.00055 0.00025 -0.00054
Ga14 -0.00028 -0.00045 0.00008
Ga15 -0.00100 0.00139 -0.00019
Ga16 0.00066 -0.00094 0.00045
Lu1 0.00080 -0.00031 -0.00062
Lu2 -0.00028 -0.00003 0.00009
Lu3 0.00098 -0.00331 0.00033
Lu4 0.00048 -0.00003 0.00012
Lu5 -0.00036 0.00068 0.00007
Lu6 0.00087 -0.00051 -0.00083
Lu7 0.00038 -0.00040 0.00010
Lu8 0.00006 -0.00032 0.00145
W1 0.00072 -0.00947 0.00015
W2 0.00120 0.00124 0.00011
W3 -0.00261 -0.00077 -0.00409
W4 0.01665 -0.03193 -0.00214
W5 -0.00249 -0.00258 0.00824
W6 -0.00375 0.00421 -0.00022
W7 0.08112 0.31300 -0.00110
W8 -0.00625 -0.00514 0.00436
W9 0.00272 -0.02256 0.02154
W10 0.01710 -0.03445 0.00141
W11 0.00319 -0.03293 -0.03437
W12 -0.00690 -0.00628 -0.00868
W13 0.00056 -0.00875 0.00093
W14 -0.00207 0.00307 0.00058
W15 0.00254 -0.02068 -0.02056
W16 -0.03169 -0.04978 0.00077
W17 0.00225 -0.03366 0.03451
W18 0.00130 0.00463 -0.00014
W19 -0.02253 0.00161 0.00001
W20 -0.00627 -0.00523 -0.00676
W21 -0.00285 -0.00058 0.00473
W22 -0.03269 -0.05344 -0.00083
W23 -0.00308 -0.00161 -0.00806
W24 -0.00879 -0.00581 0.00924

W7 moved by 0.00172 0.00001 0.01490; energy -428032.855891
Ga1 -0.00038 -0.00111 0.00132
Ga2 0.00041 -0.00002 0.00208
Ga3 -0.00016 -0.00045 -0.00023
Ga4 0.00006 -0.00004 -0.00029
Ga5 0.00031 0.00107 0.00178
Ga6 -0.00001 -0.00001 -0.00033
Ga7 -0.00023 0.00022 0.00023
Ga8 -0.00001 0.00033 -0.00111
Ga9 0.00057 -0.00094 0.00069
Ga10 -0.00058 0.00010 0.00007
Ga11 0.00011 -0.00031 -0.00035
Ga12 -0.00020 -0.00035 -0.00058
Ga13 -0.00041 0.00124 0.00166
Ga14 0.00026 -0.00023 0.00040
Ga15 0.00101 0.00052 0.00131
Ga16 -0.00104 0.00034 0.00655
Lu1 0.00046 -0.00164 0.00018
Lu2 -0.00059 0.00043 -0.00007
Lu3 -0.00055 -0.00001 0.00312
Lu4 0.00109 -0.00097 -0.00003
Lu5 -0.00062 0.00149 0.00086
Lu6 0.00052 0.00123 0.00032
Lu7 -0.00014 -0.00014 -0.00065
Lu8 -0.00092 -0.00060 0.00045
W1 -0.00006 -0.00007 0.00162
W2 0.00052 -0.00051 0.00059
W3 0.00046 0.00953 0.00344
W4 0.00562 -0.00180 0.00478
W5 0.00172 -0.00888 -0.00165
W6 0.00005 0.00004 -0.00127
W7 -0.02525 0.00062 -0.29972
W8 -0.01306 -0.00008 0.02926
W9 0.00003 -0.02762 0.02596
W10 -0.00065 -0.00468 0.00464
W11 -0.00115 0.03973 0.02485
W12 0.02006 -0.00048 0.05136
W13 0.00009 0.00099 0.00112
W14 -0.00031 0.00023 0.00095
W15 -0.00030 0.02683 0.02687
W16 -0.00052 0.00422 0.00472
W17 -0.00144 -0.03952 0.02549
W18 0.00014 -0.00038 -0.00130
W19 0.00734 -0.00087 -0.00389
W20 0.01694 -0.00005 0.03285
W21 0.00042 -0.00896 0.00302
W22 0.00515 0.00204 0.00500
W23 0.00118 0.00889 -0.00255
W24 -0.01597 0.00063 0.04649

W7 moved by -0.00172 -0.00001 -0.01490; energy -428032.855832
Ga1 0.00023 0.00019 -0.00113
Ga2 -0.00028 0.00014 -0.00200
Ga3 0.00000 -0.00042 0.00013
Ga4 -0.00016 -0.00009 0.00022
Ga5 -0.00062 -0.00059 -0.00172
Ga6 0.00003 0.00012 0.00048
Ga7 0.00023 -0.00032 -0.00039
Ga8 -0.00004 -0.00001 0.00114
Ga9 -0.00016 0.00039 -0.00153
Ga10 0.00034 0.00002 -0.00011
Ga11 0.00021 -0.00017 0.00025
Ga12 0.00042 0.00021 0.00062
Ga13 0.00055 -0.00039 -0.00161
Ga14 -0.00022 -0.00009 -0.00042
Ga15 -0.00083 0.00041 -0.00147
Ga16 0.00061 0.00021 -0.00557
Lu1 0.00056 0.00146 -0.00049
Lu2 0.00047 -0.00052 0.00048
Lu3 0.00019 0.00022 -0.00301
Lu4 0.00000 0.00081 -0.00011
Lu5 -0.00047 -0.00130 -0.00075
Lu6 -0.00013 -0.00145 -0.00054
Lu7 0.00021 0.00020 0.00017
Lu8 -0.00013 0.00081 -0.00019
W1 0.00005 0.00033 -0.00062
W2 0.00033 -0.00004 -0.00068
W3 -0.00095 -0.00919 -0.00248
W4 -0.00577 0.00318 -0.00580
W5 -0.00042 0.00841 0.00267
W6 -0.00049 0.00012 0.00163
W7 0.02533 -0.00106 0.29687
W8 0.01370 -0.00075 -0.03225
W9 0.00086 0.02555 -0.02633
W10 0.00086 0.00324 -0.00517
W11 0.00133 -0.04026 -0.02471
W12 -0.01696 0.00027 -0.04918
W13 0.00028 0.00005 -0.00051
W14 -0.00061 0.00105 -0.00014
W15 0.00071 -0.02523 -0.02525
W16 0.00083 -0.00307 -0.00435
W17 0.00011 0.04070 -0.02491
W18 -0.00028 -0.00008 0.00126
W19 -0.00779 0.00019 0.00498
W20 -0.01761 0.00003 -0.03610
W21 -0.00120 0.00920 -0.00311
W22 -0.00573 -0.00329 -0.00605
W23 -0.00085 -0.00937 0.00271
W24 0.01327 0.00018 -0.04493

W8 moved by 0.01500 0.00000 0.00000; energy -428032.856486
Ga1 0.00488 -0.00059 -0.00022
Ga2 0.00008 0.00027 0.00028
Ga3 0.00000 -0.00027 -0.00005
Ga4 0.00063 -0.00010 0.00005
Ga5 -0.00288 -0.00016 0.00004
Ga6 0.00011 -0.00010 -0.00010
Ga7 -0.00019 0.00001 -0.00011
Ga8 0.00073 0.00005 0.00005
Ga9 -0.00258 -0.00045 -0.00034
Ga10 -0.00118 -0.00004 -0.00034
Ga11 0.00052 -0.00017 -0.00006
Ga12 0.00055 -0.00019 -0.00006
Ga13 0.00503 0.00048 0.00032
Ga14 -0.00030 -0.00024 0.00006
Ga15 0.00002 0.00051 0.00001
Ga16 -0.00017 0.00026 0.00026
Lu1 0.00190 0.00173 -0.00023
Lu2 -0.00009 0.00014 0.00018
Lu3 0.01051 0.00093 0.01462
Lu4 0.00024 0.00004 -0.00009
Lu5 0.00132 -0.00164 -0.00004
Lu6 0.00005 -0.00032 -0.00045
Lu7 0.00939 0.00049 -0.01351
Lu8 -0.00012 -0.00003 0.00051
W1 0.00118 0.00131 0.00067
W2 0.01217 -0.00052 0.00053
W3 0.00026 -0.00167 0.00097
W4 0.00658 0.00058 -0.00077
W5 0.01556 0.01474 -0.00638
W6 -0.00114 0.00047 0.00001
W7 0.01731 0.00002 -0.01532
W8 -0.21725 -0.00123 -0.00256
W9 0.00093 -0.00237 -0.00091
W10 -0.00583 -0.00007 -0.00061
W11 0.01326 0.01390 0.00699
W12 -0.00432 0.00030 -0.00011
W13 0.00104 -0.00091 0.00021
W14 0.01160 0.00019 0.00014
W15 0.00073 0.00136 -0.00003
W16 -0.00578 -0.00037 0.00009
W17 0.01194 -0.01329 0.00694
W18 -0.00056 0.00024 0.00011
W19 0.01777 -0.00041 0.01658
W20 0.06993 -0.00002 -0.00056
W21 0.00005 0.00138 0.00040
W22 0.00636 -0.00019 -0.00041
W23 0.01493 -0.01480 -0.00639
W24 0.00485 0.00076 -0.00037

W8 moved by -0.01500 0.00000 0.00000; energy -428032.856469
Ga1 -0.00501 -0.00034 0.00031
Ga2 0.00004 -0.00014 -0.00021
Ga3 -0.00016 -0.00060 -0.00002
Ga4 -0.00074 -0.00003 -0.00013
Ga5 0.00255 0.00059 0.00003
Ga6 -0.00009 0.00020 0.00024
Ga7 0.00017 -0.00011 -0.00001
Ga8 -0.00079 0.00028 -0.00003
Ga9 0.00297 -0.00005 -0.00050
Ga10 0.00094 0.00017 0.00037
Ga11 -0.00020 -0.00032 0.00000
Ga12 -0.00030 0.00005 0.00010
Ga13 -0.00486 0.00037 -0.00035
Ga14 0.00036 -0.00007 -0.00004
Ga15 0.00010 0.00043 -0.00020
Ga16 -0.00022 0.00029 0.00057
Lu1 -0.00088 -0.00191 -0.00014
Lu2 -0.00002 -0.00022 0.00026
Lu3 -0.01127 -0.00074 -0.01503
Lu4 0.00084 -0.00019 -0.00006
Lu5 -0.00241 0.00181 0.00008
Lu6 0.00033 0.00010 0.00024
Lu7 -0.00892 -0.00039 0.01250
Lu8 -0.00090 0.00021 -0.00022
W1 -0.00118 -0.00076 0.00047
W2 -0.01133 0.00002 -0.00050
W3 -0.00079 0.00172 0.00011
W4 -0.00616 0.00019 -0.00024
W5 -0.01281 -0.01448 0.00734
W6 0.00072 -0.00026 0.00014
W7 -0.01788 -0.00047 0.01567
W8 0.21682 0.00044 0.00092
W9 -0.00001 0.00109 0.00005
W10 0.00549 -0.00034 -0.00043
W11 -0.01452 -0.01454 -0.00651
W12 0.00569 -0.00053 -0.00052
W13 -0.00069 0.00163 0.00054
W14 -0.01255 0.00104 0.00078
W15 -0.00029 -0.00054 0.00117
W16 0.00548 0.00050 -0.00020
W17 -0.01468 0.01457 -0.00601
W18 0.00042 -0.00074 -0.00033
W19 -0.01733 -0.00026 -0.01489
W20 -0.06938 -0.00002 -0.00060
W21 -0.00087 -0.00086 -0.00037
W22 -0.00636 -0.00045 -0.00061
W23 -0.01313 0.01359 0.00653
W24 -0.00622 0.00007 -0.00026

W8 moved by 0.00524 0.01406 0.00000; energy -428032.856100
Ga1 0.00135 0.00049 -0.00208
Ga2 -0.00010 -0.00010 0.00008
Ga3 0.00001 -0.00035 0.00023
Ga4 0.00007 0.00017 0.00027
Ga5 -0.00060 0.01563 0.01475
Ga6 -0.00012 0.00025 -0.00024
Ga7 -0.00040 -0.00005 -0.00039
Ga8 0.00103 0.00077 0.00024
Ga9 -0.00035 0.01688 -0.01671
Ga10 -0.00029 0.00001 0.00003
Ga11 0.00063 -0.00017 -0.00023
Ga12 0.00086 0.00052 -0.00010
Ga13 0.00110 0.00152 0.00224
Ga14 -0.00042 -0.00037 0.00031
Ga15 0.00007 0.00034 -0.00007
Ga16 -0.00020 0.00037 0.00032
Lu1 -0.00033 -0.00126 -0.00034
Lu2 -0.00019 0.00006 0.00024
Lu3 0.00376 0.00365 0.00467
Lu4 0.00049 0.00056 -0.00027
Lu5 0.00160 -0.00156 0.00005
Lu6 0.00016 0.00057 -0.00016
Lu7 0.00345 0.00303 -0.00459
Lu8 -0.00075 -0.00009 0.00039
W1 -0.00038 -0.00142 0.00049
W2 0.00462 0.02415 0.00090
W3 -0.00153 -0.00195 -0.00039
W4 0.00230 0.00115 0.00814
W5 0.02009 0.03555 -0.00871
W6 -0.00014 0.00272 -0.00288
W7 0.00609 0.00455 -0.00486
W8 -0.07685 -0.25613 -0.00005
W9 -0.00105 -0.00260 0.00042
W10 -0.00256 0.02146 -0.02539
W11 0.01721 0.03263 0.00880
W12 -0.00107 0.00310 -0.00031
W13 0.00167 -0.00224 0.00009
W14 0.00322 0.02565 0.00036
W15 0.00131 -0.00061 -0.00086
W16 -0.00278 0.02149 0.02509
W17 -0.00893 0.02440 -0.00302
W18 -0.00013 0.00245 0.00310
W19 0.00620 0.00455 0.00629
W20 0.02426 -0.00043 -0.00077
W21 0.00084 -0.00091 0.00147
W22 0.00227 0.00082 -0.00892
W23 -0.00759 0.02338 0.00285
W24 0.00207 -0.00264 -0.00048

W8 moved by -0.00524 -0.01406 0.00000; energy -428032.856117
Ga1 -0.00137 -0.00147 0.00213
Ga2 0.00022 0.00022 0.00001
Ga3 -0.00016 -0.00051 -0.00027
Ga4 -0.00019 -0.00027 -0.00033
Ga5 0.00036 -0.01607 -0.01559
Ga6 0.00015 -0.00017 0.00040
Ga7 0.00038 -0.00005 0.00024
Ga8 -0.00112 -0.00046 -0.00025
Ga9 0.00066 -0.01646 0.01493
Ga10 0.00005 0.00013 0.00000
Ga11 -0.00032 -0.00033 0.00018
Ga12 -0.00059 -0.00066 0.00013
Ga13 -0.00105 -0.00061 -0.00231
Ga14 0.00048 0.00006 -0.00032
Ga15 0.00003 0.00060 -0.00010
Ga16 -0.00016 0.00019 0.00055
Lu1 0.00135 0.00108 -0.00001
Lu2 0.00010 -0.00015 0.00019
Lu3 -0.00429 -0.00343 -0.00479
Lu4 0.00059 -0.00073 0.00017
Lu5 -0.00268 0.00173 0.00011
Lu6 0.00021 -0.00077 -0.00002
Lu7 -0.00318 -0.00296 0.00381
Lu8 -0.00027 0.00028 -0.00010
W1 0.00037 0.00198 0.00034
W2 -0.00345 -0.02486 -0.00072
W3 0.00093 0.00211 0.00139
W4 -0.00176 -0.00062 -0.00885
W5 -0.01698 -0.03349 0.00944
W6 -0.00024 -0.00256 0.00304
W7 -0.00635 -0.00519 0.00535
W8 0.07641 0.25530 -0.00119
W9 0.00204 0.00122 -0.00136
W10 0.00236 -0.02225 0.02533
W11 -0.01883 -0.03507 -0.00853
W12 0.00242 -0.00334 -0.00038
W13 -0.00131 0.00299 0.00050
W14 -0.00450 -0.02422 0.00071
W15 -0.00082 0.00153 0.00203
W16 0.00235 -0.02100 -0.02424
W17 0.00682 -0.02272 0.00356
W18 -0.00004 -0.00290 -0.00333
W19 -0.00609 -0.00500 -0.00449
W20 -0.02373 0.00037 -0.00024
W21 -0.00172 0.00131 -0.00142
W22 -0.00239 -0.00123 0.00818
W23 0.00877 -0.02500 -0.00312
W24 -0.00344 0.00345 -0.00076

W8 moved by 0.00172 0.00001 0.01490; energy -428032.856260
Ga1 0.00072 -0.00342 0.00105
Ga2 0.00042 0.00022 -0.00060
Ga3 -0.00021 -0.00049 -0.00017
Ga4 -0.00041 -0.00205 0.00104
Ga5 0.00016 0.01407 0.01395
Ga6 0.00012 0.00182 0.00091
Ga7 0.00069 -0.00004 -0.00035
Ga8 0.00121 0.00227 0.00136
Ga9 -0.00052 -0.01508 0.01372
Ga10 -0.00017 -0.00012 -0.00093
Ga11 0.00027 0.00006 -0.00004
Ga12 0.00000 -0.00227 0.00138
Ga13 -0.00007 0.00331 0.00142
Ga14 -0.00086 -0.00005 -0.00034
Ga15 0.00093 0.00055 -0.00032
Ga16 -0.00100 0.00046 -0.00014
Lu1 0.00047 -0.00036 0.00054
Lu2 -0.00021 -0.00010 0.00001
Lu3 0.00567 0.00143 0.01350
Lu4 0.00051 0.00040 -0.00005
Lu5 -0.00020 -0.00010 0.00115
Lu6 0.00030 -0.00106 -0.00049
Lu7 -0.00161 -0.00026 0.00644
Lu8 -0.00093 0.00079 -0.00088
W1 0.00005 0.00032 0.00125
W2 0.00189 -0.00092 -0.00253
W3 0.00009 -0.00168 -0.00029
W4 0.00125 0.00568 0.00249
W5 0.00663 0.00457 0.01247
W6 -0.00028 -0.00172 0.00101
W7 -0.01458 0.00024 0.03160
W8 -0.02689 0.00067 -0.24217
W9 0.00045 0.00004 -0.00185
W10 -0.00113 -0.02408 0.02625
W11 -0.00293 -0.00189 0.01370
W12 0.00025 -0.00019 0.00770
W13 0.00024 0.00058 0.00090
W14 0.00103 0.00100 -0.00237
W15 -0.00030 -0.00083 -0.00049
W16 -0.00081 0.02327 0.02651
W17 -0.00458 0.00190 0.01359
W18 -0.00002 0.00192 0.00016
W19 0.01868 -0.00081 0.03658
W20 0.00830 0.00005 0.00336
W21 -0.00019 0.00171 -0.00051
W22 0.00104 -0.00544 0.00246
W23 0.00656 -0.00486 0.01149
W24 -0.00008 0.00049 0.00651

W8 moved by -0.00172 -0.00001 -0.01490; energy -428032.856312
Ga1 -0.00087 0.00247 -0.00086
Ga2 -0.00033 -0.00009 0.00067
Ga3 0.00004 -0.00036 0.00009
Ga4 0.00031 0.00196 -0.00111
Ga5 -0.00049 -0.01436 -0.01447
Ga6 -0.00010 -0.00176 -0.00077
Ga7 -0.00073 -0.00006 0.00017
Ga8 -0.00126 -0.00206 -0.00141
Ga9 0.00091 0.01531 -0.01515
Ga10 -0.00004 0.00024 0.00092
Ga11 0.00005 -0.00057 -0.00003
Ga12 0.00023 0.00225 -0.00143
Ga13 0.00022 -0.00244 -0.00135
Ga14 0.00093 -0.00026 0.00030
Ga15 -0.00080 0.00039 0.00012
Ga16 0.00060 0.00009 0.00096
Lu1 0.00054 0.00019 -0.00089
Lu2 0.00009 0.00004 0.00046
Lu3 -0.00658 -0.00124 -0.01438
Lu4 0.00058 -0.00056 -0.00005
Lu5 -0.00089 0.00029 -0.00111
Lu6 0.00007 0.00086 0.00030
Lu7 0.00204 0.00036 -0.00767
Lu8 -0.00008 -0.00062 0.00119
W1 -0.00006 0.00021 -0.00013
W2 -0.00107 0.00006 0.00264
W3 -0.00066 0.00167 0.00125
W4 -0.00077 -0.00479 -0.00360
W5 -0.00507 -0.00492 -0.01198
W6 -0.00014 0.00187 -0.00088
W7 0.01402 -0.00066 -0.03012
W8 0.02640 -0.00146 0.24000
W9 0.00051 -0.00128 0.00085
W10 0.00073 0.02248 -0.02632
W11 0.00291 0.00189 -0.01370
W12 0.00108 -0.00004 -0.00788
W13 0.00011 0.00019 -0.00016
W14 -0.00199 0.00056 0.00335
W15 0.00077 0.00158 0.00149
W16 0.00049 -0.02198 -0.02564
W17 0.00307 -0.00125 -0.01324
W18 -0.00011 -0.00235 -0.00040
W19 -0.01807 0.00013 -0.03343
W20 -0.00774 -0.00009 -0.00431
W21 -0.00068 -0.00113 0.00042
W22 -0.00099 0.00465 -0.00360
W23 -0.00598 0.00431 -0.01190
W24 -0.00121 0.00033 -0.00723

W9 moved by 0.01500 0.00000 0.00000; energy -428032.856465
Ga1 0.00014 -0.00047 0.00003
Ga2 0.00047 -0.00007 0.00020
Ga3 -0.00259 -0.00107 -0.00019
Ga4 -0.00004 0.00007 0.00005
Ga5 -0.00029 0.00026 -0.00022
Ga6 -0.00013 0.00003 -0.00007
Ga7 0.00080 -0.00025 0.00004
Ga8 -0.00074 0.00009 0.00038
Ga9 0.00041 -0.00013 -0.00040
Ga10 0.00047 0.00017 0.00009
Ga11 0.00482 -0.00007 -0.00016
Ga12 -0.00030 0.00002 0.00010
Ga13 0.00012 0.00044 0.00032
Ga14 0.00011 -0.00006 0.00028
Ga15 0.00488 0.00029 -0.00021
Ga16 -0.00291 0.00053 0.00024
Lu1 0.00034 -0.00019 -0.00050
Lu2 0.00180 -0.00168 0.00021
Lu3 -0.00043 0.00015 -0.00016
Lu4 0.01120 -0.00004 0.01475
Lu5 -0.00046 0.00012 -0.00018
Lu6 0.00173 0.00172 0.00011
Lu7 0.00014 -0.00011 -0.00050
Lu8 0.01011 0.00039 -0.01424
W1 -0.00589 0.00041 0.00080
W2 0.00079 0.00087 -0.00009
W3 0.01154 -0.00001 0.00035
W4 0.00094 -0.00108 -0.00050
W5 -0.00004 -0.00002 0.00033
W6 0.01441 -0.01476 0.00631
W7 -0.00549 -0.00063 0.00030
W8 0.00026 -0.00221 -0.00065
W9 -0.21828 -0.00061 0.00020
W10 0.01760 -0.00033 -0.01516
W11 -0.00492 0.00069 -0.00005
W12 0.01499 0.01497 0.00608
W13 0.00666 0.00064 0.00001
W14 0.00007 -0.00089 0.00093
W15 0.01229 -0.00001 0.00066
W16 0.00093 0.00154 0.00011
W17 -0.00140 0.00040 0.00025
W18 0.01362 0.01359 -0.00708
W19 0.00632 -0.00035 0.00033
W20 0.00063 0.00104 -0.00001
W21 0.06961 0.00009 -0.00028
W22 0.01703 -0.00013 0.01493
W23 0.00587 0.00027 -0.00072
W24 0.01279 -0.01359 -0.00702

W9 moved by -0.01500 0.00000 0.00000; energy -428032.856464
Ga1 -0.00026 -0.00048 0.00015
Ga2 -0.00034 0.00019 -0.00012
Ga3 0.00244 0.00014 0.00012
Ga4 -0.00010 -0.00019 -0.00015
Ga5 -0.00003 0.00023 0.00030
Ga6 0.00015 0.00008 0.00023
Ga7 -0.00082 0.00016 -0.00020
Ga8 0.00066 0.00022 -0.00043
Ga9 -0.00002 -0.00042 -0.00044
Ga10 -0.00072 -0.00006 -0.00013
Ga11 -0.00451 -0.00043 0.00020
Ga12 0.00055 -0.00016 -0.00010
Ga13 0.00003 0.00042 -0.00024
Ga14 -0.00004 -0.00025 -0.00028
Ga15 -0.00477 0.00066 0.00012
Ga16 0.00253 0.00008 0.00060
Lu1 0.00069 0.00002 0.00022
Lu2 -0.00191 0.00162 0.00031
Lu3 0.00005 0.00006 0.00038
Lu4 -0.00970 -0.00010 -0.01427
Lu5 -0.00062 0.00005 0.00030
Lu6 -0.00136 -0.00194 -0.00024
Lu7 -0.00005 0.00018 0.00004
Lu8 -0.01153 -0.00022 0.01517
W1 0.00590 0.00046 0.00062
W2 0.00006 -0.00143 0.00006
W3 -0.01210 0.00009 0.00067
W4 -0.00050 0.00175 -0.00061
W5 0.00141 -0.00073 0.00036
W6 -0.01346 0.01383 -0.00640
W7 0.00576 -0.00014 -0.00019
W8 -0.00068 0.00143 -0.00049
W9 0.21922 -0.00064 -0.00067
W10 -0.01709 -0.00040 0.01384
W11 0.00506 -0.00025 0.00029
W12 -0.01226 -0.01412 -0.00698
W13 -0.00631 0.00000 0.00062
W14 -0.00103 0.00214 -0.00004
W15 -0.01186 0.00076 0.00041
W16 -0.00120 -0.00109 0.00006
W17 0.00003 -0.00023 0.00039
W18 -0.01512 -0.01507 0.00659
W19 -0.00676 -0.00022 0.00067
W20 -0.00009 -0.00106 -0.00106
W21 -0.07044 0.00045 0.00039
W22 -0.01790 -0.00042 -0.01662
W23 -0.00545 -0.00041 0.00049
W24 -0.01554 0.01544 0.00606

W9 moved by 0.00524 0.01406 0.00000; energy -428032.856074
Ga1 0.00042 -0.00047 -0.00001
Ga2 0.00051 0.00028 0.00008
Ga3 -0.00038 0.01409 -0.01434
Ga4 0.00006 -0.00021 0.00017
Ga5 -0.00024 0.00033 -0.00007
Ga6 0.00000 -0.00022 -0.00002
Ga7 0.00097 0.00063 -0.00038
Ga8 -0.00036 0.00017 0.00012
Ga9 0.00019 -0.00013 -0.00027
Ga10 -0.00077 0.00081 0.00025
Ga11 0.00124 0.00087 -0.00217
Ga12 -0.00031 -0.00032 -0.00021
Ga13 0.00005 0.00032 0.00022
Ga14 -0.00012 0.00010 0.00025
Ga15 0.00197 0.00134 0.00185
Ga16 -0.00153 0.01698 0.01610
Lu1 0.00034 0.00042 -0.00012
Lu2 0.00185 -0.00202 0.00037
Lu3 -0.00026 0.00056 -0.00011
Lu4 0.00436 0.00262 0.00508
Lu5 -0.00064 -0.00001 0.00004
Lu6 -0.00032 -0.00070 -0.00033
Lu7 0.00019 -0.00010 -0.00022
Lu8 0.00344 0.00401 -0.00477
W1 -0.00249 0.02209 0.02558
W2 0.00158 -0.00118 -0.00112
W3 0.00392 0.02476 0.00022
W4 0.00200 -0.00228 -0.00027
W5 0.00058 0.00199 0.00367
W6 -0.00802 0.02359 -0.00262
W7 -0.00217 0.02166 -0.02539
W8 -0.00170 -0.00228 0.00025
W9 -0.07596 -0.25701 -0.00103
W10 0.00627 0.00513 -0.00585
W11 -0.00159 0.00353 0.00016
W12 0.01968 0.03510 0.00754
W13 0.00234 0.00147 0.00871
W14 -0.00168 -0.00109 -0.00041
W15 0.00386 0.02542 0.00075
W16 -0.00075 -0.00138 -0.00003
W17 -0.00080 0.00253 -0.00286
W18 0.01764 0.03216 -0.00906
W19 0.00177 0.00047 -0.00838
W20 0.00153 -0.00080 0.00084
W21 0.02383 0.00019 -0.00024
W22 0.00590 0.00436 0.00436
W23 0.00263 -0.00294 -0.00004
W24 -0.00903 0.02515 0.00374

W9 moved by -0.00524 -0.01406 0.00000; energy -428032.856133
Ga1 -0.00053 -0.00048 0.00018
Ga2 -0.00040 -0.00014 -0.00001
Ga3 0.00030 -0.01589 0.01515
Ga4 -0.00018 0.00009 -0.00025
Ga5 -0.00009 0.00016 0.00011
Ga6 0.00004 0.00033 0.00016
Ga7 -0.00103 -0.00073 0.00023
Ga8 0.00029 0.00014 -0.00016
Ga9 0.00019 -0.00042 -0.00058
Ga10 0.00052 -0.00069 -0.00027
Ga11 -0.00103 -0.00132 0.00224
Ga12 0.00055 0.00018 0.00024
Ga13 0.00012 0.00054 -0.00017
Ga14 0.00018 -0.00043 -0.00028
Ga15 -0.00174 -0.00044 -0.00190
Ga16 0.00105 -0.01547 -0.01436
Lu1 0.00068 -0.00060 -0.00020
Lu2 -0.00195 0.00194 0.00005
Lu3 -0.00010 -0.00032 0.00030
Lu4 -0.00310 -0.00280 -0.00489
Lu5 -0.00044 0.00019 0.00011
Lu6 0.00070 0.00050 0.00018
Lu7 -0.00009 0.00015 -0.00020
Lu8 -0.00460 -0.00382 0.00540
W1 0.00262 -0.02157 -0.02512
W2 -0.00077 0.00050 0.00105
W3 -0.00416 -0.02488 0.00066
W4 -0.00156 0.00294 -0.00068
W5 0.00083 -0.00279 -0.00296
W6 0.00835 -0.02492 0.00288
W7 0.00230 -0.02206 0.02453
W8 0.00121 0.00160 -0.00132
W9 0.07690 0.25571 0.00032
W10 -0.00607 -0.00566 0.00441
W11 0.00172 -0.00310 0.00014
W12 -0.01654 -0.03244 -0.00824
W13 -0.00210 -0.00060 -0.00836
W14 0.00078 0.00225 0.00135
W15 -0.00378 -0.02447 0.00018
W16 0.00048 0.00182 0.00050
W17 -0.00060 -0.00232 0.00351
W18 -0.01949 -0.03546 0.00880
W19 -0.00209 -0.00128 0.00910
W20 -0.00094 0.00090 -0.00195
W21 -0.02467 0.00036 0.00019
W22 -0.00647 -0.00513 -0.00619
W23 -0.00219 0.00280 0.00044
W24 0.00693 -0.02289 -0.00432

W9 moved by 0.00172 0.00001 0.01490; energy -428032.856289
Ga1 0.00009 -0.00042 0.00008
Ga2 -0.00021 0.00206 0.00106
Ga3 -0.00097 -0.01447 0.01409
Ga4 -0.00035 0.00007 -0.00022
Ga5 -0.00156 0.00035 -0.00037
Ga6 -0.00029 0.00002 -0.00036
Ga7 -0.00122 -0.00217 0.00122
Ga8 -0.00013 0.00008 -0.00089
Ga9 0.00044 -0.00035 -0.00038
Ga10 -0.00086 0.00230 0.00155
Ga11 0.00130 -0.00303 0.00107
Ga12 0.00081 -0.00033 -0.00008
Ga13 0.00164 0.00041 -0.00032
Ga14 -0.00004 -0.00193 0.00104
Ga15 0.00104 0.00324 0.00097
Ga16 -0.00108 0.01520 0.01471
Lu1 0.00080 -0.00047 -0.00080
Lu2 0.00003 -0.00038 0.00132
Lu3 -0.00015 0.00037 -0.00034
Lu4 0.00691 -0.00023 0.01365
Lu5 -0.00028 -0.00023 -0.00112
Lu6 0.00037 0.00052 0.00072
Lu7 0.00007 0.00038 -0.00092
Lu8 -0.00412 -0.00030 0.01185
W1 -0.00066 0.02294 0.02659
W2 -0.00013 -0.00148 -0.00072
W3 0.00080 0.00020 -0.00248
W4 0.00022 0.00019 0.00026
W5 0.00073 0.00210 0.00079
W6 -0.00282 0.00102 0.01404
W7 -0.00034 -0.02289 0.02572
W8 -0.00066 0.00049 -0.00181
W9 -0.02412 -0.00161 -0.24412
W10 -0.01345 -0.00020 0.02889
W11 -0.00025 0.00025 0.00773
W12 -0.00185 -0.00145 0.01366
W13 0.00092 0.00565 0.00299
W14 0.00008 -0.00063 0.00050
W15 0.00130 0.00047 -0.00230
W16 0.00012 0.00027 0.00062
W17 -0.00060 -0.00227 0.00147
W18 0.00593 0.00454 0.01225
W19 0.00057 -0.00530 0.00350
W20 0.00075 0.00119 -0.00074
W21 0.00792 0.00047 0.00356
W22 0.01789 -0.00047 0.03413
W23 0.00010 0.00004 0.00626
W24 0.00531 -0.00422 0.01166

W9 moved by -0.00172 -0.00001 -0.01490; energy -428032.856238
Ga1 -0.00021 -0.00051 0.00011
Ga2 0.00032 -0.00190 -0.00099
Ga3 0.00083 0.01286 -0.01359
Ga4 0.00023 -0.00019 0.00018
Ga5 0.00127 0.00014 0.00046
Ga6 0.00032 0.00008 0.00051
Ga7 0.00120 0.00197 -0.00130
Ga8 0.00008 0.00023 0.00087
Ga9 -0.00007 -0.00022 -0.00045
Ga10 0.00061 -0.00207 -0.00152
Ga11 -0.00097 0.00254 -0.00113
Ga12 -0.00057 0.00021 0.00013
Ga13 -0.00150 0.00045 0.00040
Ga14 0.00010 0.00157 -0.00104
Ga15 -0.00090 -0.00230 -0.00116
Ga16 0.00071 -0.01389 -0.01329
Lu1 0.00023 0.00028 0.00049
Lu2 -0.00014 0.00032 -0.00083
Lu3 -0.00023 -0.00014 0.00053
Lu4 -0.00530 0.00007 -0.01275
Lu5 -0.00080 0.00042 0.00124
Lu6 0.00001 -0.00074 -0.00087
Lu7 0.00003 -0.00034 0.00046
Lu8 0.00270 0.00048 -0.01066
W1 0.00070 -0.02326 -0.02617
W2 0.00094 0.00098 0.00082
W3 -0.00134 -0.00046 0.00345
W4 0.00022 0.00045 -0.00138
W5 0.00066 -0.00291 -0.00009
W6 0.00253 -0.00128 -0.01361
W7 0.00066 0.02333 -0.02660
W8 0.00018 -0.00133 0.00081
W9 0.02524 0.00031 0.24426
W10 0.01392 -0.00055 -0.03130
W11 0.00041 0.00018 -0.00794
W12 0.00333 0.00162 -0.01403
W13 -0.00060 -0.00513 -0.00224
W14 -0.00101 0.00195 0.00050
W15 -0.00083 0.00066 0.00333
W16 -0.00040 0.00019 -0.00044
W17 -0.00078 0.00252 -0.00081
W18 -0.00626 -0.00545 -0.01230
W19 -0.00102 0.00484 -0.00238
W20 -0.00017 -0.00128 -0.00021
W21 -0.00879 0.00007 -0.00362
W22 -0.01888 -0.00008 -0.03726
W23 0.00023 -0.00018 -0.00642
W24 -0.00690 0.00549 -0.01216

W10 moved by 0.01500 0.00000 0.00000; energy -428032.856376
Ga1 -0.00051 -0.00043 0.00012
Ga2 -0.00041 0.00027 0.00004
Ga3 -0.00001 0.00009 -0.00085
Ga4 0.00002 -0.00003 -0.00010
Ga5 -0.00309 0.00035 -0.00033
Ga6 -0.00009 0.00001 0.00071
Ga7 -0.00028 0.00007 -0.00006
Ga8 -0.00015 0.00011 -0.00025
Ga9 -0.00029 -0.00030 -0.00034
Ga10 -0.00026 -0.00015 -0.00002
Ga11 0.00069 -0.00084 0.00103
Ga12 0.00027 -0.00004 -0.00002
Ga13 0.00419 0.00034 0.00002
Ga14 -0.00026 -0.00029 -0.00002
Ga15 0.00058 0.00082 0.00074
Ga16 -0.00019 -0.00036 -0.00056
Lu1 -0.00021 0.00077 0.00091
Lu2 -0.00042 -0.00014 0.00018
Lu3 -0.00080 -0.00074 0.00111
Lu4 -0.00240 -0.00009 0.00005
Lu5 -0.00104 -0.00056 -0.00094
Lu6 -0.00039 0.00018 -0.00012
Lu7 -0.00055 0.00060 -0.00111
Lu8 -0.00155 0.00002 0.00033
W1 0.02015 0.02623 -0.00246
W2 -0.00536 0.00005 -0.00044
W3 0.00070 -0.00069 0.00056
W4 -0.00027 0.00014 -0.00039
W5 0.00390 -0.00185 0.00044
W6 -0.00775 0.00030 0.00001
W7 0.02027 -0.02547 -0.00329
W8 -0.00589 -0.00106 -0.00068
W9 0.01726 -0.00051 -0.01588
W10 -0.23226 -0.00035 -0.00093
W11 0.02117 0.00017 0.02545
W12 -0.00706 -0.00068 -0.00056
W13 0.02216 -0.02676 0.00324
W14 0.00602 0.00049 0.00038
W15 0.00109 0.00167 0.00051
W16 -0.00080 -0.00016 0.00013
W17 0.00250 0.00181 0.00044
W18 0.00932 -0.00040 0.00000
W19 0.02134 0.02714 0.00351
W20 0.00682 -0.00022 -0.00063
W21 0.01767 0.00023 0.01648
W22 0.06453 -0.00056 -0.00033
W23 0.02243 0.00002 -0.02570
W24 0.00920 0.00079 -0.00036

W10 moved by -0.01500 0.00000 0.00000; energy -428032.856362
Ga1 0.00039 -0.00052 0.00007
Ga2 0.00051 -0.00015 0.00003
Ga3 -0.00020 -0.00098 0.00084
Ga4 -0.00013 -0.00010 0.00003
Ga5 0.00277 0.00014 0.00037
Ga6 0.00011 0.00009 -0.00058
Ga7 0.00027 -0.00017 -0.00009
Ga8 0.00009 0.00021 0.00025
Ga9 0.00067 -0.00024 -0.00050
Ga10 0.00004 0.00026 -0.00001
Ga11 -0.00032 0.00031 -0.00106
Ga12 -0.00003 -0.00009 0.00005
Ga13 -0.00401 0.00052 -0.00001
Ga14 0.00030 -0.00003 0.00000
Ga15 -0.00041 0.00015 -0.00089
Ga16 -0.00025 0.00093 0.00145
Lu1 0.00120 -0.00097 -0.00126
Lu2 0.00032 0.00005 0.00025
Lu3 0.00040 0.00099 -0.00095
Lu4 0.00349 -0.00007 -0.00009
Lu5 -0.00001 0.00069 0.00104
Lu6 0.00077 -0.00036 -0.00009
Lu7 0.00068 -0.00050 0.00063
Lu8 0.00053 0.00016 -0.00018
W1 -0.02144 -0.02652 0.00348
W2 0.00620 -0.00031 0.00073
W3 -0.00125 0.00073 0.00047
W4 0.00071 0.00061 -0.00060
W5 -0.00252 0.00104 0.00023
W6 0.00733 0.00036 -0.00023
W7 -0.02126 0.02589 0.00300
W8 0.00544 -0.00002 -0.00014
W9 -0.01743 -0.00076 0.01568
W10 0.23191 -0.00038 0.00137
W11 -0.02251 0.00026 -0.02616
W12 0.00842 -0.00008 -0.00044
W13 -0.02054 0.02664 -0.00259
W14 -0.00696 0.00059 0.00035
W15 -0.00064 -0.00087 0.00057
W16 0.00051 0.00051 0.00017
W17 -0.00386 -0.00158 0.00019
W18 -0.00943 -0.00033 -0.00017
W19 -0.02050 -0.02697 -0.00252
W20 -0.00626 0.00035 -0.00060
W21 -0.01744 0.00031 -0.01577
W22 -0.06451 0.00001 -0.00067
W23 -0.02055 -0.00013 0.02456
W24 -0.01058 0.00033 -0.00025

W10 moved by 0.00524 0.01406 0.00000; energy -428032.855716
Ga1 -0.00003 -0.00155 0.00038
Ga2 -0.00018 -0.00017 0.00023
Ga3 -0.00090 -0.00025 -0.00041
Ga4 -0.00003 -0.00001 -0.00012
Ga5 -0.00108 0.00149 -0.00003
Ga6 0.00000 -0.00013 0.00032
Ga7 -0.00026 -0.00027 -0.00044
Ga8 -0.00014 0.00051 -0.00011
Ga9 -0.00013 -0.00138 -0.00071
Ga10 -0.00020 -0.00021 0.00035
Ga11 0.00122 -0.00029 0.00029
Ga12 0.00045 0.00003 0.00011
Ga13 0.00132 -0.00045 0.00010
Ga14 0.00007 -0.00048 -0.00028
Ga15 -0.00062 0.00068 0.00032
Ga16 0.00066 0.00004 0.00007
Lu1 -0.00011 0.00032 0.00073
Lu2 -0.00013 -0.00044 -0.00014
Lu3 -0.00010 0.00005 -0.00006
Lu4 -0.00055 0.00323 -0.00011
Lu5 -0.00044 0.00013 0.00013
Lu6 0.00000 -0.00015 0.00026
Lu7 -0.00041 0.00030 -0.00094
Lu8 -0.00092 -0.00009 0.00011
W1 0.03170 0.05047 0.00016
W2 -0.00182 0.02160 0.02162
W3 0.00134 -0.00228 0.00030
W4 -0.00017 0.00954 -0.00116
W5 -0.00049 -0.00496 0.00046
W6 -0.00287 0.03283 -0.03327
W7 -0.01760 0.03404 -0.00219
W8 -0.00212 0.02132 -0.02290
W9 0.00622 0.00473 -0.00538
W10 -0.08124 -0.31217 -0.00178
W11 0.00756 0.00584 0.00883
W12 -0.00258 0.03294 0.03428
W13 -0.01692 0.03249 0.00188
W14 0.00206 0.00163 0.00538
W15 -0.00068 -0.00133 0.00085
W16 -0.00072 0.00966 0.00059
W17 0.00288 -0.00387 0.00057
W18 0.00297 0.00186 -0.00777
W19 0.03330 0.05277 0.00070
W20 0.00247 0.00063 -0.00571
W21 0.00617 0.00540 0.00587
W22 0.02220 -0.00217 -0.00027
W23 0.00796 0.00598 -0.00911
W24 0.00289 0.00214 0.00799

W10 moved by -0.00524 -0.01406 0.00000; energy -428032.855686
Ga1 -0.00006 0.00059 -0.00021
Ga2 0.00027 0.00029 -0.00014
Ga3 0.00070 -0.00063 0.00037
Ga4 -0.00009 -0.00011 0.00004
Ga5 0.00076 -0.00100 0.00015
Ga6 0.00002 0.00023 -0.00018
Ga7 0.00025 0.00018 0.00030
Ga8 0.00008 -0.00020 0.00011
Ga9 0.00049 0.00084 -0.00015
Ga10 -0.00002 0.00033 -0.00037
Ga11 -0.00084 -0.00024 -0.00029
Ga12 -0.00020 -0.00016 -0.00009
Ga13 -0.00116 0.00131 0.00015
Ga14 0.00000 0.00017 0.00027
Ga15 0.00077 0.00028 -0.00048
Ga16 -0.00110 0.00055 0.00082
Lu1 0.00112 -0.00049 -0.00102
Lu2 0.00005 0.00037 0.00056
Lu3 -0.00030 0.00019 0.00023
Lu4 0.00164 -0.00339 0.00005
Lu5 -0.00062 0.00001 -0.00001
Lu6 0.00036 -0.00006 -0.00050
Lu7 0.00051 -0.00023 0.00049
Lu8 -0.00010 0.00026 -0.00002
W1 -0.03356 -0.05289 0.00077
W2 0.00279 -0.02232 -0.02215
W3 -0.00190 0.00233 0.00058
W4 0.00091 -0.00923 0.00014
W5 0.00186 0.00416 0.00046
W6 0.00271 -0.03284 0.03429
W7 0.01694 -0.03283 0.00184
W8 0.00158 -0.02194 0.02125
W9 -0.00595 -0.00613 0.00530
W10 0.08089 0.31144 0.00041
W11 -0.00796 -0.00538 -0.00930
W12 0.00369 -0.03304 -0.03405
W13 0.01821 -0.03341 -0.00133
W14 -0.00308 -0.00018 -0.00472
W15 0.00110 0.00213 0.00022
W16 0.00013 -0.00885 -0.00032
W17 -0.00425 0.00410 0.00014
W18 -0.00330 -0.00195 0.00776
W19 -0.03187 -0.05048 0.00018
W20 -0.00182 -0.00086 0.00441
W21 -0.00635 -0.00474 -0.00502
W22 -0.02221 0.00161 -0.00071
W23 -0.00703 -0.00614 0.00823
W24 -0.00403 -0.00165 -0.00845

W10 moved by 0.00172 0.00001 0.01490; energy -428032.855829
Ga1 -0.00012 -0.00039 -0.00016
Ga2 0.00035 -0.00005 -0.00009
Ga3 0.00060 -0.00099 0.00083
Ga4 0.00037 -0.00028 0.00039
Ga5 0.00025 0.00023 0.00599
Ga6 0.00043 -0.00005 0.00234
Ga7 0.00000 -0.00033 -0.00045
Ga8 -0.00017 0.00012 0.00024
Ga9 0.00002 -0.00033 -0.00063
Ga10 -0.00051 0.00022 -0.00062
Ga11 -0.00024 -0.00108 0.00107
Ga12 -0.00009 0.00046 0.00033
Ga13 -0.00040 0.00035 0.00142
Ga14 -0.00017 -0.00015 0.00017
Ga15 -0.00032 0.00119 0.00110
Ga16 0.00040 0.00091 0.00154
Lu1 0.00070 0.00025 0.00028
Lu2 -0.00020 0.00183 0.00061
Lu3 0.00012 -0.00009 0.00047
Lu4 0.00011 -0.00008 0.00299
Lu5 -0.00106 0.00107 0.00028
Lu6 0.00009 -0.00212 0.00026
Lu7 -0.00049 -0.00091 -0.00027
Lu8 -0.00055 0.00045 -0.00041
W1 -0.00088 0.00333 0.00512
W2 -0.00024 0.02657 0.02610
W3 -0.00025 -0.00032 0.00095
W4 0.00034 0.00125 0.00033
W5 0.00105 -0.00066 -0.00095
W6 -0.00073 -0.03953 0.02597
W7 -0.00086 -0.00344 0.00470
W8 -0.00095 -0.02690 0.02545
W9 -0.01248 -0.00068 0.03042
W10 -0.02781 -0.00121 -0.29767
W11 0.01891 0.00006 0.04979
W12 -0.00035 0.03990 0.02486
W13 0.00581 -0.00241 0.00514
W14 -0.00006 0.00964 0.00314
W15 0.00015 0.00040 0.00114
W16 -0.00022 -0.00030 0.00097
W17 -0.00030 0.00059 -0.00105
W18 0.00121 -0.00933 -0.00179
W19 0.00555 0.00238 0.00550
W20 0.00076 -0.00900 0.00217
W21 0.01697 -0.00017 0.03552
W22 0.00731 -0.00027 -0.00522
W23 -0.01273 -0.00004 0.04370
W24 0.00062 0.00991 -0.00196

W10 moved by -0.00172 -0.00001 -0.01490; energy -428032.855884
Ga1 -0.00001 -0.00056 0.00038
Ga2 -0.00025 0.00016 0.00015
Ga3 -0.00078 0.00012 -0.00090
Ga4 -0.00047 0.00016 -0.00046
Ga5 -0.00054 0.00027 -0.00606
Ga6 -0.00039 0.00015 -0.00220
Ga7 -0.00002 0.00023 0.00028
Ga8 0.00010 0.00019 -0.00022
Ga9 0.00036 -0.00022 -0.00018
Ga10 0.00027 -0.00011 0.00057
Ga11 0.00058 0.00056 -0.00114
Ga12 0.00032 -0.00058 -0.00029
Ga13 0.00051 0.00052 -0.00138
Ga14 0.00022 -0.00016 -0.00019
Ga15 0.00046 -0.00024 -0.00128
Ga16 -0.00081 -0.00036 -0.00070
Lu1 0.00030 -0.00041 -0.00053
Lu2 0.00010 -0.00189 -0.00017
Lu3 -0.00051 0.00029 -0.00024
Lu4 0.00095 -0.00008 -0.00302
Lu5 -0.00001 -0.00088 -0.00011
Lu6 0.00028 0.00191 -0.00045
Lu7 0.00060 0.00096 -0.00011
Lu8 -0.00045 -0.00028 0.00073
W1 0.00031 -0.00348 -0.00418
W2 0.00110 -0.02794 -0.02664
W3 -0.00031 0.00033 0.00018
W4 0.00008 -0.00087 -0.00131
W5 0.00034 -0.00011 0.00145
W6 0.00028 0.03873 -0.02568
W7 0.00057 0.00370 -0.00510
W8 0.00055 0.02692 -0.02708
W9 0.01237 -0.00057 -0.02948
W10 0.02775 0.00048 0.29948
W11 -0.02056 0.00036 -0.05241
W12 0.00167 -0.03919 -0.02538
W13 -0.00487 0.00244 -0.00446
W14 -0.00095 -0.00867 -0.00216
W15 0.00028 0.00042 0.00005
W16 -0.00007 0.00104 -0.00066
W17 -0.00105 -0.00039 0.00149
W18 -0.00128 0.00856 0.00126
W19 -0.00538 -0.00234 -0.00446
W20 -0.00026 0.00926 -0.00313
W21 -0.01657 0.00068 -0.03328
W22 -0.00729 -0.00027 0.00409
W23 0.01442 -0.00009 -0.04607
W24 -0.00193 -0.00875 0.00097

W11 moved by 0.01500 0.00000 0.00000; energy -428032.855950
Ga1 0.00066 -0.00283 0.00014
Ga2 0.00006 -0.00010 -0.00014
Ga3 -0.00066 -0.00034 0.00015
Ga4 -0.00065 -0.00061 -0.00018
Ga5 0.03876 0.00006 -0.05860
Ga6 0.00167 -0.00007 -0.00176
Ga7 0.00035 0.00008 0.00002
Ga8 0.00158 0.00030 0.00180
Ga9 0.00081 0.00220 -0.00045
Ga10 0.00046 0.00013 -0.00002
Ga11 0.00042 -0.00034 -0.00013
Ga12 -0.00030 0.00057 0.00018
Ga13 0.03730 0.00071 0.05622
Ga14 0.00015 -0.00023 -0.00025
Ga15 0.00028 0.00063 -0.00019
Ga16 -0.00086 -0.00002 0.00061
Lu1 0.00245 -0.00013 -0.00018
Lu2 -0.00018 -0.00056 0.00023
Lu3 0.00136 0.00007 0.00025
Lu4 0.00122 -0.00006 0.00042
Lu5 0.00672 -0.00008 0.00003
Lu6 0.00014 0.00051 -0.00013
Lu7 0.00687 0.00011 -0.00028
Lu8 0.00068 0.00014 -0.00058
W1 -0.00725 0.00041 0.00003
W2 0.01518 -0.01470 -0.00455
W3 -0.00078 -0.00007 0.00048
W4 0.00308 0.00331 -0.00046
W5 0.00386 -0.00054 0.00021
W6 0.00103 0.00218 0.00083
W7 -0.00735 -0.00087 -0.00079
W8 0.01431 0.01409 -0.00510
W9 -0.00452 -0.00054 -0.00020
W10 0.02227 -0.00023 0.01750
W11 -0.28704 0.00015 0.00165
W12 0.00182 -0.00244 0.00059
W13 0.00955 0.00013 0.00061
W14 0.01328 0.01462 0.00491
W15 -0.00027 0.00051 0.00063
W16 0.00292 -0.00238 0.00000
W17 0.00212 -0.00014 0.00025
W18 0.00007 -0.00264 -0.00138
W19 0.00940 -0.00023 0.00073
W20 0.01376 -0.01316 0.00382
W21 0.00522 0.00060 0.00057
W22 0.02144 -0.00034 -0.01672
W23 0.06912 -0.00043 0.00074
W24 -0.00054 0.00254 -0.00153

W11 moved by -0.01500 0.00000 0.00000; energy -428032.855954
Ga1 -0.00078 0.00189 -0.00003
Ga2 0.00005 0.00021 0.00021
Ga3 0.00050 -0.00051 -0.00019
Ga4 0.00054 0.00049 0.00011
Ga5 -0.03762 0.00044 0.05640
Ga6 -0.00161 0.00018 0.00189
Ga7 -0.00037 -0.00018 -0.00019
Ga8 -0.00169 0.00002 -0.00180
Ga9 -0.00043 -0.00275 -0.00048
Ga10 -0.00070 -0.00002 -0.00002
Ga11 -0.00010 -0.00015 0.00007
Ga12 0.00054 -0.00070 -0.00015
Ga13 -0.03861 0.00015 -0.05840
Ga14 -0.00010 -0.00007 0.00023
Ga15 -0.00016 0.00031 0.00001
Ga16 0.00049 0.00056 0.00024
Lu1 -0.00144 -0.00012 -0.00008
Lu2 0.00008 0.00050 0.00020
Lu3 -0.00173 0.00021 0.00000
Lu4 -0.00013 -0.00011 -0.00058
Lu5 -0.00781 0.00020 -0.00003
Lu6 0.00024 -0.00072 -0.00008
Lu7 -0.00677 0.00000 -0.00029
Lu8 -0.00171 0.00002 0.00089
W1 0.00723 0.00064 0.00048
W2 -0.01307 0.01323 0.00455
W3 0.00022 0.00016 0.00052
W4 -0.00266 -0.00264 -0.00054
W5 -0.00247 -0.00026 0.00049
W6 -0.00140 -0.00203 -0.00073
W7 0.00764 -0.00008 -0.00002
W8 -0.01349 -0.01398 0.00400
W9 0.00546 -0.00072 -0.00068
W10 -0.02142 -0.00051 -0.01718
W11 0.28715 0.00032 0.00194
W12 -0.00040 0.00219 -0.00126
W13 -0.00920 0.00043 0.00027
W14 -0.01547 -0.01425 -0.00402
W15 0.00071 0.00024 0.00042
W16 -0.00320 0.00281 0.00029
W17 -0.00350 0.00036 0.00040
W18 -0.00024 0.00222 0.00111
W19 -0.00985 -0.00025 0.00052
W20 -0.01446 0.01400 -0.00490
W21 -0.00607 -0.00006 -0.00027
W22 -0.02261 -0.00024 0.01661
W23 -0.06869 0.00028 -0.00069
W24 -0.00089 -0.00174 0.00078

W11 moved by 0.00524 0.01406 0.00000; energy -428032.856246
Ga1 0.00000 0.00166 -0.00021
Ga2 0.00019 0.00016 -0.00019
Ga3 -0.00042 -0.00026 -0.00062
Ga4 -0.00008 -0.00069 0.00009
Ga5 0.01314 -0.00645 -0.02024
Ga6 0.00055 0.00070 -0.00062
Ga7 0.00027 0.00030 0.00025
Ga8 0.00060 0.00099 0.00054
Ga9 0.00047 0.00346 -0.00056
Ga10 0.00009 0.00040 -0.00036
Ga11 0.00042 -0.00046 -0.00073
Ga12 -0.00031 -0.00020 0.00015
Ga13 0.01346 -0.00573 0.01981
Ga14 -0.00014 0.00005 0.00014
Ga15 -0.00001 0.00050 0.00041
Ga16 -0.00031 0.00035 0.00107
Lu1 0.00130 0.00354 0.00267
Lu2 -0.00029 -0.00022 0.00027
Lu3 0.00042 0.00367 -0.00289
Lu4 0.00072 0.00012 0.00025
Lu5 0.00183 0.00078 0.00389
Lu6 0.00011 0.00010 -0.00027
Lu7 0.00246 0.00059 -0.00373
Lu8 0.00002 -0.00008 0.00000
W1 -0.00271 0.03311 -0.03653
W2 -0.00747 0.02297 0.00141
W3 -0.00043 0.00234 -0.00166
W4 0.00258 -0.00298 -0.00054
W5 0.00165 0.01516 0.00386
W6 0.00243 -0.00074 0.00203
W7 -0.00231 0.03269 0.03777
W8 0.01899 0.03481 -0.00563
W9 -0.00083 0.00255 -0.00046
W10 0.00769 0.00535 0.00584
W11 -0.10030 -0.22999 -0.00091
W12 -0.00121 -0.00249 -0.00161
W13 0.00335 0.00231 -0.00788
W14 0.01700 0.03303 0.00503
W15 0.00050 0.00295 0.00254
W16 -0.00038 -0.00504 0.00004
W17 0.00009 0.01600 -0.00288
W18 -0.00231 -0.00244 0.00083
W19 0.00310 0.00151 0.00903
W20 -0.00848 0.02500 -0.00221
W21 0.00179 -0.00276 0.00001
W22 0.00731 0.00598 -0.00561
W23 0.02418 0.00748 0.00033
W24 0.00130 -0.00011 -0.00192

W11 moved by -0.00524 -0.01406 0.00000; energy -428032.856219
Ga1 -0.00011 -0.00260 0.00034
Ga2 -0.00005 -0.00003 0.00026
Ga3 0.00025 -0.00060 0.00055
Ga4 -0.00004 0.00057 -0.00017
Ga5 -0.01337 0.00672 0.02000
Ga6 -0.00052 -0.00060 0.00077
Ga7 -0.00030 -0.00041 -0.00042
Ga8 -0.00068 -0.00068 -0.00051
Ga9 -0.00009 -0.00401 -0.00043
Ga10 -0.00034 -0.00027 0.00032
Ga11 -0.00011 -0.00005 0.00063
Ga12 0.00054 0.00007 -0.00015
Ga13 -0.01339 0.00682 -0.02006
Ga14 0.00022 -0.00037 -0.00016
Ga15 0.00013 0.00045 -0.00063
Ga16 -0.00009 0.00020 -0.00022
Lu1 -0.00029 -0.00371 -0.00300
Lu2 0.00020 0.00014 0.00016
Lu3 -0.00077 -0.00345 0.00305
Lu4 0.00034 -0.00028 -0.00035
Lu5 -0.00303 -0.00059 -0.00396
Lu6 0.00027 -0.00030 0.00004
Lu7 -0.00227 -0.00054 0.00312
Lu8 -0.00102 0.00025 0.00034
W1 0.00295 -0.03277 0.03828
W2 0.00908 -0.02497 -0.00153
W3 -0.00011 -0.00230 0.00266
W4 -0.00215 0.00365 -0.00049
W5 0.00004 -0.01627 -0.00308
W6 -0.00280 0.00081 -0.00177
W7 0.00233 -0.03292 -0.03732
W8 -0.01741 -0.03275 0.00422
W9 0.00177 -0.00381 -0.00060
W10 -0.00749 -0.00601 -0.00600
W11 0.10045 0.23045 0.00040
W12 0.00263 0.00227 0.00093
W13 -0.00314 -0.00142 0.00886
W14 -0.01993 -0.03465 -0.00438
W15 -0.00008 -0.00215 -0.00146
W16 0.00011 0.00548 0.00011
W17 -0.00178 -0.01544 0.00357
W18 0.00213 0.00200 -0.00108
W19 -0.00340 -0.00233 -0.00768
W20 0.00827 -0.02361 0.00105
W21 -0.00262 0.00330 -0.00030
W22 -0.00785 -0.00665 0.00508
W23 -0.02377 -0.00763 -0.00035
W24 -0.00271 0.00099 0.00135

W11 moved by 0.00172 0.00001 0.01490; energy -428032.855726
Ga1 -0.00013 -0.00077 -0.00106
Ga2 0.00095 -0.00015 0.00085
Ga3 0.00000 -0.00017 -0.00101
Ga4 -0.00017 -0.00033 -0.00042
Ga5 -0.04203 0.00050 0.05227
Ga6 0.00336 0.00020 -0.00052
Ga7 -0.00051 -0.00017 0.00082
Ga8 -0.00317 0.00032 -0.00027
Ga9 0.00037 0.00003 -0.00169
Ga10 -0.00075 0.00017 0.00099
Ga11 -0.00007 -0.00049 -0.00111
Ga12 0.00022 -0.00014 -0.00023
Ga13 0.05036 0.00064 0.06470
Ga14 0.00077 -0.00005 0.00083
Ga15 -0.00022 0.00067 -0.00106
Ga16 -0.00029 -0.00014 -0.00052
Lu1 0.00080 -0.00057 0.00077
Lu2 -0.00003 -0.00060 0.00014
Lu3 -0.00007 -0.00006 0.00143
Lu4 0.00089 0.00000 0.00092
Lu5 0.00031 0.00224 0.00439
Lu6 0.00023 0.00062 0.00022
Lu7 0.00081 -0.00157 0.00347
Lu8 -0.00056 0.00010 -0.00168
W1 -0.00059 -0.03565 0.02502
W2 0.00880 -0.00887 0.01235
W3 -0.00016 -0.00324 0.00093
W4 0.00053 0.00056 -0.00163
W5 0.00117 -0.00353 -0.00429
W6 0.00082 0.00209 0.00118
W7 -0.00085 0.03633 0.02453
W8 0.00819 0.00807 0.01177
W9 -0.00031 -0.00055 0.00758
W10 0.02897 -0.00030 0.05116
W11 -0.03268 -0.00049 -0.31731
W12 0.00177 -0.00199 0.00088
W13 0.00136 -0.00807 -0.00127
W14 -0.00575 -0.00485 0.01394
W15 0.00039 0.00374 0.00079
W16 0.00009 -0.00015 -0.00109
W17 -0.00039 0.00351 -0.00476
W18 -0.00132 0.00101 0.00014
W19 0.00104 0.00806 -0.00130
W20 -0.00491 0.00527 0.01349
W21 0.00059 0.00002 0.00698
W22 -0.02355 0.00002 0.04599
W23 0.00761 -0.00008 -0.00745
W24 -0.00187 -0.00121 0.00013

W11 moved by -0.00172 -0.00001 -0.01490; energy -428032.855684
Ga1 0.00001 -0.00019 0.00123
Ga2 -0.00082 0.00026 -0.00078
Ga3 -0.00016 -0.00068 0.00095
Ga4 0.00006 0.00020 0.00034
Ga5 0.04391 -0.00001 -0.05436
Ga6 -0.00347 -0.00010 0.00053
Ga7 0.00047 0.00009 -0.00095
Ga8 0.00322 -0.00002 0.00016
Ga9 0.00001 -0.00058 0.00083
Ga10 0.00050 -0.00006 -0.00101
Ga11 0.00039 0.00001 0.00104
Ga12 0.00001 0.00002 0.00025
Ga13 -0.05322 0.00023 -0.06796
Ga14 -0.00069 -0.00025 -0.00084
Ga15 0.00033 0.00026 0.00087
Ga16 -0.00010 0.00067 0.00136
Lu1 0.00023 0.00020 -0.00137
Lu2 -0.00007 0.00055 0.00030
Lu3 -0.00030 0.00046 -0.00153
Lu4 0.00020 -0.00016 -0.00104
Lu5 -0.00141 -0.00209 -0.00436
Lu6 0.00015 -0.00084 -0.00043
Lu7 -0.00073 0.00166 -0.00398
Lu8 -0.00047 0.00007 0.00199
W1 0.00050 0.03534 -0.02414
W2 -0.00777 0.00798 -0.01246
W3 -0.00039 0.00330 0.00007
W4 -0.00011 0.00014 0.00072
W5 0.00024 0.00248 0.00487
W6 -0.00115 -0.00187 -0.00102
W7 0.00104 -0.03589 -0.02496
W8 -0.00843 -0.00855 -0.01302
W9 0.00117 -0.00071 -0.00818
W10 -0.02734 -0.00045 -0.04910
W11 0.03355 0.00093 0.31996
W12 -0.00031 0.00166 -0.00151
W13 -0.00096 0.00848 0.00176
W14 0.00451 0.00568 -0.01323
W15 0.00006 -0.00294 0.00026
W16 -0.00038 0.00055 0.00147
W17 -0.00095 -0.00303 0.00531
W18 0.00113 -0.00138 -0.00038
W19 -0.00142 -0.00840 0.00214
W20 0.00514 -0.00489 -0.01474
W21 -0.00136 0.00052 -0.00682
W22 0.02203 -0.00056 -0.04496
W23 -0.00726 -0.00005 0.00755
W24 0.00042 0.00194 -0.00081

W12 moved by 0.01500 0.00000 0.00000; energy -428032.856038
Ga1 0.00054 -0.00091 -0.00015
Ga2 0.00065 0.00021 0.00011
Ga3 0.00040 0.00203 0.00006
Ga4 0.00013 -0.00022 -0.00025
Ga5 -0.00093 0.00005 0.00004
Ga6 0.00028 0.00011 -0.00043
Ga7 -0.00062 0.00052 0.00025
Ga8 0.00039 0.00006 0.00053
Ga9 -0.00053 -0.00009 -0.00011
Ga10 0.00064 -0.00008 -0.00019
Ga11 0.00090 -0.00256 0.00002
Ga12 0.00073 0.00007 0.00017
Ga13 0.00069 0.00043 0.00000
Ga14 -0.00055 -0.00059 -0.00032
Ga15 0.03805 0.00115 0.05640
Ga16 0.03568 -0.00034 -0.05363
Lu1 0.00029 0.00055 -0.00011
Lu2 0.00690 -0.00018 0.00046
Lu3 0.00092 0.00017 0.00110
Lu4 0.00208 -0.00023 0.00005
Lu5 -0.00021 -0.00047 0.00011
Lu6 0.00229 0.00012 -0.00008
Lu7 0.00056 0.00028 -0.00106
Lu8 0.00714 0.00010 -0.00006
W1 0.00335 -0.00197 0.00047
W2 -0.00033 -0.00039 -0.00029
W3 0.01400 0.01416 0.00574
W4 0.00982 0.00033 -0.00058
W5 0.00130 -0.00293 -0.00079
W6 0.00272 -0.00025 0.00013
W7 0.02101 0.00014 0.01553
W8 -0.00523 -0.00040 -0.00040
W9 0.01346 0.01313 -0.00464
W10 -0.00793 -0.00055 -0.00016
W11 0.00115 -0.00224 0.00104
W12 -0.28082 -0.00013 -0.00228
W13 0.00336 0.00299 0.00032
W14 -0.00118 0.00077 0.00066
W15 0.01289 -0.01251 -0.00482
W16 -0.00814 -0.00034 0.00057
W17 0.00078 0.00266 0.00107
W18 0.00275 -0.00026 -0.00018
W19 0.02191 -0.00032 -0.01621
W20 0.00593 -0.00034 -0.00100
W21 0.01423 -0.01423 0.00434
W22 0.00921 -0.00022 -0.00057
W23 0.00106 0.00244 -0.00037
W24 0.06826 0.00027 -0.00052

W12 moved by -0.01500 0.00000 0.00000; energy -428032.855949
Ga1 -0.00065 -0.00004 0.00032
Ga2 -0.00058 -0.00010 -0.00006
Ga3 -0.00056 -0.00289 -0.00004
Ga4 -0.00025 0.00010 0.00019
Ga5 0.00061 0.00045 0.00001
Ga6 -0.00026 -0.00001 0.00057
Ga7 0.00060 -0.00062 -0.00042
Ga8 -0.00045 0.00025 -0.00053
Ga9 0.00090 -0.00048 -0.00074
Ga10 -0.00084 0.00019 0.00013
Ga11 -0.00058 0.00206 0.00001
Ga12 -0.00049 -0.00019 -0.00013
Ga13 -0.00053 0.00044 0.00007
Ga14 0.00061 0.00028 0.00029
Ga15 -0.03640 -0.00019 -0.05431
Ga16 -0.03760 0.00091 0.05676
Lu1 0.00073 -0.00072 -0.00017
Lu2 -0.00700 0.00014 0.00012
Lu3 -0.00131 0.00005 -0.00086
Lu4 -0.00100 -0.00004 -0.00022
Lu5 -0.00087 0.00063 0.00003
Lu6 -0.00191 -0.00020 -0.00018
Lu7 -0.00045 -0.00021 0.00062
Lu8 -0.00815 0.00004 0.00051
W1 -0.00336 0.00253 0.00053
W2 0.00115 -0.00011 0.00036
W3 -0.01327 -0.01321 -0.00466
W4 -0.00938 0.00053 -0.00066
W5 0.00012 0.00210 0.00150
W6 -0.00313 0.00039 0.00001
W7 -0.02191 -0.00059 -0.01677
W8 0.00478 -0.00040 -0.00073
W9 -0.01380 -0.01533 0.00374
W10 0.00755 0.00035 0.00008
W11 -0.00108 0.00269 -0.00079
W12 0.28218 -0.00009 -0.00164
W13 -0.00300 -0.00225 0.00030
W14 0.00025 0.00045 0.00031
W15 -0.01374 0.01423 0.00595
W16 0.00787 0.00023 0.00026
W17 -0.00222 -0.00244 -0.00037
W18 -0.00288 -0.00016 -0.00009
W19 -0.02117 -0.00033 0.01626
W20 -0.00538 0.00029 -0.00032
W21 -0.01379 0.01383 -0.00433
W22 -0.00920 -0.00051 -0.00068
W23 -0.00057 -0.00255 0.00025
W24 -0.06962 0.00053 -0.00048

W12 moved by 0.00524 0.01406 0.00000; energy -428032.856281
Ga1 0.00018 -0.00079 -0.00074
Ga2 0.00059 0.00092 -0.00025
Ga3 0.00035 0.00324 0.00003
Ga4 -0.00008 0.00004 0.00005
Ga5 -0.00032 0.00029 0.00067
Ga6 -0.00003 0.00022 -0.00013
Ga7 -0.00005 -0.00036 0.00009
Ga8 0.00016 0.00034 -0.00005
Ga9 -0.00019 -0.00003 -0.00085
Ga10 -0.00016 0.00089 -0.00036
Ga11 0.00004 0.00172 -0.00031
Ga12 0.00034 0.00036 0.00028
Ga13 0.00020 0.00042 0.00047
Ga14 -0.00045 -0.00077 0.00002
Ga15 0.01347 -0.00584 0.01982
Ga16 0.01238 -0.00622 -0.01837
Lu1 0.00056 0.00005 -0.00023
Lu2 0.00240 0.00103 0.00379
Lu3 0.00023 0.00039 0.00057
Lu4 0.00113 0.00240 -0.00245
Lu5 -0.00082 -0.00040 0.00050
Lu6 0.00087 0.00252 0.00272
Lu7 0.00032 0.00015 -0.00041
Lu8 0.00212 0.00149 -0.00388
W1 -0.00039 -0.00532 0.00066
W2 0.00046 0.00223 0.00170
W3 0.01903 0.03480 0.00582
W4 0.00361 0.00198 -0.00943
W5 -0.00159 -0.00264 0.00140
W6 0.00077 0.01628 -0.00314
W7 0.00731 0.00603 0.00489
W8 -0.00158 0.00267 -0.00054
W9 0.01785 0.03158 -0.00480
W10 -0.00304 0.03250 0.03660
W11 -0.00175 -0.00223 -0.00102
W12 -0.09768 -0.22949 0.00034
W13 0.00287 -0.00330 0.00062
W14 -0.00043 0.00301 -0.00175
W15 -0.00857 0.02487 0.00172
W16 -0.00341 0.03420 -0.03796
W17 0.00221 -0.00051 0.00259
W18 0.00054 0.01570 0.00295
W19 0.00769 0.00580 -0.00527
W20 0.00250 -0.00336 -0.00034
W21 -0.00840 0.02379 -0.00136
W22 0.00294 0.00183 0.00791
W23 0.00265 -0.00062 -0.00181
W24 0.02313 0.00812 -0.00072

W12 moved by -0.00524 -0.01406 0.00000; energy -428032.856206
Ga1 -0.00029 -0.00015 0.00096
Ga2 -0.00048 -0.00080 0.00033
Ga3 -0.00051 -0.00409 0.00005
Ga4 -0.00007 -0.00018 -0.00012
Ga5 0.00000 0.00020 -0.00061
Ga6 0.00005 -0.00012 0.00027
Ga7 0.00003 0.00026 -0.00022
Ga8 -0.00022 -0.00003 0.00005
Ga9 0.00057 -0.00052 0.00000
Ga10 -0.00008 -0.00076 0.00033
Ga11 0.00028 -0.00221 0.00030
Ga12 -0.00007 -0.00050 -0.00024
Ga13 -0.00006 0.00043 -0.00036
Ga14 0.00052 0.00045 -0.00003
Ga15 -0.01321 0.00656 -0.01968
Ga16 -0.01290 0.00701 0.01954
Lu1 0.00045 -0.00024 -0.00003
Lu2 -0.00240 -0.00111 -0.00316
Lu3 -0.00060 -0.00017 -0.00039
Lu4 -0.00007 -0.00258 0.00236
Lu5 -0.00025 0.00057 -0.00037
Lu6 -0.00047 -0.00272 -0.00289
Lu7 -0.00024 -0.00007 -0.00005
Lu8 -0.00323 -0.00131 0.00436
W1 0.00039 0.00587 0.00050
W2 0.00040 -0.00277 -0.00165
W3 -0.01756 -0.03185 -0.00451
W4 -0.00305 -0.00147 0.00810
W5 0.00302 0.00185 -0.00068
W6 -0.00087 -0.01643 0.00326
W7 -0.00761 -0.00656 -0.00570
W8 0.00114 -0.00347 -0.00042
W9 -0.01896 -0.03574 0.00420
W10 0.00293 -0.03337 -0.03796
W11 0.00182 0.00263 0.00127
W12 0.09905 0.22925 -0.00028
W13 -0.00253 0.00403 0.00005
W14 -0.00053 -0.00173 0.00271
W15 0.00823 -0.02263 -0.00050
W16 0.00288 -0.03360 0.03754
W17 -0.00362 0.00083 -0.00208
W18 -0.00097 -0.01587 -0.00323
W19 -0.00756 -0.00639 0.00575
W20 -0.00195 0.00332 -0.00039
W21 0.00833 -0.02469 0.00146
W22 -0.00307 -0.00222 -0.00924
W23 -0.00217 0.00040 0.00153
W24 -0.02449 -0.00731 -0.00015

W12 moved by 0.00172 0.00001 0.01490; energy -428032.855742
Ga1 0.00003 -0.00061 -0.00114
Ga2 -0.00073 0.00013 0.00048
Ga3 0.00029 0.00002 -0.00095
Ga4 -0.00091 0.00012 0.00105
Ga5 -0.00028 -0.00036 -0.00077
Ga6 -0.00070 -0.00015 0.00060
Ga7 0.00016 -0.00014 -0.00011
Ga8 0.00055 0.00018 0.00074
Ga9 0.00025 0.00006 -0.00154
Ga10 0.00074 0.00011 0.00017
Ga11 -0.00005 -0.00047 -0.00092
Ga12 0.00112 0.00003 0.00109
Ga13 0.00018 0.00043 -0.00091
Ga14 -0.00028 -0.00032 -0.00025
Ga15 0.04824 0.00124 0.06658
Ga16 -0.03938 0.00080 0.05382
Lu1 0.00054 0.00002 0.00035
Lu2 0.00091 0.00320 0.00453
Lu3 0.00020 0.00038 0.00179
Lu4 0.00054 0.00312 0.00060
Lu5 -0.00052 -0.00016 -0.00036
Lu6 0.00025 -0.00404 0.00070
Lu7 -0.00015 -0.00011 -0.00043
Lu8 0.00063 -0.00381 0.00312
W1 0.00033 -0.00040 -0.00149
W2 0.00027 0.00309 0.00097
W3 -0.00502 -0.00409 0.01350
W4 0.00135 -0.00799 -0.00284
W5 -0.00005 0.00083 0.00037
W6 0.00025 0.00316 -0.00522
W7 0.02673 -0.00027 0.04775
W8 -0.00057 -0.00043 0.00706
W9 0.00845 0.00680 0.01223
W10 -0.00110 0.03539 0.02488
W11 0.00107 -0.00171 0.00130
W12 -0.03233 0.00027 -0.31738
W13 0.00067 0.00083 -0.00102
W14 -0.00062 -0.00270 0.00164
W15 0.00810 -0.00684 0.01267
W16 -0.00096 -0.03610 0.02545
W17 0.00016 0.00257 0.00172
W18 0.00017 -0.00348 -0.00508
W19 -0.02234 -0.00014 0.04456
W20 0.00075 -0.00014 0.00608
W21 -0.00517 0.00444 0.01357
W22 0.00099 0.00810 -0.00305
W23 -0.00037 -0.00165 0.00044
W24 0.00762 0.00079 -0.00637

W12 moved by -0.00172 -0.00001 -0.01490; energy -428032.855707
Ga1 -0.00015 -0.00033 0.00134
Ga2 0.00084 -0.00002 -0.00030
Ga3 -0.00046 -0.00089 0.00090
Ga4 0.00075 -0.00023 -0.00112
Ga5 -0.00004 0.00086 0.00084
Ga6 0.00072 0.00026 -0.00044
Ga7 -0.00018 0.00004 -0.00003
Ga8 -0.00061 0.00015 -0.00073
Ga9 0.00013 -0.00062 0.00070
Ga10 -0.00097 0.00000 -0.00012
Ga11 0.00038 -0.00001 0.00087
Ga12 -0.00084 -0.00015 -0.00105
Ga13 -0.00002 0.00044 0.00098
Ga14 0.00034 0.00002 0.00025
Ga15 -0.04513 -0.00030 -0.06354
Ga16 0.03683 -0.00024 -0.05090
Lu1 0.00049 -0.00021 -0.00064
Lu2 -0.00099 -0.00324 -0.00400
Lu3 -0.00058 -0.00016 -0.00162
Lu4 0.00053 -0.00347 -0.00043
Lu5 -0.00056 0.00030 0.00050
Lu6 0.00012 0.00400 -0.00061
Lu7 0.00025 0.00017 0.00008
Lu8 -0.00163 0.00395 -0.00278
W1 -0.00031 0.00099 0.00242
W2 0.00055 -0.00364 -0.00091
W3 0.00476 0.00457 -0.01227
W4 -0.00097 0.00897 0.00197
W5 0.00151 -0.00171 0.00032
W6 -0.00068 -0.00329 0.00545
W7 -0.02839 -0.00016 -0.05070
W8 0.00019 -0.00036 -0.00851
W9 -0.00767 -0.00838 -0.01300
W10 0.00081 -0.03702 -0.02535
W11 -0.00103 0.00224 -0.00109
W12 0.03296 -0.00050 0.31438
W13 -0.00030 -0.00014 0.00155
W14 -0.00032 0.00396 -0.00069
W15 -0.00781 0.00797 -0.01146
W16 0.00075 0.03743 -0.02496
W17 -0.00163 -0.00244 -0.00107
W18 -0.00034 0.00330 0.00498
W19 0.02343 -0.00056 -0.04557
W20 -0.00024 0.00011 -0.00730
W21 0.00465 -0.00433 -0.01340
W22 -0.00104 -0.00897 0.00217
W23 0.00087 0.00159 -0.00058
W24 -0.00896 0.00002 0.00546
```

The force constants are Φ(iα, jβ) = −ΔF(jβ)/Δu(iα), with the forces at rest taken off. In the first cell the force on Ga1 changes by -0.14172 eV/Å along its shift, so its spring that way is 0.14172/0.015 = 9.448 eV/Å² from this one sense. The two senses are averaged, and symmetry supplies the other atoms.

An exact Φ is symmetric, and each row sums to zero over the atoms, since moving the whole crystal costs nothing. The raw one is asymmetric by 0.00015 eV/Å² in root mean square and 0.0012 at most, and its sums miss zero by up to 0.00024. Both faults were taken out. That repair, weighted by the masses and applied to a mode's eigenvector, measures the mode's noise, which is taken as no less than the root-mean-square asymmetry divided by the mode's mean mass, weighted by the squared displacements. For the lowest mode its size is 8.94e-06 eV/Å²/amu, which is worth 521.47 × √8.94e-06 = 1.6 cm⁻¹. A mode whose frequency is under its own noise can't be told from zero.

Each site's own block of Φ gives the springs that hold it when all other atoms stand still, and the frequencies at which it would rattle alone:

| Site | Atoms | Principal springs (eV/Å²) | Lone frequencies (cm⁻¹) |
| --- | --- | --- | --- |
| Ga1 | 2 | 8.22 9.41 16.19 | 179 192 251 |
| Ga2 | 2 | 1.97 9.16 9.84 | 88 189 196 |
| Ga3 | 2 | 7.93 9.27 15.88 | 176 190 249 |
| Ga5 | 2 | 7.90 9.29 15.93 | 176 190 249 |
| Ga6 | 2 | 4.05 8.96 9.69 | 126 187 194 |
| Ga8 | 2 | 4.05 8.95 9.69 | 126 187 194 |
| Ga9 | 2 | 8.23 9.40 16.19 | 179 191 251 |
| Ga10 | 2 | 1.96 9.15 9.85 | 87 189 196 |
| Lu1 | 2 | 7.05 8.28 11.32 | 105 113 133 |
| Lu2 | 2 | 5.01 8.92 11.01 | 88 118 131 |
| Lu3 | 2 | 6.39 8.85 11.45 | 100 117 133 |
| Lu4 | 2 | 5.89 9.48 11.41 | 96 121 133 |
| W1 | 2 | 15.43 20.00 22.32 | 151 172 182 |
| W2 | 2 | 14.62 16.34 18.20 | 147 155 164 |
| W3 | 2 | 14.45 16.19 18.21 | 146 155 164 |
| W4 | 2 | 15.48 20.04 22.21 | 151 172 181 |
| W5 | 2 | 16.50 19.33 21.60 | 156 169 179 |
| W6 | 2 | 16.44 18.78 21.03 | 156 167 176 |
| W7 | 2 | 15.46 20.03 22.29 | 151 172 182 |
| W8 | 2 | 14.46 16.17 18.18 | 146 155 164 |
| W9 | 2 | 14.58 16.39 18.24 | 147 156 164 |
| W10 | 2 | 15.47 20.03 22.18 | 151 172 181 |
| W11 | 2 | 16.38 19.14 21.38 | 156 168 178 |
| W12 | 2 | 16.32 18.77 21.20 | 155 167 177 |

### The modes

Dividing Φ by the square roots of the two masses gives the dynamical matrix, whose eigenvalues are the squared frequencies. Three are the crystal's rigid translations, which leaves 141 optical modes. The matrix was first split by the point group's representations, so that each mode has a label however close two frequencies lie. By symmetry the optical modes are 72Ag, allowed in Raman spectra alone; 69Au, allowed in infrared spectra alone.

For the highest mode the eigenvalue is 0.2970 eV/Å²/amu, and 521.47 × √0.2970 = 284.2 cm⁻¹. The number of atoms that take part is the inverse of the sum of the squares of their shares of the kinetic energy.

| Mode | cm⁻¹ | THz | Symmetry | Allowed in | Atoms taking part | Kinetic energy and motion |
| --- | --- | --- | --- | --- | --- | --- |
| 1 | 43.6 | 1.31 | Au | infrared | 6.8 | Ga 77%, Lu 21% |
| 2 | 58.5 | 1.75 | Au | infrared | 34.5 | Ga 36%, W 35%, Lu 29% |
| 3 | 61.7 | 1.85 | Ag | Raman | 17.2 | Lu 62%, Ga 25% |
| 4 | 62.2 | 1.86 | Ag | Raman | 29.2 | W 49%, Lu 37% |
| 5 | 67.6 | 2.03 | Au | infrared | 22.2 | Ga 52%, W 32%, Lu 16% |
| 6 | 67.7 | 2.03 | Ag | Raman | 14.4 | Lu 62%, Ga 27% |
| 7 | 76.3 | 2.29 | Au | infrared | 6.7 | Lu 78% |
| 8 | 77.6 | 2.33 | Au | infrared | 10.3 | Lu 75%, Ga 17% |
| 9 | 77.8 | 2.33 | Ag | Raman | 7.4 | Lu 80% |
| 10 | 78.9 | 2.36 | Ag | Raman | 4.7 | Ga 94% |
| 11 | 81.3 | 2.44 | Ag | Raman | 6.3 | Lu 82% |
| 12 | 86.3 | 2.59 | Au | infrared | 11.8 | Lu 77%, Ga 18% |
| 13 | 86.6 | 2.60 | Ag | Raman | 11.4 | Lu 66%, Ga 26% |
| 14 | 89.1 | 2.67 | Au | infrared | 9.7 | Ga 91% |
| 15 | 91.4 | 2.74 | Ag | Raman | 8.6 | Lu 68%, W 19% |
| 16 | 93.3 | 2.80 | Au | infrared | 8.6 | Lu 74%, W 15% |
| 17 | 94.2 | 2.82 | Ag | Raman | 16.0 | Lu 49%, W 34%, Ga 17% |
| 18 | 94.7 | 2.84 | Au | infrared | 29.0 | Lu 41%, W 34%, Ga 25% |
| 19 | 96.3 | 2.89 | Ag | Raman | 5.4 | Ga 95% |
| 20 | 97.3 | 2.92 | Ag | Raman | 23.2 | W 76%, Lu 20% |
| 21 | 97.5 | 2.92 | Au | infrared | 14.4 | Lu 63%, W 24% |
| 22 | 98.5 | 2.95 | Au | infrared | 26.6 | Ga 43%, Lu 30%, W 27% |
| 23 | 101.8 | 3.05 | Au | infrared | 15.4 | Lu 62%, W 26% |
| 24 | 102.2 | 3.06 | Ag | Raman | 11.7 | Lu 78%, W 16% |
| 25 | 103.1 | 3.09 | Ag | Raman | 31.0 | W 43%, Lu 40%, Ga 17% |
| 26 | 103.1 | 3.09 | Au | infrared | 30.6 | W 40%, Lu 40%, Ga 19% |
| 27 | 107.8 | 3.23 | Au | infrared | 33.0 | W 53%, Lu 30%, Ga 18% |
| 28 | 108.1 | 3.24 | Ag | Raman | 32.1 | W 52%, Lu 32%, Ga 16% |
| 29 | 108.7 | 3.26 | Au | infrared | 22.6 | Ga 59%, Lu 27% |
| 30 | 109.7 | 3.29 | Ag | Raman | 20.4 | Lu 56%, Ga 24%, W 20% |
| 31 | 112.9 | 3.39 | Ag | Raman | 16.4 | W 55%, Lu 39% |
| 32 | 116.3 | 3.49 | Au | infrared | 12.0 | Lu 70%, Ga 23% |
| 33 | 117.7 | 3.53 | Ag | Raman | 27.3 | Ga 49%, W 34%, Lu 17% |
| 34 | 121.0 | 3.63 | Au | infrared | 15.0 | Ga 72%, W 15% |
| 35 | 123.1 | 3.69 | Ag | Raman | 29.9 | W 71%, Ga 24% |
| 36 | 123.3 | 3.70 | Au | infrared | 28.2 | W 73%, Ga 24% |
| 37 | 123.9 | 3.72 | Ag | Raman | 21.7 | Ga 50%, W 46% |
| 38 | 124.2 | 3.72 | Au | infrared | 16.7 | W 84% |
| 39 | 127.5 | 3.82 | Au | infrared | 26.9 | W 73%, Ga 17% |
| 40 | 127.7 | 3.83 | Ag | Raman | 20.8 | W 75% |
| 41 | 130.2 | 3.90 | Ag | Raman | 19.6 | W 47%, Ga 27%, Lu 26% |
| 42 | 131.9 | 3.96 | Ag | Raman | 12.5 | Lu 58%, Ga 26%, W 16% |
| 43 | 132.0 | 3.96 | Au | infrared | 17.6 | Lu 56%, Ga 24%, W 20% |
| 44 | 132.8 | 3.98 | Au | infrared | 20.3 | Lu 52%, Ga 25%, W 23% |
| 45 | 133.4 | 4.00 | Ag | Raman | 33.6 | W 52%, Ga 29%, Lu 19% |
| 46 | 133.7 | 4.01 | Ag | Raman | 17.4 | Lu 45%, W 31%, Ga 25% |
| 47 | 134.1 | 4.02 | Au | infrared | 33.3 | W 58%, Ga 32% |
| 48 | 135.0 | 4.05 | Ag | Raman | 28.0 | W 46%, Ga 37%, Lu 17% |
| 49 | 136.7 | 4.10 | Au | infrared | 21.8 | W 76%, Ga 18% |
| 50 | 137.4 | 4.12 | Ag | Raman | 23.9 | W 80% |
| 51 | 138.0 | 4.14 | Au | infrared | 21.8 | W 78% |
| 52 | 138.4 | 4.15 | Ag | Raman | 21.6 | W 76%, Ga 19% |
| 53 | 139.6 | 4.18 | Au | infrared | 24.1 | W 68%, Lu 19% |
| 54 | 139.9 | 4.20 | Ag | Raman | 21.1 | W 75%, Ga 17% |
| 55 | 140.0 | 4.20 | Au | infrared | 19.5 | W 77%, Ga 18% |
| 56 | 140.8 | 4.22 | Ag | Raman | 28.9 | W 73%, Ga 17% |
| 57 | 141.4 | 4.24 | Au | infrared | 22.8 | W 78% |
| 58 | 141.9 | 4.25 | Au | infrared | 21.4 | W 81% |
| 59 | 142.6 | 4.27 | Ag | Raman | 18.8 | W 82% |
| 60 | 143.0 | 4.29 | Au | infrared | 18.8 | W 97% |
| 61 | 144.0 | 4.32 | Ag | Raman | 29.2 | W 84% |
| 62 | 144.2 | 4.32 | Au | infrared | 26.4 | W 85% |
| 63 | 144.4 | 4.33 | Au | infrared | 28.4 | W 80% |
| 64 | 144.8 | 4.34 | Ag | Raman | 26.0 | W 86% |
| 65 | 145.0 | 4.35 | Au | infrared | 21.4 | W 91% |
| 66 | 145.4 | 4.36 | Ag | Raman | 28.9 | W 85% |
| 67 | 149.3 | 4.48 | Ag | Raman | 18.2 | Ga 51%, W 30%, Lu 19% |
| 68 | 150.3 | 4.51 | Au | infrared | 23.3 | W 72%, Ga 23% |
| 69 | 150.8 | 4.52 | Ag | Raman | 24.5 | W 72%, Ga 25% |
| 70 | 152.4 | 4.57 | Au | infrared | 18.8 | Ga 53%, W 36% |
| 71 | 155.5 | 4.66 | Au | infrared | 15.4 | W 91% |
| 72 | 155.7 | 4.67 | Ag | Raman | 15.5 | W 95% |
| 73 | 156.2 | 4.68 | Au | infrared | 13.9 | W 94% |
| 74 | 156.3 | 4.69 | Ag | Raman | 14.8 | W 96% |
| 75 | 157.3 | 4.72 | Au | infrared | 28.3 | W 51%, Ga 41% |
| 76 | 159.0 | 4.77 | Ag | Raman | 24.4 | W 68%, Ga 26% |
| 77 | 159.7 | 4.79 | Au | infrared | 25.0 | W 59%, Ga 32% |
| 78 | 160.5 | 4.81 | Ag | Raman | 27.1 | W 59%, Ga 34% |
| 79 | 160.6 | 4.82 | Ag | Raman | 17.5 | W 83% |
| 80 | 161.0 | 4.83 | Au | infrared | 17.8 | W 86% |
| 81 | 162.6 | 4.87 | Au | infrared | 11.2 | Ga 65%, W 26% |
| 82 | 163.9 | 4.91 | Ag | Raman | 24.0 | W 90% |
| 83 | 164.3 | 4.93 | Ag | Raman | 22.1 | W 72%, Ga 27% |
| 84 | 164.5 | 4.93 | Au | infrared | 21.0 | W 70%, Ga 28% |
| 85 | 164.8 | 4.94 | Ag | Raman | 23.7 | W 87% |
| 86 | 165.8 | 4.97 | Ag | Raman | 31.1 | W 85% |
| 87 | 175.7 | 5.27 | Au | infrared | 16.6 | W 97% |
| 88 | 175.9 | 5.27 | Ag | Raman | 16.8 | W 98% |
| 89 | 177.0 | 5.31 | Au | infrared | 29.6 | W 78%, Ga 17% |
| 90 | 177.5 | 5.32 | Ag | Raman | 31.0 | W 78%, Ga 16% |
| 91 | 178.4 | 5.35 | Au | infrared | 25.6 | W 72%, Ga 17% |
| 92 | 184.5 | 5.53 | Ag | Raman | 16.8 | W 85% |
| 93 | 185.4 | 5.56 | Au | infrared | 23.0 | W 84% |
| 94 | 186.6 | 5.59 | Ag | Raman | 30.2 | W 74%, Ga 26% |
| 95 | 186.7 | 5.60 | Au | infrared | 25.4 | W 75%, Ga 23% |
| 96 | 190.9 | 5.72 | Au | infrared | 12.8 | Ga 58%, W 22%, Lu 20% |
| 97 | 191.3 | 5.73 | Ag | Raman | 16.8 | Ga 58%, W 35% |
| 98 | 191.5 | 5.74 | Au | infrared | 20.1 | Ga 59%, W 36% |
| 99 | 192.6 | 5.77 | Ag | Raman | 21.9 | Ga 44%, W 41% |
| 100 | 193.3 | 5.80 | Ag | Raman | 23.7 | Ga 46%, W 41% |
| 101 | 193.6 | 5.80 | Au | infrared | 26.5 | W 81%, Ga 16% |
| 102 | 194.3 | 5.83 | Ag | Raman | 24.7 | W 53%, Ga 38% |
| 103 | 194.6 | 5.83 | Au | infrared | 32.6 | W 59%, Ga 32% |
| 104 | 195.6 | 5.86 | Ag | Raman | 29.5 | W 67%, Ga 29% |
| 105 | 196.2 | 5.88 | Au | infrared | 16.0 | Ga 50%, W 39% |
| 106 | 198.8 | 5.96 | Ag | Raman | 19.7 | Ga 62%, W 23% |
| 107 | 201.7 | 6.05 | Ag | Raman | 23.5 | Ga 57%, W 41% |
| 108 | 201.7 | 6.05 | Au | infrared | 22.2 | W 66%, Ga 30% |
| 109 | 202.4 | 6.07 | Ag | Raman | 22.9 | W 68%, Ga 31% |
| 110 | 202.9 | 6.08 | Au | infrared | 16.3 | Ga 61%, W 38% |
| 111 | 203.3 | 6.10 | Ag | Raman | 16.2 | Ga 60%, W 38% |
| 112 | 203.5 | 6.10 | Au | infrared | 20.3 | W 64%, Ga 33% |
| 113 | 203.8 | 6.11 | Au | infrared | 13.3 | W 84% |
| 114 | 204.0 | 6.11 | Ag | Raman | 12.1 | W 77%, Ga 22% |
| 115 | 204.1 | 6.12 | Au | infrared | 24.7 | W 51%, Ga 40% |
| 116 | 204.3 | 6.12 | Ag | Raman | 15.3 | W 70%, Ga 29% |
| 117 | 205.6 | 6.16 | Au | infrared | 12.7 | Ga 72%, W 25% |
| 118 | 206.8 | 6.20 | Ag | Raman | 16.1 | Ga 68%, W 30% |
| 119 | 207.0 | 6.21 | Au | infrared | 21.3 | W 86% |
| 120 | 209.9 | 6.29 | Au | infrared | 13.8 | Ga 71%, W 27% |
| 121 | 211.3 | 6.33 | Ag | Raman | 17.5 | Ga 72%, W 24% |
| 122 | 213.7 | 6.41 | Au | infrared | 31.7 | W 62%, Ga 37% |
| 123 | 213.9 | 6.41 | Ag | Raman | 31.6 | W 63%, Ga 36% |
| 124 | 223.5 | 6.70 | Ag | Raman | 23.8 | Ga 49%, W 49% |
| 125 | 223.6 | 6.70 | Au | infrared | 23.4 | Ga 50%, W 48% |
| 126 | 228.3 | 6.84 | Au | infrared | 9.8 | Ga 55%, W 42% |
| 127 | 228.5 | 6.85 | Ag | Raman | 13.5 | Ga 51%, W 46% |
| 128 | 228.8 | 6.86 | Ag | Raman | 13.7 | W 91% |
| 129 | 229.8 | 6.89 | Au | infrared | 9.9 | Ga 57%, W 40% |
| 130 | 229.8 | 6.89 | Ag | Raman | 9.5 | Ga 56%, W 41% |
| 131 | 237.1 | 7.11 | Ag | Raman | 6.9 | Ga 96% |
| 132 | 238.3 | 7.15 | Au | infrared | 7.0 | Ga 96% |
| 133 | 244.2 | 7.32 | Ag | Raman | 8.6 | Ga 97% |
| 134 | 278.4 | 8.35 | Au | infrared | 6.0 | Ga 85% |
| 135 | 278.5 | 8.35 | Ag | Raman | 7.3 | Ga 85% |
| 136 | 278.8 | 8.36 | Au | infrared | 7.7 | Ga 86% |
| 137 | 280.6 | 8.41 | Au | infrared | 7.5 | Ga 86% |
| 138 | 281.0 | 8.42 | Ag | Raman | 8.2 | Ga 85% |
| 139 | 281.3 | 8.43 | Ag | Raman | 8.4 | Ga 85% |
| 140 | 283.3 | 8.49 | Au | infrared | 11.2 | Ga 85% |
| 141 | 284.2 | 8.52 | Ag | Raman | 7.7 | Ga 86% |

The eigenvectors of the lowest and highest modes follow, weighted by mass and of unit length, with one partner of any degenerate set:

| Atom | 44 cm⁻¹ (Au) | 59 cm⁻¹ (Au) | 62 cm⁻¹ (Ag) | 283 cm⁻¹ (Au) | 284 cm⁻¹ (Ag) |
| --- | --- | --- | --- | --- | --- |
| Ga1 | 0.020 0.021 0.038 | 0.020 0.089 0.001 | -0.057 0.124 -0.009 | -0.041 0.002 0.385 | -0.042 -0.007 0.404 |
| Ga2 | -0.424 -0.052 0.026 | -0.009 0.187 -0.002 | -0.158 -0.038 0.015 | -0.010 0.035 -0.172 | -0.001 0.029 0.193 |
| Ga3 | -0.017 -0.020 -0.023 | 0.007 0.089 0.000 | 0.034 -0.132 -0.005 | -0.021 -0.007 -0.176 | 0.004 -0.004 0.026 |
| Ga4 | -0.424 -0.052 0.026 | -0.009 0.187 -0.002 | 0.158 0.038 -0.015 | -0.010 0.035 -0.172 | 0.001 -0.029 -0.193 |
| Ga5 | 0.016 -0.020 -0.026 | -0.007 0.090 0.000 | 0.016 0.131 0.003 | 0.023 -0.007 -0.192 | 0.004 0.003 -0.025 |
| Ga6 | -0.044 0.046 -0.032 | 0.000 0.195 0.002 | -0.006 0.013 0.000 | -0.009 -0.034 0.089 | -0.001 0.027 0.008 |
| Ga7 | -0.044 0.046 -0.032 | 0.000 0.195 0.002 | 0.006 -0.013 0.000 | -0.009 -0.034 0.089 | 0.001 -0.027 -0.008 |
| Ga8 | 0.049 0.044 -0.034 | 0.000 0.195 0.001 | 0.003 0.014 -0.003 | 0.009 -0.037 0.096 | 0.001 0.025 0.008 |
| Ga9 | -0.020 0.020 0.037 | -0.020 0.089 0.001 | 0.038 0.124 -0.009 | 0.040 0.001 0.356 | 0.044 -0.008 0.423 |
| Ga10 | 0.428 -0.052 0.026 | 0.007 0.187 -0.002 | 0.159 -0.040 0.014 | 0.010 0.035 -0.159 | 0.001 0.028 0.201 |
| Ga11 | 0.016 -0.020 -0.026 | -0.007 0.090 0.000 | -0.016 -0.131 -0.003 | 0.023 -0.007 -0.192 | -0.004 -0.003 0.025 |
| Ga12 | 0.428 -0.052 0.026 | 0.007 0.187 -0.002 | -0.159 0.040 -0.014 | 0.010 0.035 -0.159 | -0.001 -0.028 -0.201 |
| Ga13 | -0.017 -0.020 -0.023 | 0.007 0.089 0.000 | -0.034 0.132 0.005 | -0.021 -0.007 -0.176 | -0.004 0.004 -0.026 |
| Ga14 | 0.049 0.044 -0.034 | 0.000 0.195 0.001 | -0.003 -0.014 0.003 | 0.009 -0.037 0.096 | -0.001 -0.025 -0.008 |
| Ga15 | 0.020 0.021 0.038 | 0.020 0.089 0.001 | 0.057 -0.124 0.009 | -0.041 0.002 0.385 | 0.042 0.007 -0.404 |
| Ga16 | -0.020 0.020 0.037 | -0.020 0.089 0.001 | -0.038 -0.124 0.009 | 0.040 0.001 0.356 | -0.044 0.008 -0.423 |
| Lu1 | 0.000 -0.031 -0.045 | 0.000 0.139 0.007 | -0.018 0.258 -0.030 | 0.000 0.027 -0.012 | 0.001 0.022 -0.003 |
| Lu2 | 0.003 0.049 -0.012 | 0.000 0.215 0.020 | 0.017 -0.214 0.215 | -0.001 -0.035 0.005 | -0.001 0.029 0.014 |
| Lu3 | -0.002 0.104 0.173 | 0.001 0.169 -0.018 | -0.015 0.217 0.235 | 0.001 -0.041 0.016 | -0.001 -0.033 -0.022 |
| Lu4 | 0.002 -0.121 -0.210 | 0.001 0.226 -0.012 | 0.017 -0.180 -0.118 | 0.001 0.055 -0.008 | 0.001 -0.041 -0.001 |
| Lu5 | 0.002 -0.121 -0.210 | 0.001 0.226 -0.012 | -0.017 0.180 0.118 | 0.001 0.055 -0.008 | -0.001 0.041 0.001 |
| Lu6 | -0.002 0.104 0.173 | 0.001 0.169 -0.018 | 0.015 -0.217 -0.235 | 0.001 -0.041 0.016 | 0.001 0.033 0.022 |
| Lu7 | 0.003 0.049 -0.012 | 0.000 0.215 0.020 | -0.017 0.214 -0.215 | -0.001 -0.035 0.005 | 0.001 -0.029 -0.014 |
| Lu8 | 0.000 -0.031 -0.045 | 0.000 0.139 0.007 | 0.018 -0.258 0.030 | 0.000 0.027 -0.012 | -0.001 -0.022 0.003 |
| W1 | 0.002 0.009 -0.009 | -0.001 -0.143 -0.001 | -0.001 0.007 -0.003 | 0.001 0.025 -0.006 | 0.000 0.020 0.002 |
| W2 | 0.008 0.002 -0.007 | 0.000 -0.089 0.000 | -0.022 0.096 0.006 | -0.001 -0.028 -0.009 | -0.001 -0.020 -0.006 |
| W3 | -0.010 0.000 0.016 | 0.000 -0.089 -0.002 | 0.036 -0.096 -0.007 | -0.001 0.029 -0.001 | 0.001 -0.022 0.013 |
| W4 | -0.003 -0.004 0.025 | -0.002 -0.142 -0.002 | 0.004 -0.007 -0.007 | 0.002 -0.025 0.021 | 0.002 0.020 0.020 |
| W5 | -0.001 0.006 0.032 | 0.001 -0.124 -0.012 | -0.014 0.078 0.021 | 0.007 0.008 -0.172 | -0.005 -0.005 -0.191 |
| W6 | -0.003 0.004 -0.012 | 0.000 -0.124 -0.004 | 0.014 -0.067 -0.023 | 0.004 -0.008 0.071 | 0.000 -0.005 -0.008 |
| W7 | 0.002 -0.007 0.023 | 0.002 -0.143 0.003 | 0.006 0.008 0.000 | -0.002 -0.024 0.022 | 0.001 -0.018 -0.019 |
| W8 | 0.007 0.000 0.018 | -0.001 -0.088 0.000 | 0.009 0.098 0.003 | 0.001 0.028 0.000 | 0.001 0.023 -0.014 |
| W9 | -0.008 -0.001 -0.004 | -0.001 -0.091 0.001 | 0.007 -0.094 -0.006 | 0.001 -0.025 -0.009 | -0.001 0.022 0.006 |
| W10 | -0.002 0.006 -0.013 | 0.000 -0.142 0.001 | -0.004 0.001 0.003 | -0.001 0.023 -0.006 | 0.000 -0.018 -0.002 |
| W11 | 0.002 0.002 -0.038 | 0.000 -0.124 0.004 | -0.012 0.085 -0.011 | -0.004 -0.007 0.087 | 0.000 0.006 0.011 |
| W12 | 0.001 -0.009 0.053 | 0.000 -0.124 0.013 | 0.013 -0.071 0.037 | -0.006 0.006 -0.138 | -0.003 0.007 0.158 |
| W13 | -0.002 0.006 -0.013 | 0.000 -0.142 0.001 | 0.004 -0.001 -0.003 | -0.001 0.023 -0.006 | 0.000 0.018 0.002 |
| W14 | -0.008 -0.001 -0.004 | -0.001 -0.091 0.001 | -0.007 0.094 0.006 | 0.001 -0.025 -0.009 | 0.001 -0.022 -0.006 |
| W15 | 0.007 0.000 0.018 | -0.001 -0.088 0.000 | -0.009 -0.098 -0.003 | 0.001 0.028 0.000 | -0.001 -0.023 0.014 |
| W16 | 0.002 -0.007 0.023 | 0.002 -0.143 0.003 | -0.006 -0.008 0.000 | -0.002 -0.024 0.022 | -0.001 0.018 0.019 |
| W17 | 0.001 -0.009 0.053 | 0.000 -0.124 0.013 | -0.013 0.071 -0.037 | -0.006 0.006 -0.138 | 0.003 -0.007 -0.158 |
| W18 | 0.002 0.002 -0.038 | 0.000 -0.124 0.004 | 0.012 -0.085 0.011 | -0.004 -0.007 0.087 | 0.000 -0.006 -0.011 |
| W19 | -0.003 -0.004 0.025 | -0.002 -0.142 -0.002 | -0.004 0.007 0.007 | 0.002 -0.025 0.021 | -0.002 -0.020 -0.020 |
| W20 | -0.010 0.000 0.016 | 0.000 -0.089 -0.002 | -0.036 0.096 0.007 | -0.001 0.029 -0.001 | -0.001 0.022 -0.013 |
| W21 | 0.008 0.002 -0.007 | 0.000 -0.089 0.000 | 0.022 -0.096 -0.006 | -0.001 -0.028 -0.009 | 0.001 0.020 0.006 |
| W22 | 0.002 0.009 -0.009 | -0.001 -0.143 -0.001 | 0.001 -0.007 0.003 | 0.001 0.025 -0.006 | 0.000 -0.020 -0.002 |
| W23 | -0.003 0.004 -0.012 | 0.000 -0.124 -0.004 | -0.014 0.067 0.023 | 0.004 -0.008 0.071 | 0.000 0.005 0.008 |
| W24 | -0.001 0.006 0.032 | 0.001 -0.124 -0.012 | 0.014 -0.078 -0.021 | 0.007 0.008 -0.172 | 0.005 0.005 0.191 |

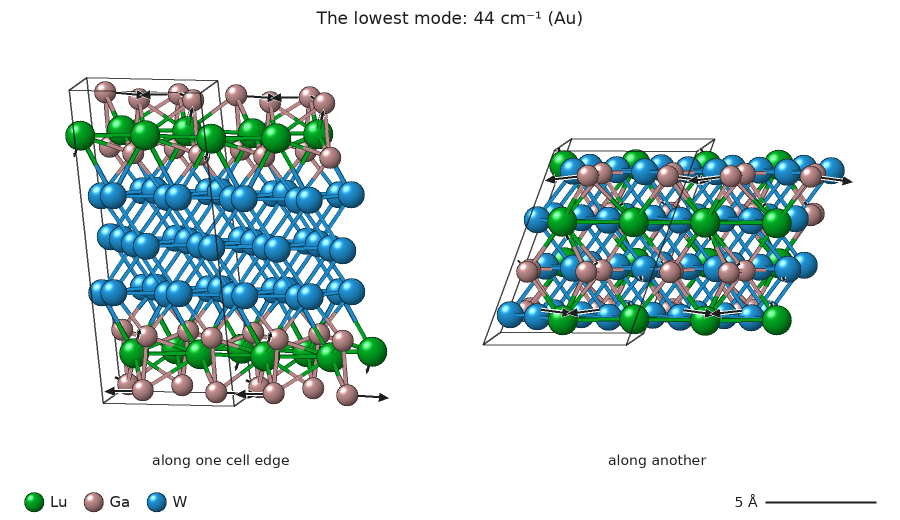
The lowest mode of polymorph S3 of LuGa2W3, at 44 cm⁻¹ (Au). Its kinetic energy and motion: Ga 77%, Lu 21%. The arrows give the atoms' displacements, much enlarged and seen along two edges of the cell. Those under 15% of the largest are left out.

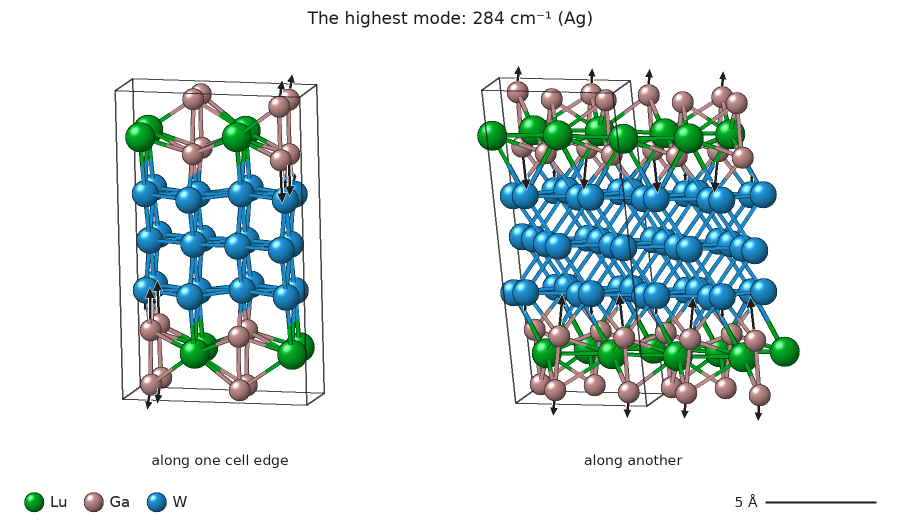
The highest mode of polymorph S3 of LuGa2W3, at 284 cm⁻¹ (Ag). Its kinetic energy and motion: Ga 86%. The arrows give the atoms' displacements, much enlarged and seen along two edges of the cell. Those under 15% of the largest are left out.

### Convergence and error bars

To test the settings, a mode was frozen in, by 0.03 Å for the atom that moves most, in both senses. The table has its normal coordinate Q in Å √amu, and the returned forces projected on it, in eV/(Å √amu). The frequency is 521.47 times the root of (F₋ − F₊)/2Q.

| Mode | k-mesh | Cutoff (eV) | Q | F₊ | F₋ | cm⁻¹ |
| --- | --- | --- | --- | --- | --- | --- |
| 44 cm⁻¹ (Au) | 6×4×3 | 500 | 0.57955 | -0.004289 | 0.004289 | 44.86 |
| 44 cm⁻¹ (Au) | 9×6×4 | 500 | 0.57955 | -0.004321 | 0.004321 | 45.03 |
| 44 cm⁻¹ (Au) | 6×4×3 | 650 | 0.57955 | -0.004263 | 0.004263 | 44.72 |
| 284 cm⁻¹ (Ag) | 6×4×3 | 500 | 0.58855 | -0.174003 | 0.176107 | 284.40 |
| 284 cm⁻¹ (Ag) | 9×6×4 | 500 | 0.58855 | -0.176619 | 0.173733 | 284.49 |
| 284 cm⁻¹ (Ag) | 6×4×3 | 650 | 0.58855 | -0.173982 | 0.176183 | 284.42 |

So the mode at 44 cm⁻¹ (Au) moves by 0.16 for the finer mesh, 0.14 for the higher cutoff, 1.31 for freezing the mode in place of single atoms and 0.03 for the noise in the force constants, which add in quadrature to ±1.4 cm⁻¹.

So the mode at 284 cm⁻¹ (Ag) moves by 0.10 for the finer mesh, 0.02 for the higher cutoff, 0.23 for freezing the mode in place of single atoms and 0.00 for the noise in the force constants, which add in quadrature to ±0.3 cm⁻¹.

The error bars are numerical, and rounded up. They leave out the functional's own error, which is usually the larger, and all effects of temperature.

### Against the learned potential

The search for structures calculated the same modes in its learned interatomic potential, which is neither PET-MAD nor PET-OMat, and returned the frequencies in the last column.

| Place | DFT (cm⁻¹) | Potential (cm⁻¹) |
| --- | --- | --- |
| 1 | 44 | 33 |
| 2 | 59 | 55 |
| 3 | 62 | 56 |
| 4 | 62 | 61 |
| 5 | 68 | 61 |
| 6 | 68 | 66 |
| 7 | 76 | 72 |
| 8 | 78 | 73 |
| 9 | 78 | 76 |
| 10 | 79 | 76 |
| 11 | 81 | 78 |
| 12 | 86 | 79 |
| 13 | 87 | 81 |
| 14 | 89 | 84 |
| 15 | 91 | 85 |
| 16 | 93 | 89 |
| 17 | 94 | 91 |
| 18 | 95 | 91 |
| 19 | 96 | 91 |
| 20 | 97 | 92 |
| 21 | 97 | 94 |
| 22 | 99 | 97 |
| 23 | 102 | 99 |
| 24 | 102 | 99 |
| 25 | 103 | 102 |
| 26 | 103 | 102 |
| 27 | 108 | 106 |
| 28 | 108 | 106 |
| 29 | 109 | 106 |
| 30 | 110 | 107 |
| 31 | 113 | 108 |
| 32 | 116 | 111 |
| 33 | 118 | 113 |
| 34 | 121 | 117 |
| 35 | 123 | 119 |
| 36 | 123 | 119 |
| 37 | 124 | 120 |
| 38 | 124 | 124 |
| 39 | 127 | 127 |
| 40 | 128 | 127 |
| 41 | 130 | 127 |
| 42 | 132 | 130 |
| 43 | 132 | 130 |
| 44 | 133 | 131 |
| 45 | 133 | 131 |
| 46 | 134 | 131 |
| 47 | 134 | 131 |
| 48 | 135 | 132 |
| 49 | 137 | 133 |
| 50 | 137 | 133 |
| 51 | 138 | 134 |
| 52 | 138 | 134 |
| 53 | 140 | 135 |
| 54 | 140 | 135 |
| 55 | 140 | 135 |
| 56 | 141 | 136 |
| 57 | 141 | 136 |
| 58 | 142 | 137 |
| 59 | 143 | 137 |
| 60 | 143 | 138 |
| 61 | 144 | 139 |
| 62 | 144 | 141 |
| 63 | 144 | 141 |
| 64 | 145 | 142 |
| 65 | 145 | 142 |
| 66 | 145 | 144 |
| 67 | 149 | 144 |
| 68 | 150 | 144 |
| 69 | 151 | 145 |
| 70 | 152 | 145 |
| 71 | 155 | 149 |
| 72 | 156 | 149 |
| 73 | 156 | 149 |
| 74 | 156 | 150 |
| 75 | 157 | 150 |
| 76 | 159 | 151 |
| 77 | 160 | 153 |
| 78 | 161 | 154 |
| 79 | 161 | 155 |
| 80 | 161 | 155 |
| 81 | 163 | 156 |
| 82 | 164 | 156 |
| 83 | 164 | 159 |
| 84 | 165 | 159 |
| 85 | 165 | 165 |
| 86 | 166 | 165 |
| 87 | 176 | 170 |
| 88 | 176 | 170 |
| 89 | 177 | 172 |
| 90 | 177 | 172 |
| 91 | 178 | 176 |
| 92 | 185 | 176 |
| 93 | 185 | 178 |
| 94 | 187 | 181 |
| 95 | 187 | 181 |
| 96 | 191 | 186 |
| 97 | 191 | 186 |
| 98 | 191 | 188 |
| 99 | 193 | 189 |
| 100 | 193 | 189 |
| 101 | 194 | 189 |
| 102 | 194 | 190 |
| 103 | 195 | 191 |
| 104 | 196 | 192 |
| 105 | 196 | 192 |
| 106 | 199 | 194 |
| 107 | 202 | 194 |
| 108 | 202 | 196 |
| 109 | 202 | 197 |
| 110 | 203 | 198 |
| 111 | 203 | 198 |
| 112 | 204 | 198 |
| 113 | 204 | 199 |
| 114 | 204 | 200 |
| 115 | 204 | 200 |
| 116 | 204 | 202 |
| 117 | 206 | 202 |
| 118 | 207 | 202 |
| 119 | 207 | 205 |
| 120 | 210 | 207 |
| 121 | 211 | 208 |
| 122 | 214 | 209 |
| 123 | 214 | 209 |
| 124 | 223 | 219 |
| 125 | 224 | 219 |
| 126 | 228 | 221 |
| 127 | 228 | 224 |
| 128 | 229 | 225 |
| 129 | 230 | 225 |
| 130 | 230 | 226 |
| 131 | 237 | 234 |
| 132 | 238 | 236 |
| 133 | 244 | 243 |
| 134 | 278 | 274 |
| 135 | 278 | 275 |
| 136 | 279 | 276 |
| 137 | 281 | 276 |
| 138 | 281 | 277 |
| 139 | 281 | 278 |
| 140 | 283 | 279 |
| 141 | 284 | 279 |

Paired in order of frequency, the learned potential's 141 optical modes differ from DFT's by 5 cm⁻¹ in root mean square, and by 10 at most. Above 100 cm⁻¹ the potential is 2.4% lower at the median. Its lowest is 33 cm⁻¹ and its highest 279. Each method is on its own relaxed cell.

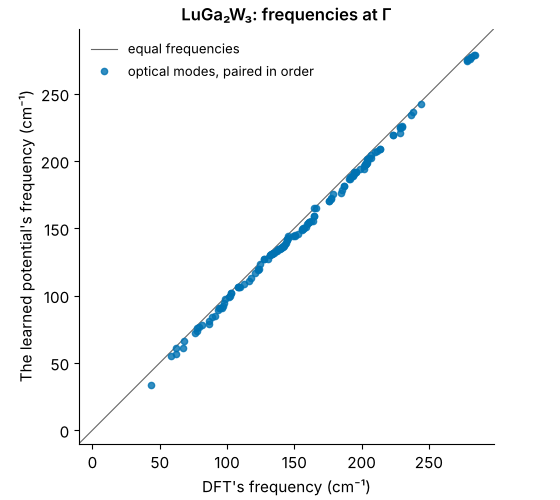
The optical frequencies at Γ of polymorph S3 of LuGa2W3, in the learned potential against DFT, paired in order of frequency and not by symmetry. An imaginary frequency is drawn as negative.


```
Our DFT code, r²SCAN+rVV10, a relaxation of the cell and the atoms: 48 atoms (P-1 at rest), 6×4×3 k-points, 500 eV, 72 s on one NVIDIA GB200 GPU
Our DFT code, r²SCAN+rVV10, the forces and stress at rest: 48 atoms (P-1 at rest), 6×4×3 k-points, 500 eV, 12 s on one NVIDIA GB200 GPU
Our DFT code, r²SCAN+rVV10, the forces of a displaced cell: 48 atoms (P-1 at rest), 6×4×3 k-points, 500 eV, 17 s (median of 144 runs) on one NVIDIA GB200 GPU
Our DFT code, r²SCAN+rVV10, the forces of a frozen mode: 48 atoms (P-1 at rest), 6×4×3 k-points, 500 eV, 14 s (median of 4 runs) on one NVIDIA GB200 GPU
Our DFT code, r²SCAN+rVV10, the forces of a frozen mode: 48 atoms (P-1 at rest), 9×6×4 k-points, 500 eV, 35 s (median of 4 runs) on one NVIDIA GB200 GPU
Our DFT code, r²SCAN+rVV10, the forces of a frozen mode: 48 atoms (P-1 at rest), 6×4×3 k-points, 650 eV, 19 s (median of 4 runs) on one NVIDIA GB200 GPU
```

### Limits

Only Γ was calculated, so these modes say nothing of distortions that enlarge the cell. They are harmonic, at 0 K.

## Isotope shifts of the vibrations: polymorph S3 of LuGa2W3

The modes are from r²SCAN+rVV10, in our DFT code. The log of the vibrations tells of the occupations.

Changing an isotope changes the masses and leaves the force constants alone, so the shifts show which atoms each line belongs to. The dynamical matrix was built again from the force constants that were calculated for the vibrations at Γ, with each of the elements below in turn given another mass, and modes were paired by the overlap of their eigenvectors. A star marks a pair whose squared overlap is under 0.7, where the new mass mixes neighbouring modes and the shift means little. The masses are physical constants.

| Element | Usual mass (amu) | Substituted mass (amu) |
| --- | --- | --- |
| Ga | 69.723 | 70.925 |

| cm⁻¹ | Symmetry | Ga's share (%), and shift with ⁷¹Ga (cm⁻¹) |
| --- | --- | --- |
| 43.6 | Au | 77, -0.29 |
| 58.5 | Au | 36, -0.18 |
| 61.7 | Ag | 25, -0.13 |
| 62.2 | Ag | 14, -0.08 |
| 67.6 | Au | 52, -0.30 |
| 67.7 | Ag | 27, -0.16 |
| 76.3 | Au | 15, -0.10 |
| 77.6 | Au | 17, -0.11 |
| 77.8 | Ag | 15, -0.10 |
| 78.9 | Ag | 94, -0.63 |
| 81.3 | Ag | 13, -0.09 |
| 86.3 | Au | 18, -0.13 |
| 86.6 | Ag | 26, -0.19 |
| 89.1 | Au | 91, -0.69 |
| 91.4 | Ag | 13, -0.11 |
| 93.3 | Au | 10, -0.08 |
| 94.2 | Ag | 17, -0.14 |
| 94.7 | Au | 25, -0.20 |
| 96.3 | Ag | 95, -0.78 |
| 97.3 | Ag | 4, -0.03 |
| 97.5 | Au | 13, -0.11 |
| 98.5 | Au | 43, -0.36 |
| 101.8 | Au | 12, -0.11 |
| 102.2 | Ag | 6, -0.05 |
| 103.1 | Ag | 17, -0.15 |
| 103.1 | Au | 19, -0.17 |
| 107.8 | Au | 18, -0.17 |
| 108.1 | Ag | 16, -0.16 |
| 108.7 | Au | 59, -0.54 |
| 109.7 | Ag | 24, -0.23 |
| 112.9 | Ag | 6, -0.06 |
| 116.3 | Au | 23, -0.23 |
| 117.7 | Ag | 49, -0.49 |
| 121.0 | Au | 72, -0.74 |
| 123.1 | Ag | 24, -0.26 |
| 123.3 | Au | 24, -0.26 |
| 123.9 | Ag | 50, -0.54 |
| 124.2 | Au | 4, -0.04 |
| 127.5 | Au | 17, -0.19 |
| 127.7 | Ag | 15, -0.16 |
| 130.2 | Ag | 27, -0.28 |
| 131.9 | Ag | 26, -0.30 |
| 132.0 | Au | 24, -0.28 |
| 132.8 | Au | 25, -0.30 |
| 133.4 | Ag | 29, -0.34 |
| 133.7 | Ag | 25, -0.29 |
| 134.1 | Au | 32, -0.38 |
| 135.0 | Ag | 37, -0.44 |
| 136.7 | Au | 18, -0.22 |
| 137.4 | Ag | 12, -0.15 |
| 138.0 | Au | 15, -0.17 |
| 138.4 | Ag | 19, -0.23 |
| 139.6 | Au | 13, -0.16 |
| 139.9 | Ag | 17, -0.20 |
| 140.0 | Au | 18, -0.21 |
| 140.8 | Ag | 17, -0.20 |
| 141.4 | Au | 12, -0.14 |
| 141.9 | Au | 11, -0.14 |
| 142.6 | Ag | 7, -0.09 |
| 143.0 | Au | 0, -0.01 |
| 144.0 | Ag | 4, -0.05 |
| 144.2 | Au | 3, -0.04 |
| 144.4 | Au | 5, -0.07 |
| 144.8 | Ag | 5, -0.06 |
| 145.0 | Au | 5, -0.07 |
| 145.4 | Ag | 6, -0.07 |
| 149.3 | Ag | 51, -0.64 |
| 150.3 | Au | 23, -0.29 |
| 150.8 | Ag | 25, -0.32 |
| 152.4 | Au | 53, -0.69 |
| 155.5 | Au | 8, -0.12 |
| 155.7 | Ag | 4, -0.07 |
| 156.2 | Au | 4, -0.09 |
| 156.3 | Ag | 3, -0.04 |
| 157.3 | Au | 41, -0.55 |
| 159.0 | Ag | 26, -0.38 |
| 159.7 | Au | 32, -0.42 |
| 160.5 | Ag | 34, -0.49 |
| 160.6 | Ag | 11, -0.09 |
| 161.0 | Au | 9, -0.11 |
| 162.6 | Au | 65, -0.88 |
| 163.9 | Ag | 9, -0.12 |
| 164.3 | Ag | 27, -0.37 |
| 164.5 | Au | 28, -0.38 |
| 164.8 | Ag | 10, -0.15 |
| 165.8 | Ag | 10, -0.15 |
| 175.7 | Au | 3, -0.04 |
| 175.9 | Ag | 2, -0.03 |
| 177.0 | Au | 17, -0.26 |
| 177.5 | Ag | 16, -0.25 |
| 178.4 | Au | 17, -0.27 |
| 184.5 | Ag | 15, -0.24 |
| 185.4 | Au | 15, -0.24 |
| 186.6 | Ag | 26, -0.41 |
| 186.7 | Au | 23, -0.36 |
| 190.9 | Au | 58, -0.97 |
| 191.3 | Ag | 58, -0.98 |
| 191.5 | Au | 59, -0.97 |
| 192.6 | Ag | 44, -0.85 |
| 193.3 | Ag | 46, -0.73 |
| 193.6 | Au | 16, -0.25 |
| 194.3 | Ag | 38, -0.58 |
| 194.6 | Au | 32, -0.63 |
| 195.6 | Ag | 29, -0.38 |
| 196.2 | Au | 50, -0.70 |
| 198.8 | Ag | 62, -1.05 |
| 201.7 | Ag | 57, -1.02 |
| 201.7 | Au | 30, -0.53 |
| 202.4 | Ag | 31, -0.52 |
| 202.9 | Au | 61, -1.15 |
| 203.3 | Ag | 60, -1.12 |
| 203.5 | Au | 33, -0.62 |
| 203.8 | Au | 15, -0.27 |
| 204.0 | Ag | 22, -0.33 |
| 204.1 | Au | 40, -0.50* |
| 204.3 | Ag | 29, -0.41 |
| 205.6 | Au | 72, -1.25 |
| 206.8 | Ag | 68, -1.17 |
| 207.0 | Au | 13, -0.24 |
| 209.9 | Au | 71, -1.26 |
| 211.3 | Ag | 72, -1.29 |
| 213.7 | Au | 37, -0.72 |
| 213.9 | Ag | 36, -0.71 |
| 223.5 | Ag | 49, -0.89 |
| 223.6 | Au | 50, -0.89 |
| 228.3 | Au | 55, -1.06 |
| 228.5 | Ag | 51, -1.08 |
| 228.8 | Ag | 9, -0.06 |
| 229.8 | Au | 57, -1.10 |
| 229.8 | Ag | 56, -1.10 |
| 237.1 | Ag | 96, -1.94 |
| 238.3 | Au | 96, -1.95 |
| 244.2 | Ag | 97, -2.02 |
| 278.4 | Au | 85, -2.00 |
| 278.5 | Ag | 85, -2.01 |
| 278.8 | Au | 86, -2.02 |
| 280.6 | Au | 86, -2.04 |
| 281.0 | Ag | 85, -2.03 |
| 281.3 | Ag | 85, -2.04 |
| 283.3 | Au | 85, -2.04 |
| 284.2 | Ag | 86, -2.07 |

For a small change of mass, or a mode that the element dominates, and unless the mode mixes with a near one of its own symmetry, a shift is close to ω[√(1 − s(1 − m/m′)) − 1], where m and m′ are the two masses and s is the element's share of the kinetic energy. That is exact for a diatomic molecule, and for any mode to first order in the change of mass. For the mode at 284 cm⁻¹ (Ag) with ⁷¹Ga that is 284.2 × [√(1 − 0.858 × 0.0169) − 1] = -2.07 cm⁻¹, against -2.07 from the whole matrix. The shifts are harmonic, and leave out the change of volume and the disorder of a mixture of isotopes.

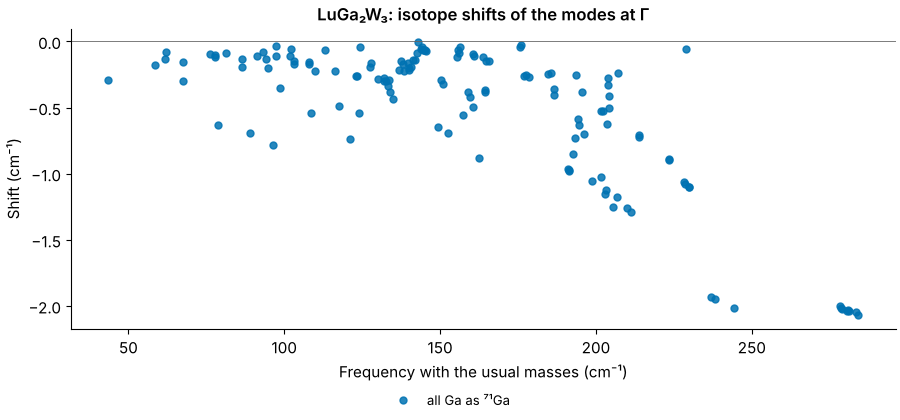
How far each real mode at Γ of polymorph S3 of LuGa2W3 moves when all atoms of one element are given another isotope's mass.

## Thermal expansion and heat capacity of polymorph S3

The phonons here are calculated in the learned interatomic potential that was used for the structure search.

A harmonic crystal doesn't expand. A real one does because its frequencies change with strain, so that straining it can lower the phonons' free energy at the cost of some elastic energy. Two routes are taken. The first expands to first order about the static structure, which gives every direction. The second finds the least of the free energy over several volumes, which also gives the bulk modulus against temperature, but it keeps the static shape of the cell at each volume. Neither includes the change of frequency that the phonons' own amplitudes bring.

### Polymorph S3

The structure (P-1, 48 atoms) was taken from DFT and relaxed again in the learned potential, since phonons need a structure at rest in the forces that are used. Its volume went from 17.096 to 17.235 Å³ per atom, a change of 0.8%, and the furthest that an atom moved within the cell was 0.036 Å. The conventional cell is then a = 6.562, b = 9.428 and c = 14.357 Å, with α = 87.7°, β = 83.4° and γ = 69.6°.

The force constants come from moving each of the 48 atoms of the primitive cell by ±0.02 Å along three axes, in a supercell of 2496 atoms whose shortest repeat is 36.9 Å. On a mesh of 10×8×4 wave vectors, which avoids Γ, the frequencies reach 8.37 THz and average 4.58 THz. The lowest is 0.29 THz, so none is imaginary.

The mesh's modes are spread as follows, per atom of the crystal. Each mode is divided among the elements by their shares of its kinetic energy.

| Frequency (THz) | All | Ga | Lu | W |
| --- | --- | --- | --- | --- |
| 0.28 to 0.56 | 0.0013 | 0.0002 | 0.0003 | 0.0008 |
| 0.56 to 0.84 | 0.0043 | 0.0007 | 0.0008 | 0.0028 |
| 0.84 to 1.12 | 0.0113 | 0.0045 | 0.0021 | 0.0048 |
| 1.12 to 1.39 | 0.0171 | 0.0066 | 0.0033 | 0.0071 |
| 1.39 to 1.67 | 0.0357 | 0.0166 | 0.0086 | 0.0105 |
| 1.67 to 1.95 | 0.0447 | 0.0142 | 0.0180 | 0.0125 |
| 1.95 to 2.23 | 0.1167 | 0.0400 | 0.0570 | 0.0196 |
| 2.23 to 2.51 | 0.1460 | 0.0480 | 0.0730 | 0.0250 |
| 2.51 to 2.79 | 0.1026 | 0.0277 | 0.0484 | 0.0265 |
| 2.79 to 3.07 | 0.0960 | 0.0234 | 0.0343 | 0.0383 |
| 3.07 to 3.35 | 0.1147 | 0.0318 | 0.0387 | 0.0443 |
| 3.35 to 3.63 | 0.1363 | 0.0363 | 0.0432 | 0.0569 |
| 3.63 to 3.90 | 0.1969 | 0.0429 | 0.0492 | 0.1047 |
| 3.90 to 4.18 | 0.2454 | 0.0448 | 0.0364 | 0.1642 |
| 4.18 to 4.46 | 0.2633 | 0.0452 | 0.0273 | 0.1908 |
| 4.46 to 4.74 | 0.2061 | 0.0316 | 0.0123 | 0.1622 |
| 4.74 to 5.02 | 0.1534 | 0.0264 | 0.0073 | 0.1197 |
| 5.02 to 5.30 | 0.1169 | 0.0240 | 0.0036 | 0.0893 |
| 5.30 to 5.58 | 0.0962 | 0.0336 | 0.0039 | 0.0587 |
| 5.58 to 5.86 | 0.1987 | 0.0853 | 0.0160 | 0.0974 |
| 5.86 to 6.14 | 0.2063 | 0.0871 | 0.0087 | 0.1105 |
| 6.14 to 6.41 | 0.0988 | 0.0402 | 0.0016 | 0.0570 |
| 6.41 to 6.69 | 0.1078 | 0.0529 | 0.0021 | 0.0528 |
| 6.69 to 6.97 | 0.0645 | 0.0421 | 0.0017 | 0.0206 |
| 6.97 to 7.25 | 0.0482 | 0.0468 | 0.0007 | 0.0007 |
| 7.25 to 7.53 | 0.0043 | 0.0042 | 0.0001 | 0.0000 |
| 8.09 to 8.37 | 0.1667 | 0.1431 | 0.0013 | 0.0223 |

#### Heat capacity and entropy

With x = hν/kT, a mode adds k·x²eˣ/(eˣ − 1)² to the heat capacity, k[x/(eˣ − 1) − ln(1 − e⁻ˣ)] to the entropy, and hν/2 + kT ln(1 − e⁻ˣ) to the free energy. These are averaged over the mesh, and given per atom. The mean square frequency is 23.75 THz², which corresponds to a Debye temperature of (h/k)·√(5⟨ν²⟩/3) = 302 K.

| T (K) | Free energy (meV) | Energy (meV) | Entropy (k) | Cv (k) | Cv (J/(g K)) |
| --- | --- | --- | --- | --- | --- |
| 0 | 28.43 | 28.43 | 0.0000 | 0.0000 | 0.0000 |
| 30 | 28.37 | 28.65 | 0.1079 | 0.3157 | 0.0182 |
| 40 | 28.22 | 29.04 | 0.2375 | 0.6073 | 0.0350 |
| 50 | 27.95 | 29.70 | 0.4065 | 0.9183 | 0.0529 |
| 75 | 26.54 | 32.43 | 0.9121 | 1.5830 | 0.0912 |
| 100 | 24.01 | 36.36 | 1.4327 | 2.0244 | 0.1166 |
| 125 | 20.39 | 41.04 | 1.9168 | 2.3037 | 0.1327 |
| 150 | 15.78 | 46.21 | 2.3539 | 2.4843 | 0.1431 |
| 200 | 3.98 | 57.41 | 3.1003 | 2.6893 | 0.1549 |
| 250 | −10.74 | 69.25 | 3.7128 | 2.7944 | 0.1610 |
| 300 | −27.88 | 81.43 | 4.2281 | 2.8546 | 0.1645 |
| 350 | −47.07 | 93.81 | 4.6712 | 2.8919 | 0.1666 |
| 400 | −68.05 | 106.33 | 5.0590 | 2.9166 | 0.1680 |
| 450 | −90.61 | 118.94 | 5.4036 | 2.9338 | 0.1690 |
| 500 | −114.57 | 131.60 | 5.7134 | 2.9462 | 0.1697 |
| 600 | −166.19 | 157.07 | 6.2521 | 2.9624 | 0.1707 |
| 700 | −222.09 | 182.64 | 6.7096 | 2.9723 | 0.1712 |
| 800 | −281.66 | 208.29 | 7.1069 | 2.9788 | 0.1716 |
| 900 | −344.44 | 233.98 | 7.4580 | 2.9832 | 0.1719 |
| 1000 | −410.09 | 259.70 | 7.7725 | 2.9864 | 0.1720 |

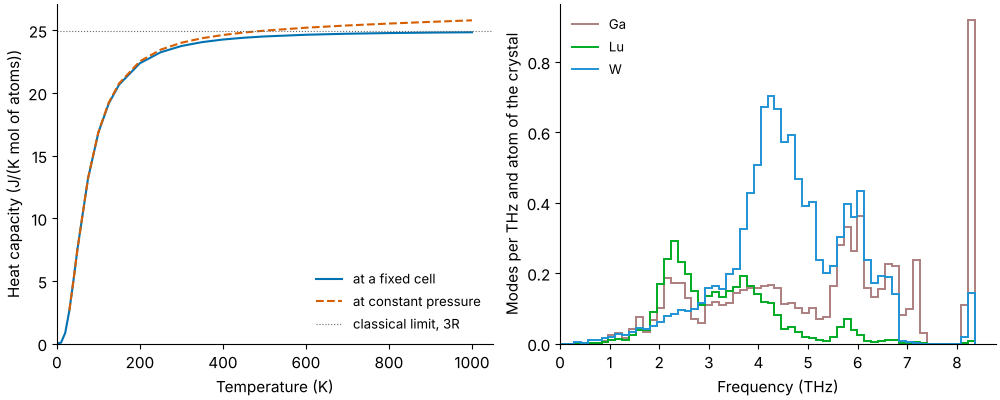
The lattice's heat capacity in S3 (left), and the density of the phonons from which it comes, divided among the elements by their shares of each mode's kinetic energy (right).

#### Stiffness

The cell was strained by ±0.6% in each of the six Voigt directions, with shears as engineering strains, and its atoms were relaxed each time. x, y and z are the Cartesian axes in which the conventional cell's unit vectors are a = (1.000, 0.000, 0.000), b = (0.348, 0.937, 0.000), c = (0.114, 0.000, 0.993). Stresses are in GPa, and positive in tension.

| Strain | xx | yy | zz | yz | xz | xy | Energy (meV/atom) | Largest shift (Å) |
| --- | --- | --- | --- | --- | --- | --- | --- | --- |
| +xx | 1.580 | 0.668 | 0.550 | −0.005 | 0.000 | 0.000 | 0.516 | 0.009 |
| −xx | −1.659 | −0.696 | −0.573 | 0.003 | 0.000 | 0.000 | 0.533 | 0.008 |
| +yy | 0.664 | 1.728 | 0.551 | −0.004 | 0.000 | 0.000 | 0.561 | 0.012 |
| −yy | −0.702 | −1.787 | −0.573 | 0.004 | 0.000 | 0.000 | 0.576 | 0.010 |
| +zz | 0.554 | 0.551 | 1.597 | −0.002 | 0.000 | 0.000 | 0.520 | 0.009 |
| −zz | −0.581 | −0.576 | −1.698 | 0.003 | 0.000 | 0.000 | 0.542 | 0.009 |
| +yz | 0.000 | −0.013 | −0.008 | 0.522 | 0.000 | 0.000 | 0.170 | 0.008 |
| −yz | 0.000 | −0.007 | −0.003 | −0.522 | 0.000 | 0.000 | 0.170 | 0.008 |
| +xz | −0.007 | −0.003 | −0.008 | 0.000 | 0.604 | −0.001 | 0.197 | 0.010 |
| −xz | −0.007 | −0.003 | −0.008 | 0.000 | −0.604 | 0.001 | 0.197 | 0.010 |
| +xy | −0.008 | −0.013 | 0.000 | 0.000 | −0.001 | 0.731 | 0.236 | 0.002 |
| −xy | −0.008 | −0.013 | 0.000 | 0.000 | 0.001 | −0.731 | 0.236 | 0.002 |

Each column of the stiffness is the difference between two such stresses over 0.012. So C₁₁ = (1.580 − (−1.659))/0.012 = 269.9 GPa. Making the matrix symmetric and giving it the relaxed structure's symmetry changes no entry by more than 0.5 GPa.

| C (GPa) | xx | yy | zz | yz | xz | xy |
| --- | --- | --- | --- | --- | --- | --- |
| xx | 269.9 | 113.8 | 94.1 | −0.3 | 0.0 | 0.0 |
| yy | 113.8 | 292.9 | 93.8 | −0.6 | 0.0 | 0.0 |
| zz | 94.1 | 93.8 | 274.6 | −0.4 | 0.0 | 0.0 |
| yz | −0.3 | −0.6 | −0.4 | 87.0 | 0.0 | 0.0 |
| xz | 0.0 | 0.0 | 0.0 | 0.0 | 100.7 | −0.2 |
| xy | 0.0 | 0.0 | 0.0 | 0.0 | −0.2 | 121.8 |

Its least eigenvalue is 87.0 GPa, so it resists every strain. Its inverse is the compliance S, and one over the sum of S's upper left nine entries is the static bulk modulus under even pressure, 159.6 GPa.

#### Grüneisen parameters

The force constants were calculated again in each of the twelve strained cells. A mode with eigenvector e and angular frequency ω then has γᵢ = −⟨e|∂D/∂εᵢ|e⟩/(2ω²) = −∂ln ω/∂εᵢ, where D is the dynamical matrix, and its volume parameter is the mean of γ along x, y and z. The optical modes at Γ are these. Modes within 0.005 THz share their mean.

| Mode | THz | Mostly | γ xx | γ yy | γ zz | γ volume |
| --- | --- | --- | --- | --- | --- | --- |
| 4 | 1.04 | Ga 83% | 2.13 | −0.21 | 13.36 | 5.09 |
| 5 | 1.62 | Lu 48% | 1.46 | 3.42 | 6.57 | 3.81 |
| 6 | 1.66 | W 36% | −0.95 | 3.33 | 2.11 | 1.50 |
| 7 | 1.83 | W 48% | 2.36 | −0.25 | 2.66 | 1.59 |
| 8 | 1.84 | Lu 53% | 0.43 | 3.41 | 1.98 | 1.94 |
| 9 | 1.98 | Ga 54% | 1.32 | 0.81 | 1.55 | 1.23 |
| 10 | 2.18 | Lu 76% | −0.17 | 0.28 | 3.97 | 1.36 |
| 11 | 2.20 | Ga 96% | 2.26 | 0.92 | −0.41 | 0.92 |
| 12 | 2.28 | Lu 79% | 1.42 | 2.09 | 3.85 | 2.45 |
| 13 | 2.29 | Lu 72% | 0.41 | 0.88 | 2.81 | 1.37 |
| 14 | 2.33 | Lu 79% | 2.18 | 1.31 | 5.05 | 2.85 |
| 15 | 2.36 | Lu 78% | 0.88 | 1.71 | 3.48 | 2.03 |
| 16 | 2.42 | Ga 95% | 1.49 | 1.36 | 0.26 | 1.04 |
| 17 | 2.52 | Lu 73% | 0.86 | 1.78 | 3.95 | 2.20 |
| 18 | 2.54 | Ga 96% | 0.66 | 0.79 | −0.10 | 0.45 |
| 19 | 2.67 | Lu 63% | 1.17 | 1.71 | 1.50 | 1.46 |
| 20 | 2.72 | Lu 65% | 0.86 | 1.32 | 2.04 | 1.41 |
| 21 | 2.73 | W 59% | 0.33 | 1.92 | 2.17 | 1.47 |
| 22 | 2.74 | Lu 42% | 1.06 | 2.04 | 2.45 | 1.85 |
| 23 | 2.76 | W 58% | 0.11 | 1.97 | 2.19 | 1.42 |
| 24 | 2.83 | Lu 62% | 0.86 | 1.41 | 2.91 | 1.73 |
| 25 | 2.92 | Ga 41% | 2.70 | 1.32 | 2.43 | 2.15 |
| 26 | 2.97 | Lu 66% | 1.23 | 2.58 | 2.52 | 2.11 |
| 27 | 2.98 | Lu 78% | 1.22 | 2.38 | 2.89 | 2.17 |
| 28 | 3.05 | Lu 51% | 2.09 | 2.83 | 1.00 | 1.97 |
| 29 | 3.05 | Lu 52% | 2.09 | 2.83 | 1.00 | 1.97 |
| 30 | 3.17 | Lu 57% | 2.04 | 2.99 | 2.56 | 2.53 |
| 31 | 3.19 | Ga 60% | 1.71 | 3.08 | 0.63 | 1.81 |
| 32 | 3.19 | W 64% | 1.71 | 3.08 | 0.63 | 1.81 |
| 33 | 3.19 | W 64% | 1.71 | 3.08 | 0.63 | 1.81 |
| 34 | 3.22 | Ga 43% | 0.26 | 0.07 | 1.00 | 0.44 |
| 35 | 3.31 | W 48% | 1.87 | 1.14 | 1.84 | 1.62 |
| 36 | 3.39 | Lu 71% | 1.08 | 2.27 | 1.49 | 1.61 |
| 37 | 3.50 | Ga 68% | 1.46 | 2.60 | 1.41 | 1.82 |
| 38 | 3.57 | W 72% | 1.06 | 0.84 | 1.88 | 1.26 |
| 39 | 3.58 | W 73% | 1.09 | 0.75 | 1.99 | 1.27 |
| 40 | 3.60 | Ga 60% | 1.44 | 2.09 | 1.37 | 1.63 |
| 41 | 3.71 | W 87% | 2.22 | 0.61 | 1.88 | 1.57 |
| 42 | 3.77 | W 52% | 0.87 | 1.20 | 2.21 | 1.43 |
| 43 | 3.81 | W 79% | 1.71 | 1.66 | 0.77 | 1.38 |
| 44 | 3.81 | W 78% | 1.65 | 1.67 | 0.78 | 1.37 |
| 45 | 3.90 | W 61% | 1.93 | 0.48 | 1.47 | 1.29 |
| 46 | 3.91 | W 60% | 1.93 | 0.48 | 1.47 | 1.29 |
| 47 | 3.92 | W 70% | 2.96 | 2.34 | 0.69 | 1.99 |
| 48 | 3.93 | Lu 42% | 2.60 | 1.16 | 0.76 | 1.51 |
| 49 | 3.93 | Lu 43% | 2.60 | 1.16 | 0.76 | 1.51 |
| 50 | 3.94 | W 39% | 2.64 | 1.26 | 0.67 | 1.52 |
| 51 | 3.95 | W 51% | 2.33 | 1.18 | 0.57 | 1.36 |
| 52 | 3.99 | W 59% | 1.71 | 0.98 | 0.91 | 1.20 |
| 53 | 3.99 | W 45% | 1.71 | 0.98 | 0.91 | 1.20 |
| 54 | 4.03 | W 81% | 1.32 | 0.85 | 1.35 | 1.17 |
| 55 | 4.03 | W 67% | 0.97 | 0.40 | 1.26 | 0.87 |
| 56 | 4.03 | W 94% | 0.97 | 0.40 | 1.26 | 0.87 |
| 57 | 4.05 | W 87% | 1.25 | 0.67 | 1.16 | 1.03 |
| 58 | 4.05 | W 81% | 1.25 | 0.67 | 1.16 | 1.03 |
| 59 | 4.08 | W 80% | 1.63 | 1.57 | 1.03 | 1.41 |
| 60 | 4.08 | W 78% | 1.57 | 1.57 | 1.10 | 1.41 |
| 61 | 4.11 | W 82% | 1.66 | 1.18 | 1.07 | 1.30 |
| 62 | 4.12 | W 78% | 1.74 | 1.13 | 0.93 | 1.26 |
| 63 | 4.15 | W 45% | 0.91 | 0.86 | 0.92 | 0.90 |
| 64 | 4.18 | W 68% | 2.59 | 1.92 | 0.97 | 1.83 |
| 65 | 4.24 | W 75% | 1.41 | 1.70 | 1.01 | 1.37 |
| 66 | 4.24 | W 74% | 1.36 | 1.63 | 1.03 | 1.34 |
| 67 | 4.25 | W 66% | 1.42 | 1.58 | 0.94 | 1.32 |
| 68 | 4.27 | W 75% | 1.26 | 1.53 | 1.05 | 1.28 |
| 69 | 4.32 | Ga 53% | 1.45 | 0.53 | 0.57 | 0.85 |
| 70 | 4.33 | W 86% | 1.65 | 0.81 | 1.38 | 1.28 |
| 71 | 4.33 | W 88% | 1.65 | 0.81 | 1.38 | 1.28 |
| 72 | 4.35 | W 74% | 1.39 | 1.03 | 0.92 | 1.11 |
| 73 | 4.36 | W 73% | 1.39 | 1.03 | 0.92 | 1.11 |
| 74 | 4.47 | W 92% | 1.90 | 0.93 | 1.02 | 1.29 |
| 75 | 4.48 | W 94% | 1.33 | 1.37 | 1.09 | 1.26 |
| 76 | 4.48 | W 84% | 1.33 | 1.37 | 1.09 | 1.26 |
| 77 | 4.50 | W 92% | 2.60 | 0.27 | 1.05 | 1.31 |
| 78 | 4.51 | W 94% | 1.95 | 0.71 | 1.06 | 1.24 |
| 79 | 4.53 | Ga 47% | 1.49 | 1.44 | 2.75 | 1.89 |
| 80 | 4.59 | W 55% | 1.66 | 1.83 | 2.21 | 1.90 |
| 81 | 4.62 | Ga 49% | 1.44 | 1.55 | 2.31 | 1.77 |
| 82 | 4.64 | W 76% | 1.64 | 1.61 | 1.30 | 1.51 |
| 83 | 4.65 | W 73% | 1.64 | 1.61 | 1.30 | 1.51 |
| 84 | 4.67 | W 90% | 1.56 | 2.20 | 0.97 | 1.58 |
| 85 | 4.67 | W 90% | 1.56 | 2.20 | 0.97 | 1.58 |
| 86 | 4.78 | W 73% | 1.46 | 1.49 | 1.89 | 1.61 |
| 87 | 4.78 | W 73% | 1.46 | 1.49 | 1.89 | 1.61 |
| 88 | 4.95 | W 89% | 1.89 | 1.80 | 1.07 | 1.59 |
| 89 | 4.96 | W 79% | 2.49 | 2.80 | 0.67 | 1.99 |
| 90 | 5.11 | W 99% | 1.11 | 2.49 | 0.58 | 1.39 |
| 91 | 5.12 | W 99% | 1.11 | 2.49 | 0.58 | 1.39 |
| 92 | 5.16 | W 77% | 2.02 | 2.08 | 1.10 | 1.73 |
| 93 | 5.17 | W 78% | 2.01 | 2.05 | 1.04 | 1.70 |
| 94 | 5.27 | W 74% | 0.82 | 0.60 | 2.72 | 1.38 |
| 95 | 5.28 | W 65% | 1.80 | 2.64 | 0.87 | 1.77 |
| 96 | 5.35 | W 84% | 1.11 | 0.42 | 1.61 | 1.04 |
| 97 | 5.43 | W 74% | 2.20 | 1.93 | 1.78 | 1.97 |
| 98 | 5.43 | W 74% | 2.20 | 1.93 | 1.78 | 1.97 |
| 99 | 5.59 | Ga 53% | 0.82 | 2.14 | 1.05 | 1.34 |
| 100 | 5.59 | Ga 53% | 0.82 | 2.14 | 1.05 | 1.34 |
| 101 | 5.64 | Ga 65% | 1.07 | 2.15 | 1.16 | 1.46 |
| 102 | 5.67 | W 87% | 1.37 | 1.53 | 1.33 | 1.41 |
| 103 | 5.68 | W 78% | 1.37 | 1.53 | 1.33 | 1.41 |
| 104 | 5.68 | Ga 56% | 1.17 | 1.96 | 1.22 | 1.45 |
| 105 | 5.70 | Ga 68% | 0.99 | 2.11 | 1.24 | 1.45 |
| 106 | 5.74 | Ga 64% | 1.10 | 1.93 | 1.38 | 1.47 |
| 107 | 5.75 | W 81% | 1.52 | 1.59 | 1.59 | 1.57 |
| 108 | 5.75 | W 83% | 1.52 | 1.59 | 1.59 | 1.57 |
| 109 | 5.82 | W 62% | 0.64 | 1.90 | 1.24 | 1.26 |
| 110 | 5.82 | W 63% | 0.64 | 1.90 | 1.24 | 1.26 |
| 111 | 5.88 | Ga 51% | 1.37 | 1.96 | 1.89 | 1.74 |
| 112 | 5.89 | Ga 58% | 1.18 | 2.22 | 1.62 | 1.67 |
| 113 | 5.93 | W 83% | 1.75 | 1.65 | 0.97 | 1.46 |
| 114 | 5.93 | W 84% | 1.75 | 1.65 | 0.97 | 1.46 |
| 115 | 5.94 | W 80% | 1.75 | 1.65 | 0.97 | 1.46 |
| 116 | 5.95 | W 67% | 1.64 | 1.69 | 1.55 | 1.63 |
| 117 | 6.00 | Ga 68% | 0.65 | 1.30 | 1.65 | 1.20 |
| 118 | 6.00 | Ga 68% | 0.65 | 1.30 | 1.65 | 1.20 |
| 119 | 6.05 | Ga 70% | 0.62 | 1.35 | 1.66 | 1.21 |
| 120 | 6.06 | Ga 50% | 1.14 | 2.66 | 1.33 | 1.71 |
| 121 | 6.07 | Ga 68% | 0.69 | 1.47 | 1.72 | 1.29 |
| 122 | 6.14 | W 86% | 1.04 | 1.05 | 2.16 | 1.42 |
| 123 | 6.20 | Ga 72% | 1.61 | 2.21 | 2.54 | 2.12 |
| 124 | 6.23 | Ga 73% | 1.42 | 2.09 | 2.39 | 1.97 |
| 125 | 6.26 | W 73% | 0.74 | 1.71 | 1.43 | 1.29 |
| 126 | 6.26 | W 73% | 0.74 | 1.71 | 1.43 | 1.29 |
| 127 | 6.57 | Ga 61% | 1.18 | 2.16 | 2.18 | 1.84 |
| 128 | 6.57 | Ga 63% | 1.18 | 2.16 | 2.18 | 1.84 |
| 129 | 6.63 | W 97% | 1.02 | 2.25 | 1.11 | 1.46 |
| 130 | 6.73 | Ga 55% | 1.11 | 1.16 | 1.55 | 1.27 |
| 131 | 6.75 | Ga 57% | 1.09 | 1.26 | 1.59 | 1.31 |
| 132 | 6.77 | Ga 56% | 1.09 | 1.23 | 1.55 | 1.29 |
| 133 | 6.77 | Ga 57% | 1.07 | 1.24 | 1.57 | 1.30 |
| 134 | 7.04 | Ga 96% | 1.17 | 3.20 | 2.46 | 2.28 |
| 135 | 7.08 | Ga 96% | 1.09 | 3.18 | 2.52 | 2.26 |
| 136 | 7.28 | Ga 98% | 1.13 | 3.37 | 2.68 | 2.40 |
| 137 | 8.22 | Ga 84% | 1.40 | 1.26 | 3.14 | 1.93 |
| 138 | 8.25 | Ga 85% | 1.43 | 1.38 | 3.04 | 1.95 |
| 139 | 8.27 | Ga 85% | 1.44 | 1.37 | 3.05 | 1.96 |
| 140 | 8.27 | Ga 87% | 1.41 | 1.36 | 3.13 | 1.97 |
| 141 | 8.31 | Ga 85% | 1.38 | 1.42 | 3.05 | 1.95 |
| 142 | 8.32 | Ga 85% | 1.39 | 1.41 | 3.05 | 1.95 |
| 143 | 8.35 | Ga 85% | 1.37 | 1.41 | 3.12 | 1.97 |
| 144 | 8.36 | Ga 86% | 1.36 | 1.43 | 3.11 | 1.97 |

Over the whole mesh, with the branches numbered by frequency at each wave vector:

| Branch | Range (THz) | Mean γ | Its standard deviation | Heat capacity at 300 K (k) | Mostly |
| --- | --- | --- | --- | --- | --- |
| 1 | 0.29 to 1.66 | 4.89 | 3.50 | 0.997 | Ga 51% |
| 2 | 0.32 to 1.89 | 2.69 | 1.99 | 0.996 | W 48% |
| 3 | 0.53 to 1.96 | 3.46 | 2.24 | 0.995 | Ga 43% |
| 4 | 1.04 to 2.03 | 2.28 | 1.07 | 0.994 | Lu 37% |
| 5 | 1.24 to 2.08 | 1.69 | 0.50 | 0.993 | Lu 43% |
| 6 | 1.37 to 2.13 | 1.82 | 0.57 | 0.992 | Lu 43% |
| 7 | 1.67 to 2.16 | 1.66 | 0.43 | 0.992 | Lu 46% |
| 8 | 1.90 to 2.18 | 1.63 | 0.26 | 0.991 | Lu 49% |
| 9 | 1.91 to 2.23 | 1.60 | 0.33 | 0.990 | Lu 50% |
| 10 | 1.95 to 2.26 | 1.73 | 0.45 | 0.990 | Lu 52% |
| 11 | 2.02 to 2.28 | 1.63 | 0.38 | 0.990 | Lu 53% |
| 12 | 2.04 to 2.33 | 1.76 | 0.42 | 0.989 | Lu 55% |
| 13 | 2.09 to 2.35 | 1.77 | 0.45 | 0.989 | Lu 52% |
| 14 | 2.17 to 2.37 | 1.78 | 0.45 | 0.989 | Lu 51% |
| 15 | 2.27 to 2.42 | 1.77 | 0.38 | 0.988 | Lu 50% |
| 16 | 2.30 to 2.48 | 1.87 | 0.39 | 0.988 | Lu 48% |
| 17 | 2.34 to 2.53 | 1.89 | 0.52 | 0.987 | Lu 43% |
| 18 | 2.38 to 2.61 | 1.96 | 0.57 | 0.987 | Lu 47% |
| 19 | 2.45 to 2.63 | 1.88 | 0.46 | 0.986 | Lu 50% |
| 20 | 2.50 to 2.70 | 1.81 | 0.36 | 0.986 | Lu 49% |
| 21 | 2.52 to 2.76 | 1.74 | 0.41 | 0.985 | Lu 46% |
| 22 | 2.55 to 2.80 | 1.78 | 0.36 | 0.985 | Lu 46% |
| 23 | 2.61 to 2.88 | 1.68 | 0.35 | 0.984 | Lu 44% |
| 24 | 2.66 to 2.99 | 1.56 | 0.32 | 0.983 | W 41% |
| 25 | 2.75 to 3.02 | 1.50 | 0.33 | 0.982 | W 41% |
| 26 | 2.85 to 3.09 | 1.42 | 0.50 | 0.982 | W 39% |
| 27 | 2.91 to 3.12 | 1.48 | 0.41 | 0.981 | W 41% |
| 28 | 2.98 to 3.14 | 1.46 | 0.47 | 0.980 | W 40% |
| 29 | 3.01 to 3.18 | 1.49 | 0.46 | 0.980 | W 38% |
| 30 | 3.09 to 3.25 | 1.66 | 0.28 | 0.979 | Lu 36% |
| 31 | 3.15 to 3.29 | 1.68 | 0.28 | 0.978 | Lu 36% |
| 32 | 3.17 to 3.37 | 1.62 | 0.28 | 0.978 | Lu 36% |
| 33 | 3.19 to 3.42 | 1.53 | 0.22 | 0.977 | W 42% |
| 34 | 3.24 to 3.49 | 1.44 | 0.18 | 0.976 | W 44% |
| 35 | 3.28 to 3.52 | 1.51 | 0.17 | 0.976 | W 43% |
| 36 | 3.31 to 3.54 | 1.53 | 0.15 | 0.975 | W 39% |
| 37 | 3.36 to 3.61 | 1.55 | 0.15 | 0.974 | W 39% |
| 38 | 3.39 to 3.64 | 1.47 | 0.16 | 0.974 | W 44% |
| 39 | 3.48 to 3.71 | 1.45 | 0.17 | 0.973 | W 49% |
| 40 | 3.51 to 3.73 | 1.44 | 0.15 | 0.973 | W 47% |
| 41 | 3.56 to 3.75 | 1.40 | 0.16 | 0.972 | W 47% |
| 42 | 3.59 to 3.80 | 1.44 | 0.15 | 0.972 | W 44% |
| 43 | 3.62 to 3.83 | 1.45 | 0.16 | 0.971 | W 48% |
| 44 | 3.64 to 3.84 | 1.44 | 0.15 | 0.971 | W 49% |
| 45 | 3.70 to 3.87 | 1.45 | 0.16 | 0.970 | W 52% |
| 46 | 3.73 to 3.88 | 1.44 | 0.16 | 0.970 | W 56% |
| 47 | 3.76 to 3.92 | 1.38 | 0.17 | 0.969 | W 58% |
| 48 | 3.77 to 3.95 | 1.40 | 0.16 | 0.969 | W 61% |
| 49 | 3.82 to 3.98 | 1.42 | 0.18 | 0.968 | W 61% |
| 50 | 3.84 to 3.99 | 1.43 | 0.17 | 0.968 | W 61% |
| 51 | 3.86 to 4.01 | 1.38 | 0.20 | 0.968 | W 64% |
| 52 | 3.88 to 4.04 | 1.47 | 0.24 | 0.967 | W 62% |
| 53 | 3.89 to 4.05 | 1.41 | 0.17 | 0.967 | W 60% |
| 54 | 3.95 to 4.08 | 1.40 | 0.20 | 0.966 | W 61% |
| 55 | 3.99 to 4.13 | 1.34 | 0.13 | 0.966 | W 66% |
| 56 | 4.00 to 4.15 | 1.37 | 0.20 | 0.965 | W 65% |
| 57 | 4.02 to 4.17 | 1.24 | 0.19 | 0.965 | W 67% |
| 58 | 4.04 to 4.20 | 1.22 | 0.24 | 0.965 | W 70% |
| 59 | 4.06 to 4.24 | 1.27 | 0.19 | 0.964 | W 69% |
| 60 | 4.08 to 4.25 | 1.23 | 0.23 | 0.964 | W 72% |
| 61 | 4.09 to 4.26 | 1.21 | 0.19 | 0.964 | W 71% |
| 62 | 4.11 to 4.29 | 1.18 | 0.24 | 0.963 | W 74% |
| 63 | 4.14 to 4.30 | 1.26 | 0.23 | 0.963 | W 74% |
| 64 | 4.16 to 4.32 | 1.24 | 0.23 | 0.963 | W 74% |
| 65 | 4.17 to 4.34 | 1.27 | 0.23 | 0.962 | W 76% |
| 66 | 4.20 to 4.36 | 1.27 | 0.21 | 0.962 | W 72% |
| 67 | 4.22 to 4.38 | 1.24 | 0.19 | 0.962 | W 71% |
| 68 | 4.26 to 4.42 | 1.22 | 0.17 | 0.961 | W 76% |
| 69 | 4.28 to 4.43 | 1.18 | 0.18 | 0.961 | W 70% |
| 70 | 4.30 to 4.45 | 1.24 | 0.18 | 0.960 | W 69% |
| 71 | 4.32 to 4.45 | 1.29 | 0.20 | 0.960 | W 71% |
| 72 | 4.34 to 4.48 | 1.34 | 0.18 | 0.959 | W 74% |
| 73 | 4.37 to 4.52 | 1.35 | 0.19 | 0.959 | W 76% |
| 74 | 4.40 to 4.54 | 1.38 | 0.18 | 0.959 | W 78% |
| 75 | 4.41 to 4.55 | 1.43 | 0.18 | 0.958 | W 78% |
| 76 | 4.44 to 4.59 | 1.38 | 0.22 | 0.958 | W 79% |
| 77 | 4.46 to 4.60 | 1.45 | 0.19 | 0.957 | W 79% |
| 78 | 4.51 to 4.62 | 1.49 | 0.17 | 0.957 | W 78% |
| 79 | 4.52 to 4.69 | 1.45 | 0.20 | 0.956 | W 77% |
| 80 | 4.56 to 4.72 | 1.46 | 0.22 | 0.955 | W 77% |
| 81 | 4.58 to 4.74 | 1.52 | 0.18 | 0.955 | W 79% |
| 82 | 4.60 to 4.78 | 1.49 | 0.22 | 0.954 | W 79% |
| 83 | 4.62 to 4.79 | 1.51 | 0.20 | 0.954 | W 78% |
| 84 | 4.66 to 4.82 | 1.54 | 0.19 | 0.953 | W 80% |
| 85 | 4.69 to 4.85 | 1.51 | 0.18 | 0.953 | W 80% |
| 86 | 4.71 to 4.90 | 1.56 | 0.21 | 0.952 | W 77% |
| 87 | 4.74 to 4.92 | 1.55 | 0.20 | 0.952 | W 77% |
| 88 | 4.77 to 5.01 | 1.59 | 0.17 | 0.951 | W 79% |
| 89 | 4.80 to 5.05 | 1.62 | 0.20 | 0.950 | W 80% |
| 90 | 4.89 to 5.09 | 1.63 | 0.21 | 0.949 | W 78% |
| 91 | 4.91 to 5.15 | 1.68 | 0.24 | 0.948 | W 78% |
| 92 | 4.95 to 5.17 | 1.74 | 0.26 | 0.947 | W 78% |
| 93 | 4.99 to 5.20 | 1.67 | 0.25 | 0.947 | W 77% |
| 94 | 5.03 to 5.25 | 1.66 | 0.23 | 0.946 | W 77% |
| 95 | 5.04 to 5.29 | 1.68 | 0.32 | 0.945 | W 74% |
| 96 | 5.09 to 5.43 | 1.64 | 0.34 | 0.944 | W 74% |
| 97 | 5.14 to 5.48 | 1.42 | 0.21 | 0.942 | W 75% |
| 98 | 5.15 to 5.53 | 1.43 | 0.18 | 0.941 | W 71% |
| 99 | 5.31 to 5.58 | 1.43 | 0.11 | 0.939 | W 62% |
| 100 | 5.39 to 5.61 | 1.42 | 0.09 | 0.938 | W 52% |
| 101 | 5.44 to 5.63 | 1.45 | 0.10 | 0.937 | W 47% |
| 102 | 5.50 to 5.67 | 1.45 | 0.10 | 0.936 | W 49% |
| 103 | 5.56 to 5.70 | 1.47 | 0.11 | 0.935 | W 53% |
| 104 | 5.59 to 5.73 | 1.50 | 0.09 | 0.934 | W 49% |
| 105 | 5.62 to 5.77 | 1.50 | 0.08 | 0.934 | W 49% |
| 106 | 5.63 to 5.79 | 1.51 | 0.08 | 0.933 | W 50% |
| 107 | 5.64 to 5.80 | 1.49 | 0.07 | 0.933 | Ga 46% |
| 108 | 5.72 to 5.84 | 1.48 | 0.08 | 0.932 | W 48% |
| 109 | 5.74 to 5.88 | 1.47 | 0.09 | 0.931 | W 50% |
| 110 | 5.75 to 5.89 | 1.43 | 0.10 | 0.931 | W 55% |
| 111 | 5.78 to 5.94 | 1.46 | 0.13 | 0.930 | W 53% |
| 112 | 5.82 to 5.95 | 1.48 | 0.12 | 0.929 | W 50% |
| 113 | 5.85 to 5.97 | 1.47 | 0.14 | 0.928 | W 51% |
| 114 | 5.86 to 6.00 | 1.42 | 0.14 | 0.928 | W 51% |
| 115 | 5.91 to 6.03 | 1.46 | 0.14 | 0.927 | W 53% |
| 116 | 5.93 to 6.04 | 1.36 | 0.15 | 0.927 | W 56% |
| 117 | 5.94 to 6.06 | 1.41 | 0.17 | 0.926 | W 58% |
| 118 | 6.00 to 6.08 | 1.49 | 0.18 | 0.926 | W 54% |
| 119 | 6.04 to 6.12 | 1.51 | 0.17 | 0.925 | W 54% |
| 120 | 6.04 to 6.14 | 1.50 | 0.15 | 0.925 | W 53% |
| 121 | 6.07 to 6.21 | 1.54 | 0.18 | 0.923 | W 53% |
| 122 | 6.13 to 6.23 | 1.58 | 0.25 | 0.922 | W 61% |
| 123 | 6.14 to 6.32 | 1.51 | 0.23 | 0.921 | W 56% |
| 124 | 6.18 to 6.46 | 1.56 | 0.25 | 0.919 | Ga 49% |
| 125 | 6.25 to 6.47 | 1.45 | 0.24 | 0.918 | W 57% |
| 126 | 6.28 to 6.53 | 1.47 | 0.28 | 0.916 | W 56% |
| 127 | 6.42 to 6.56 | 1.50 | 0.21 | 0.915 | W 59% |
| 128 | 6.47 to 6.62 | 1.53 | 0.27 | 0.913 | W 58% |
| 129 | 6.55 to 6.70 | 1.38 | 0.20 | 0.912 | Ga 57% |
| 130 | 6.58 to 6.73 | 1.42 | 0.27 | 0.910 | Ga 59% |
| 131 | 6.60 to 6.79 | 1.46 | 0.27 | 0.910 | Ga 59% |
| 132 | 6.65 to 6.82 | 1.38 | 0.13 | 0.908 | Ga 53% |
| 133 | 6.67 to 6.87 | 1.62 | 0.34 | 0.907 | Ga 65% |
| 134 | 6.87 to 7.07 | 2.25 | 0.06 | 0.903 | Ga 94% |
| 135 | 7.08 to 7.18 | 2.34 | 0.04 | 0.898 | Ga 98% |
| 136 | 7.17 to 7.27 | 2.39 | 0.02 | 0.896 | Ga 98% |
| 137 | 8.21 to 8.25 | 1.96 | 0.01 | 0.867 | Ga 86% |
| 138 | 8.22 to 8.26 | 1.97 | 0.01 | 0.867 | Ga 85% |
| 139 | 8.24 to 8.27 | 1.96 | 0.01 | 0.866 | Ga 86% |
| 140 | 8.26 to 8.29 | 1.96 | 0.00 | 0.866 | Ga 86% |
| 141 | 8.29 to 8.31 | 1.96 | 0.01 | 0.865 | Ga 86% |
| 142 | 8.29 to 8.32 | 1.96 | 0.01 | 0.865 | Ga 86% |
| 143 | 8.31 to 8.35 | 1.97 | 0.01 | 0.864 | Ga 86% |
| 144 | 8.33 to 8.37 | 1.97 | 0.00 | 0.864 | Ga 86% |

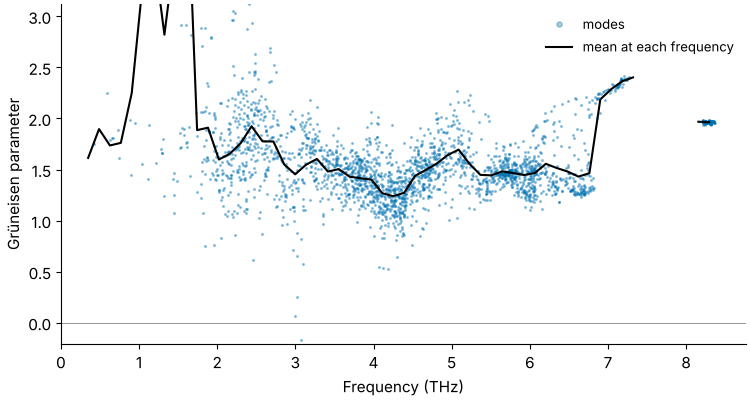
The volume Grüneisen parameters of 2,500 modes of S3 picked at random from the mesh, of which 19 lie outside the plot. A positive one softens as the crystal swells. Modes with a negative one hold 0.0% of the heat capacity at 300 K.

#### Expansion to first order

Warming at a fixed cell builds up a thermal pressure, positive in compression, whose slope with temperature is Σ c·γᵢ/V over the modes, where c is a mode's heat capacity. Letting the cell yield turns that into α = S·Σ c·γ/V. At 300 K, Cv = 2.8546 k per atom and V = 17.235 Å³ per atom, so Cv/V = 2.2867 MPa/K.

| Direction | γ, weighted by heat capacity | Thermal pressure's slope (MPa/K) | α (10⁻⁶/K) |
| --- | --- | --- | --- |
| xx | 1.504 | 3.439 | 6.57 |
| yy | 1.605 | 3.671 | 7.04 |
| zz | 1.665 | 3.806 | 9.21 |
| yz | 0.063 | 0.143 | 1.76 |
| xz | −0.001 | −0.002 | −0.02 |
| xy | −0.012 | −0.028 | −0.23 |

The first three add up to a volume coefficient of 22.8×10⁻⁶/K, and the shears are engineering strains. The tensor's principal values are 6.5, 6.8, 9.5×10⁻⁶/K. Zero-point motion alone swells the static cell by 0.26% in volume. The heat capacity at constant pressure adds T·V·α·C·α, which is 0.0314 k per atom at 300 K.

| T (K) | γ = αBV/Cv | α along a (10⁻⁶/K) | along b | along c | α volume | Volume over the static one (%) | Cp (J/(K mol of atoms)) |
| --- | --- | --- | --- | --- | --- | --- | --- |
| 30 | 1.928 | 0.71 | 0.68 | 1.59 | 3.06 | 0.263 | 2.626 |
| 40 | 1.771 | 1.50 | 1.32 | 2.51 | 5.40 | 0.267 | 5.051 |
| 50 | 1.694 | 2.34 | 2.04 | 3.37 | 7.80 | 0.274 | 7.641 |
| 75 | 1.623 | 4.00 | 3.66 | 5.18 | 12.89 | 0.300 | 13.183 |
| 100 | 1.604 | 4.97 | 4.77 | 6.47 | 16.29 | 0.337 | 16.876 |
| 125 | 1.598 | 5.54 | 5.49 | 7.34 | 18.47 | 0.380 | 19.226 |
| 150 | 1.595 | 5.89 | 5.95 | 7.92 | 19.88 | 0.428 | 20.755 |
| 200 | 1.593 | 6.27 | 6.48 | 8.60 | 21.50 | 0.532 | 22.515 |
| 250 | 1.593 | 6.46 | 6.75 | 8.96 | 22.34 | 0.642 | 23.442 |
| 300 | 1.593 | 6.57 | 6.90 | 9.17 | 22.81 | 0.755 | 23.995 |
| 350 | 1.593 | 6.63 | 7.00 | 9.31 | 23.11 | 0.870 | 24.357 |
| 400 | 1.593 | 6.68 | 7.06 | 9.39 | 23.31 | 0.986 | 24.613 |
| 450 | 1.593 | 6.71 | 7.11 | 9.45 | 23.45 | 1.103 | 24.806 |
| 500 | 1.593 | 6.73 | 7.14 | 9.50 | 23.55 | 1.221 | 24.959 |
| 600 | 1.593 | 6.76 | 7.18 | 9.56 | 23.68 | 1.457 | 25.193 |
| 700 | 1.593 | 6.77 | 7.20 | 9.59 | 23.75 | 1.694 | 25.373 |
| 800 | 1.593 | 6.78 | 7.22 | 9.61 | 23.81 | 1.932 | 25.524 |
| 900 | 1.593 | 6.79 | 7.23 | 9.63 | 23.84 | 2.170 | 25.658 |
| 1000 | 1.593 | 6.80 | 7.24 | 9.64 | 23.87 | 2.408 | 25.782 |

Under 30 K the mesh is too coarse for the few modes that count.

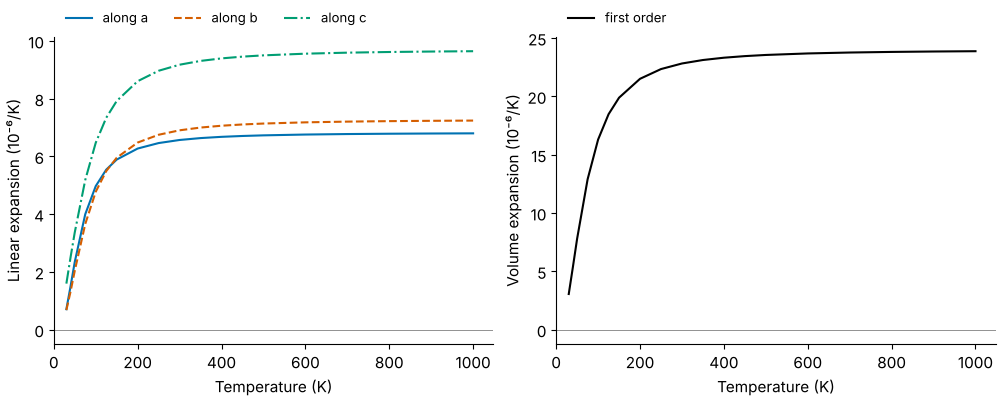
The coefficients of thermal expansion of S3, along the conventional cell's axes to first order (left) and of its volume (right).

#### The quasi-harmonic approximation over volume

At each of these volumes the cell's shape and the atoms were relaxed in the static potential, and the phonons were calculated again. Energies are in meV per atom, the static one being measured from the static minimum.

| Change (%) | Volume (Å³/atom) | Static energy | Static pressure (GPa) | Lowest mode (THz) | Mean (THz) | Phonons' free energy at 0 K | 300 K | 600 K | 900 K | In the fit |
| --- | --- | --- | --- | --- | --- | --- | --- | --- | --- | --- |
| −3.5 | 16.632 | 11.32 | 6.235 | 0.31 | 4.837 | 30.01 | −23.67 | −158.11 | −332.42 | no |
| −2.0 | 16.891 | 3.58 | 3.401 | 0.30 | 4.728 | 29.33 | −25.43 | −161.49 | −337.44 | no |
| −1.0 | 17.063 | 0.88 | 1.648 | 0.30 | 4.657 | 28.89 | −26.56 | −163.65 | −340.65 | no |
| 0.0 | 17.235 | 0.00 | −0.001 | 0.29 | 4.584 | 28.43 | −27.87 | −166.18 | −344.43 | no |
| 1.0 | 17.408 | 0.84 | −1.543 | 0.29 | 4.516 | 28.02 | −28.99 | −168.32 | −347.62 | no |
| 2.0 | 17.580 | 3.29 | −2.996 | 0.28 | 4.449 | 27.60 | −30.18 | −170.61 | −351.03 | no |
| 3.5 | 17.839 | 9.77 | −5.009 | 0.28 | 4.350 | 26.99 | −31.95 | −174.04 | −356.14 | no |
| 5.0 | 18.097 | 19.35 | −6.828 | 0.27 | 4.254 | 26.39 | −33.75 | −177.52 | −361.31 | no |
| 7.0 | 18.442 | 36.40 | −8.969 | 0.26 | 4.130 | 25.62 | −36.14 | −182.15 | −368.22 | no |
| 9.5 | 18.873 | 63.64 | −11.209 | 0.25 | 3.980 | 24.69 | −39.19 | −188.09 | −377.09 | no |

Modes that are imaginary or under 0.1 THz are left out of the sums, and take their entropy with them. So the fit uses the longest run of volumes round the static one in which a real lowest mode keeps a third of its frequency, the share that is left out changes by under 0.05%, the cell relaxed, and the results lie on smooth curves.

Fewer than five volumes remain, or the least free energy lies outside them even at 0 K, so this route gives no value.

#### Error bars

The first-order calculation was repeated with a supercell of 960 atoms, a mesh of 8×6×4 and strains of ±1.0%. Its lowest mode is 0.34 THz. At 300 K the two runs give the following.

| Run | α along a (10⁻⁶/K) | along b | along c | α volume | γ = αBV/Cv | Static B (GPa) | Cp (J/(K mol of atoms)) | Entropy (J/(K mol of atoms)) |
| --- | --- | --- | --- | --- | --- | --- | --- | --- |
| Main | 6.57 | 6.90 | 9.17 | 22.81 | 1.59 | 159.65 | 23.99 | 35.15 |
| Repeated | 6.38 | 6.79 | 8.36 | 21.59 | 1.51 | 159.56 | 23.97 | 35.15 |

The potential was tested against r²SCAN+rVV10 in a cell of 48 atoms of S3, at rest and with every atom moved at random by about 0.06 Å along each axis, one way and then the opposite way. The part of the forces that changes sign is harmonic, and the part that keeps its sign is anharmonic.

| Part | DFT's rms force (eV/Å) | The potential's over DFT's, by least squares | Rms miss |
| --- | --- | --- | --- |
| Harmonic | 0.8243 | 0.97 | 5% |
| Anharmonic | 0.1085 | 0.99 | 10% |

Scaling each set of constants to match DFT gives a further row. The expansion goes as the cubic constants over the square of the harmonic ones, γ as their plain ratio, B as the harmonic ones, and the entropy as −1.5R times their logarithm.

| Value | Source | Arithmetic | Change |
| --- | --- | --- | --- |
| Volume expansion, first order (10⁻⁶/K) | supercell, mesh and strain | 21.59 − 22.81 | −1.22 |
| Volume expansion, first order (10⁻⁶/K) | the potential against DFT | 22.81 × (0.97²/0.99 − 1) | −1.13 |
| Grüneisen parameter, αBV/Cv | supercell, mesh and strain | 1.51 − 1.59 | −0.08 |
| Grüneisen parameter, αBV/Cv | the potential against DFT | 1.59 × (0.97/0.99 − 1) | −0.03 |
| Cp (J/(K mol of atoms)) | supercell, mesh and strain | 23.97 − 23.99 | −0.02 |
| Cp (J/(K mol of atoms)) | the expansion's bar | 2 × 1.66/22.81 × 0.26, which is Cp − Cv | 0.04 |
| Vibrational entropy (J/(K mol of atoms)) | supercell, mesh and strain | 35.15 − 35.15 | 0.00 |
| Vibrational entropy (J/(K mol of atoms)) | the potential against DFT | 1.5R × ln 0.97 | −0.38 |
| Static bulk modulus (GPa) | supercell, mesh and strain | 159.56 − 159.65 | −0.09 |
| Static bulk modulus (GPa) | the potential against DFT | 159.65 × (1/0.97 − 1) | 4.94 |

A value's bar is the root of the sum of the squares of its changes, and at least one in the last place that is printed.

### The polymorph's values

| At 300 K | Value | Error bar | The bar covers |
| --- | --- | --- | --- |
| Volume expansion, first order (10⁻⁶/K) | 22.8 | ±1.7 | supercell, mesh and strain; the potential against DFT |
| Grüneisen parameter, αBV/Cv | 1.59 | ±0.09 | supercell, mesh and strain; the potential against DFT |
| Cp (J/(K mol of atoms)) | 23.99 | ±0.04 | supercell, mesh and strain; the expansion's bar |
| Vibrational entropy (J/(K mol of atoms)) | 35.15 | ±0.38 | supercell, mesh and strain; the potential against DFT |
| Static bulk modulus (GPa) | 159.6 | ±4.9 | supercell, mesh and strain; the potential against DFT |
| Cp (J/(g K)) | 0.166 | ±0.001 | supercell, mesh and strain; the expansion's bar |
| Debye temperature of the hot limit, from the mean square frequency (K) | 302 | not calculated | nothing |

The linear expansion of S3 at 300 K, to first order and in 10⁻⁶/K, is:

| Run | Along a | Along b | Along c | Least principal value | Middle | Greatest |
| --- | --- | --- | --- | --- | --- | --- |
| Main | 6.6 | 6.9 | 9.2 | 6.5 | 6.8 | 9.5 |
| Repeated with other settings | 6.4 | 6.8 | 8.4 | 6.4 | 6.6 | 8.6 |

No bar covers anharmonicity beyond the quasi-harmonic level or the functional's error. The test against DFT enters only as overall ratios of the forces in a fixed cell, and strains nothing, so the potential's error can be far over these bars, most of all in the bulk modulus. For S3 the route over volume gave too little to compare with, so the expansion's bar lacks the two theories' difference, which may be its largest part. Values above room temperature assume that the phase survives. The electrons' heat capacity is left out.



## Thermal conductivity of the lattice of polymorph S3

The phonons here are calculated in the learned interatomic potential that was used for the structure search.

Phonons carry heat in two ways. Each mode travels as a particle until it is scattered, which gives κ = Σ c·v·v·τ/V from its heat capacity c, group velocity v and lifetime τ. Where branches lie closer together than their widths, heat also passes between them like a wave. That second part, the coherence, comes from the terms of the Green–Kubo formula that join two different branches at one wave vector, each weighted by a Lorentzian of their difference in frequency with the sum of their widths. It is negligible in simple crystals, but its share grows with temperature, and it can dominate in large or soft cells. Both need the modes' widths, and so the cubic part of the energy.

### Polymorph S3

The structure (48 atoms in the primitive cell) is at rest in the potential, and its harmonic constants come from a supercell of 2496 atoms.

#### How anharmonic it is

Six supercells were drawn at each temperature from the harmonic phonons' own distribution of displacements, with zero-point motion and without modes under 0.3 THz. The measure is the rms of the force that the harmonic constants miss, over the rms of the whole force. The test's supercell is smaller than the phonons', and has harmonic constants of its own. Perturbation theory is taken here to be rough where that passes 0.4.

| T (K) | All atoms | Ga | Lu | W |
| --- | --- | --- | --- | --- |
| 100 | 0.086 | 0.115 | 0.091 | 0.070 |
| 300 | 0.143 | 0.206 | 0.145 | 0.108 |
| 600 | 0.194 | 0.286 | 0.216 | 0.141 |

#### Third-order force constants

Each atom of the primitive cell was moved by ±0.03 Å along each axis, together with each atom within 5.60 Å of it, in a supercell of 144 atoms. That took 86,688 supercells. From the force F on a third atom, Φ = −[F(+,+) − F(+,−) − F(−,+) + F(−,−)]/(4h²), where h is the step. The constants were kept for the 64,536 ordered sets of three atoms, the first in the primitive cell, that all lie within that range of one another. They should not depend on the order of the three, and averaging over the orders changed them by 2.28%. They should also sum to zero over any one atom, since moving the whole crystal costs nothing. The cut-off breaks that rule slightly, and restoring it changed them by 2.83%.

#### Widths

A mode decays into two others, or merges with one, at a rate given by the golden rule, and its width is that rate over 2π. The sum runs over a mesh of 105 wave vectors, of which 53 are distinct, with tetrahedra for the conservation of energy. Natural isotopes add a width that doesn't depend on temperature. Widths here are full widths in THz, and a lifetime is τ = 1/(2π × width). These are the optical modes at Γ. The rule fails for a mode that is wider than its frequency, and overstates the isotopes' width in a flat branch.

| Mode | THz | Width at 100 K | 300 K | 600 K | From isotopes | Lifetime at 300 K (ps) |
| --- | --- | --- | --- | --- | --- | --- |
| 4 | 1.04 | 0.1750 | 0.5723 | overdamped | 0.0001 | 0.278 |
| 5 | 1.62 | 0.1492 | 0.4739 | 0.9534 | 0.0005 | 0.336 |
| 6 | 1.66 | 0.0040 | 0.0160 | 0.0330 | 0.0000 | 9.93 |
| 7 | 1.83 | 0.0039 | 0.0144 | 0.0294 | 0.0000 | 11.1 |
| 8 | 1.84 | 0.0326 | 0.1012 | 0.2032 | 0.0000 | 1.57 |
| 9 | 1.98 | 0.0043 | 0.0166 | 0.0340 | 0.0002 | 9.50 |
| 10 | 2.18 | 0.0200 | 0.0698 | 0.1418 | 0.0002 | 2.27 |
| 11 | 2.20 | 0.0176 | 0.0610 | 0.1237 | 0.0013 | 2.56 |
| 12 | 2.28 | 0.0089 | 0.0321 | 0.0656 | 0.0001 | 4.95 |
| 13 | 2.29 | 0.0216 | 0.0720 | 0.1456 | 0.0002 | 2.21 |
| 14 | 2.33 | 0.0243 | 0.0799 | 0.1615 | 0.0001 | 1.99 |
| 15 | 2.36 | 0.0172 | 0.0571 | 0.1155 | 0.0001 | 2.78 |
| 16 | 2.42 | 0.0090 | 0.0326 | 0.0665 | 0.0013 | 4.70 |
| 17 | 2.52 | 0.0782 | 0.2381 | 0.4772 | 0.0001 | 0.668 |
| 18 | 2.54 | 0.0087 | 0.0318 | 0.0650 | 0.0014 | 4.79 |
| 19 | 2.67 | 0.0301 | 0.0917 | 0.1839 | 0.0001 | 1.73 |
| 20 | 2.72 | 0.0047 | 0.0168 | 0.0342 | 0.0000 | 9.46 |
| 21 | 2.73 | 0.0061 | 0.0219 | 0.0446 | 0.0000 | 7.26 |
| 22 | 2.74 | 0.0326 | 0.0979 | 0.1959 | 0.0001 | 1.63 |
| 23 | 2.76 | 0.0063 | 0.0228 | 0.0466 | 0.0001 | 6.96 |
| 24 | 2.83 | 0.0035 | 0.0127 | 0.0259 | 0.0000 | 12.5 |
| 25 | 2.92 | 0.0041 | 0.0149 | 0.0304 | 0.0002 | 10.5 |
| 26 | 2.97 | 0.0085 | 0.0306 | 0.0623 | 0.0001 | 5.20 |
| 27 | 2.98 | 0.0070 | 0.0242 | 0.0492 | 0.0000 | 6.56 |
| 28 | 3.05 | 0.0043 | 0.0158 | 0.0323 | 0.0002 | 9.95 |
| 29 | 3.05 | 0.0045 | 0.0165 | 0.0336 | 0.0002 | 9.55 |
| 30 | 3.17 | 0.0259 | 0.0790 | 0.1585 | 0.0001 | 2.01 |
| 31 | 3.19 | 0.0075 | 0.0269 | 0.0548 | 0.0004 | 5.84 |
| 32 | 3.19 | 0.0047 | 0.0163 | 0.0331 | 0.0002 | 9.68 |
| 33 | 3.19 | 0.0042 | 0.0148 | 0.0302 | 0.0002 | 10.6 |
| 34 | 3.22 | 0.0592 | 0.1772 | 0.3546 | 0.0002 | 0.897 |
| 35 | 3.31 | 0.0051 | 0.0184 | 0.0375 | 0.0001 | 8.60 |
| 36 | 3.39 | 0.0269 | 0.0827 | 0.1660 | 0.0002 | 1.92 |
| 37 | 3.50 | 0.0100 | 0.0331 | 0.0670 | 0.0009 | 4.68 |
| 38 | 3.57 | 0.0098 | 0.0322 | 0.0650 | 0.0003 | 4.91 |
| 39 | 3.58 | 0.0085 | 0.0277 | 0.0561 | 0.0003 | 5.67 |
| 40 | 3.60 | 0.0092 | 0.0300 | 0.0607 | 0.0008 | 5.16 |
| 41 | 3.71 | 0.0031 | 0.0108 | 0.0219 | 0.0004 | 14.2 |
| 42 | 3.77 | 0.0572 | 0.1661 | 0.3313 | 0.0005 | 0.955 |
| 43 | 3.81 | 0.0029 | 0.0106 | 0.0216 | 0.0006 | 14.3 |
| 44 | 3.81 | 0.0034 | 0.0116 | 0.0236 | 0.0006 | 13.1 |
| 45 | 3.90 | 0.0053 | 0.0179 | 0.0362 | 0.0009 | 8.48 |
| 46 | 3.91 | 0.0051 | 0.0176 | 0.0357 | 0.0010 | 8.58 |
| 47 | 3.92 | 0.0052 | 0.0179 | 0.0364 | 0.0008 | 8.52 |
| 48 | 3.93 | 0.0042 | 0.0147 | 0.0300 | 0.0004 | 10.5 |
| 49 | 3.93 | 0.0059 | 0.0197 | 0.0399 | 0.0004 | 7.94 |
| 50 | 3.94 | 0.0056 | 0.0182 | 0.0367 | 0.0003 | 8.59 |
| 51 | 3.95 | 0.0066 | 0.0208 | 0.0419 | 0.0004 | 7.52 |
| 52 | 3.99 | 0.0063 | 0.0209 | 0.0422 | 0.0007 | 7.38 |
| 53 | 3.99 | 0.0113 | 0.0353 | 0.0709 | 0.0007 | 4.43 |
| 54 | 4.03 | 0.0032 | 0.0107 | 0.0215 | 0.0008 | 13.9 |
| 55 | 4.03 | 0.0085 | 0.0267 | 0.0537 | 0.0005 | 5.85 |
| 56 | 4.03 | 0.0028 | 0.0096 | 0.0194 | 0.0004 | 15.9 |
| 57 | 4.05 | 0.0043 | 0.0138 | 0.0278 | 0.0007 | 11.0 |
| 58 | 4.05 | 0.0043 | 0.0140 | 0.0283 | 0.0005 | 10.9 |
| 59 | 4.08 | 0.0067 | 0.0209 | 0.0420 | 0.0011 | 7.25 |
| 60 | 4.08 | 0.0054 | 0.0173 | 0.0348 | 0.0010 | 8.73 |
| 61 | 4.11 | 0.0041 | 0.0137 | 0.0277 | 0.0011 | 10.8 |
| 62 | 4.12 | 0.0051 | 0.0167 | 0.0338 | 0.0011 | 8.92 |
| 63 | 4.15 | 0.0208 | 0.0629 | 0.1261 | 0.0012 | 2.48 |
| 64 | 4.18 | 0.0047 | 0.0159 | 0.0323 | 0.0010 | 9.41 |
| 65 | 4.24 | 0.0066 | 0.0208 | 0.0420 | 0.0007 | 7.37 |
| 66 | 4.24 | 0.0059 | 0.0189 | 0.0382 | 0.0007 | 8.09 |
| 67 | 4.25 | 0.0118 | 0.0363 | 0.0730 | 0.0010 | 4.27 |
| 68 | 4.27 | 0.0040 | 0.0131 | 0.0264 | 0.0007 | 11.6 |
| 69 | 4.32 | 0.0425 | 0.1238 | 0.2471 | 0.0027 | 1.26 |
| 70 | 4.33 | 0.0042 | 0.0135 | 0.0272 | 0.0010 | 11.0 |
| 71 | 4.33 | 0.0024 | 0.0081 | 0.0164 | 0.0010 | 17.5 |
| 72 | 4.35 | 0.0067 | 0.0209 | 0.0420 | 0.0007 | 7.36 |
| 73 | 4.36 | 0.0093 | 0.0280 | 0.0562 | 0.0008 | 5.53 |
| 74 | 4.47 | 0.0041 | 0.0126 | 0.0253 | 0.0014 | 11.4 |
| 75 | 4.48 | 0.0095 | 0.0279 | 0.0557 | 0.0009 | 5.53 |
| 76 | 4.48 | 0.0060 | 0.0182 | 0.0366 | 0.0012 | 8.20 |
| 77 | 4.50 | 0.0039 | 0.0118 | 0.0235 | 0.0013 | 12.2 |
| 78 | 4.51 | 0.0060 | 0.0177 | 0.0353 | 0.0008 | 8.61 |
| 79 | 4.53 | 0.0188 | 0.0560 | 0.1120 | 0.0009 | 2.80 |
| 80 | 4.59 | 0.0187 | 0.0553 | 0.1106 | 0.0009 | 2.83 |
| 81 | 4.62 | 0.0334 | 0.0964 | 0.1923 | 0.0013 | 1.63 |
| 82 | 4.64 | 0.0068 | 0.0209 | 0.0420 | 0.0010 | 7.28 |
| 83 | 4.65 | 0.0075 | 0.0229 | 0.0459 | 0.0009 | 6.69 |
| 84 | 4.67 | 0.0043 | 0.0129 | 0.0258 | 0.0010 | 11.5 |
| 85 | 4.67 | 0.0041 | 0.0124 | 0.0249 | 0.0010 | 11.9 |
| 86 | 4.78 | 0.0085 | 0.0245 | 0.0488 | 0.0012 | 6.19 |
| 87 | 4.78 | 0.0086 | 0.0247 | 0.0493 | 0.0011 | 6.16 |
| 88 | 4.95 | 0.0016 | 0.0052 | 0.0105 | 0.0007 | 26.8 |
| 89 | 4.96 | 0.0028 | 0.0085 | 0.0171 | 0.0012 | 16.4 |
| 90 | 5.11 | 0.0027 | 0.0077 | 0.0153 | 0.0014 | 17.4 |
| 91 | 5.12 | 0.0027 | 0.0077 | 0.0154 | 0.0014 | 17.4 |
| 92 | 5.16 | 0.0078 | 0.0219 | 0.0434 | 0.0007 | 7.05 |
| 93 | 5.17 | 0.0084 | 0.0237 | 0.0471 | 0.0008 | 6.51 |
| 94 | 5.27 | 0.0073 | 0.0210 | 0.0419 | 0.0006 | 7.37 |
| 95 | 5.28 | 0.0051 | 0.0147 | 0.0293 | 0.0004 | 10.6 |
| 96 | 5.35 | 0.0050 | 0.0140 | 0.0279 | 0.0008 | 10.8 |
| 97 | 5.43 | 0.0090 | 0.0260 | 0.0519 | 0.0005 | 6.00 |
| 98 | 5.43 | 0.0116 | 0.0326 | 0.0648 | 0.0005 | 4.81 |
| 99 | 5.59 | 0.0080 | 0.0225 | 0.0448 | 0.0048 | 5.82 |
| 100 | 5.59 | 0.0080 | 0.0225 | 0.0448 | 0.0046 | 5.86 |
| 101 | 5.64 | 0.0151 | 0.0416 | 0.0826 | 0.0084 | 3.18 |
| 102 | 5.67 | 0.0057 | 0.0156 | 0.0308 | 0.0014 | 9.41 |
| 103 | 5.68 | 0.0075 | 0.0208 | 0.0413 | 0.0026 | 6.80 |
| 104 | 5.68 | 0.0122 | 0.0338 | 0.0671 | 0.0087 | 3.74 |
| 105 | 5.70 | 0.0146 | 0.0407 | 0.0808 | 0.0125 | 2.99 |
| 106 | 5.74 | 0.0144 | 0.0398 | 0.0790 | 0.0122 | 3.06 |
| 107 | 5.75 | 0.0083 | 0.0237 | 0.0473 | 0.0037 | 5.81 |
| 108 | 5.75 | 0.0088 | 0.0249 | 0.0496 | 0.0030 | 5.70 |
| 109 | 5.82 | 0.0102 | 0.0280 | 0.0555 | 0.0041 | 4.97 |
| 110 | 5.82 | 0.0101 | 0.0276 | 0.0548 | 0.0040 | 5.03 |
| 111 | 5.88 | 0.0184 | 0.0523 | 0.1042 | 0.0027 | 2.89 |
| 112 | 5.89 | 0.0186 | 0.0518 | 0.1030 | 0.0061 | 2.75 |
| 113 | 5.93 | 0.0074 | 0.0209 | 0.0416 | 0.0021 | 6.93 |
| 114 | 5.93 | 0.0073 | 0.0205 | 0.0408 | 0.0019 | 7.10 |
| 115 | 5.94 | 0.0078 | 0.0217 | 0.0432 | 0.0018 | 6.77 |
| 116 | 5.95 | 0.0128 | 0.0353 | 0.0700 | 0.0030 | 4.16 |
| 117 | 6.00 | 0.0137 | 0.0453 | 0.0918 | 0.0075 | 3.02 |
| 118 | 6.00 | 0.0141 | 0.0467 | 0.0946 | 0.0105 | 2.78 |
| 119 | 6.05 | 0.0187 | 0.0633 | 0.1285 | 0.0130 | 2.09 |
| 120 | 6.06 | 0.0186 | 0.0516 | 0.1023 | 0.0029 | 2.92 |
| 121 | 6.07 | 0.0185 | 0.0621 | 0.1259 | 0.0101 | 2.21 |
| 122 | 6.14 | 0.0104 | 0.0293 | 0.0582 | 0.0013 | 5.21 |
| 123 | 6.20 | 0.0245 | 0.0678 | 0.1345 | 0.0037 | 2.23 |
| 124 | 6.23 | 0.0297 | 0.0820 | 0.1629 | 0.0024 | 1.88 |
| 125 | 6.26 | 0.0156 | 0.0414 | 0.0816 | 0.0014 | 3.72 |
| 126 | 6.26 | 0.0129 | 0.0342 | 0.0676 | 0.0014 | 4.46 |
| 127 | 6.57 | 0.0331 | 0.0867 | 0.1710 | 0.0011 | 1.81 |
| 128 | 6.57 | 0.0255 | 0.0673 | 0.1327 | 0.0023 | 2.29 |
| 129 | 6.63 | 0.0084 | 0.0219 | 0.0431 | 0.0006 | 7.08 |
| 130 | 6.73 | 0.0142 | 0.0386 | 0.0765 | 0.0060 | 3.57 |
| 131 | 6.75 | 0.0148 | 0.0399 | 0.0791 | 0.0088 | 3.26 |
| 132 | 6.77 | 0.0174 | 0.0492 | 0.0978 | 0.0113 | 2.63 |
| 133 | 6.77 | 0.0167 | 0.0469 | 0.0934 | 0.0102 | 2.79 |
| 134 | 7.04 | 0.0211 | 0.0538 | 0.1057 | 0.0052 | 2.70 |
| 135 | 7.08 | 0.0215 | 0.0549 | 0.1079 | 0.0000 | 2.90 |
| 136 | 7.28 | 0.0182 | 0.0461 | 0.0905 | 0.0002 | 3.44 |
| 137 | 8.22 | 0.0268 | 0.0665 | 0.1302 | 0.1586 | 0.707 |
| 138 | 8.25 | 0.0354 | 0.0874 | 0.1711 | 0.2911 | 0.420 |
| 139 | 8.27 | 0.0333 | 0.0821 | 0.1605 | 0.1426 | 0.708 |
| 140 | 8.27 | 0.0311 | 0.0766 | 0.1499 | 0.1002 | 0.900 |
| 141 | 8.31 | 0.0359 | 0.0887 | 0.1736 | 0.2760 | 0.436 |
| 142 | 8.32 | 0.0361 | 0.0892 | 0.1746 | 0.0951 | 0.863 |
| 143 | 8.35 | 0.0320 | 0.0790 | 0.1545 | 0.0493 | 1.24 |
| 144 | 8.36 | 0.0311 | 0.0767 | 0.1500 | 0.0056 | 1.93 |

Over the whole mesh at 300 K, with the branches numbered by frequency and the means weighted by heat capacity:

| Branch | Mean THz | Heat capacity (kJ/(m³ K)) | Mean speed (km/s) | Mean width (THz) | Particle conductivity (mW/(m K)) |
| --- | --- | --- | --- | --- | --- |
| 1 | 1.23 | 16.5 | 1.425 | 0.1228 | 307.4 |
| 2 | 1.37 | 16.5 | 2.127 | 0.0234 | 419.1 |
| 3 | 1.53 | 16.4 | 1.594 | 0.1411 | 165.9 |
| 4 | 1.67 | 16.6 | 1.319 | 0.1584 | 76.2 |
| 5 | 1.80 | 16.6 | 1.406 | 0.1064 | 84.5 |
| 6 | 1.88 | 16.6 | 1.122 | 0.1155 | 60.2 |
| 7 | 1.99 | 16.5 | 0.932 | 0.0821 | 41.4 |
| 8 | 2.08 | 16.5 | 0.615 | 0.0433 | 16.7 |
| 9 | 2.13 | 16.5 | 0.732 | 0.0383 | 27.7 |
| 10 | 2.17 | 16.5 | 0.539 | 0.0438 | 12.3 |
| 11 | 2.20 | 16.5 | 0.497 | 0.0562 | 6.4 |
| 12 | 2.24 | 16.5 | 0.461 | 0.0536 | 8.9 |
| 13 | 2.27 | 16.5 | 0.454 | 0.0513 | 7.2 |
| 14 | 2.31 | 16.5 | 0.503 | 0.0522 | 7.3 |
| 15 | 2.36 | 16.5 | 0.465 | 0.0460 | 6.8 |
| 16 | 2.40 | 16.5 | 0.529 | 0.0439 | 9.0 |
| 17 | 2.44 | 16.5 | 0.518 | 0.0494 | 10.7 |
| 18 | 2.49 | 16.5 | 0.478 | 0.0456 | 7.9 |
| 19 | 2.54 | 16.5 | 0.632 | 0.0531 | 12.8 |
| 20 | 2.58 | 16.5 | 0.522 | 0.0637 | 10.4 |
| 21 | 2.63 | 16.4 | 0.646 | 0.0678 | 16.7 |
| 22 | 2.69 | 16.4 | 0.793 | 0.0729 | 32.0 |
| 23 | 2.76 | 16.4 | 0.847 | 0.0681 | 27.2 |
| 24 | 2.83 | 16.4 | 1.090 | 0.0669 | 37.3 |
| 25 | 2.89 | 16.4 | 0.901 | 0.1293 | 26.1 |
| 26 | 2.96 | 16.4 | 0.907 | 0.0997 | 25.8 |
| 27 | 3.01 | 16.4 | 0.695 | 0.1387 | 18.8 |
| 28 | 3.06 | 16.4 | 0.621 | 0.1293 | 12.1 |
| 29 | 3.10 | 16.4 | 0.696 | 0.1483 | 15.2 |
| 30 | 3.16 | 16.3 | 0.585 | 0.0460 | 11.9 |
| 31 | 3.21 | 16.3 | 0.503 | 0.0520 | 14.2 |
| 32 | 3.26 | 16.3 | 0.648 | 0.0552 | 22.3 |
| 33 | 3.31 | 16.3 | 0.788 | 0.0513 | 32.2 |
| 34 | 3.37 | 16.3 | 0.577 | 0.0832 | 12.1 |
| 35 | 3.40 | 16.3 | 0.522 | 0.0505 | 12.0 |
| 36 | 3.45 | 16.3 | 0.511 | 0.0474 | 11.7 |
| 37 | 3.50 | 16.3 | 0.561 | 0.0419 | 11.4 |
| 38 | 3.55 | 16.2 | 0.501 | 0.0567 | 10.0 |
| 39 | 3.59 | 16.2 | 0.555 | 0.0413 | 10.5 |
| 40 | 3.62 | 16.2 | 0.608 | 0.0363 | 30.6 |
| 41 | 3.65 | 16.2 | 0.482 | 0.0389 | 16.7 |
| 42 | 3.68 | 16.2 | 0.531 | 0.0313 | 13.8 |
| 43 | 3.71 | 16.2 | 0.490 | 0.0454 | 10.0 |
| 44 | 3.74 | 16.2 | 0.430 | 0.0409 | 8.9 |
| 45 | 3.77 | 16.2 | 0.409 | 0.0349 | 7.0 |
| 46 | 3.80 | 16.2 | 0.444 | 0.0316 | 6.7 |
| 47 | 3.83 | 16.2 | 0.466 | 0.0302 | 9.3 |
| 48 | 3.86 | 16.2 | 0.503 | 0.0312 | 10.5 |
| 49 | 3.89 | 16.2 | 0.522 | 0.0298 | 12.1 |
| 50 | 3.91 | 16.2 | 0.409 | 0.0268 | 7.5 |
| 51 | 3.93 | 16.1 | 0.454 | 0.0349 | 7.7 |
| 52 | 3.97 | 16.1 | 0.386 | 0.0259 | 7.3 |
| 53 | 3.99 | 16.1 | 0.378 | 0.0289 | 6.2 |
| 54 | 4.02 | 16.1 | 0.429 | 0.0372 | 6.4 |
| 55 | 4.05 | 16.1 | 0.380 | 0.0302 | 6.6 |
| 56 | 4.07 | 16.1 | 0.411 | 0.0267 | 7.7 |
| 57 | 4.09 | 16.1 | 0.419 | 0.0250 | 11.2 |
| 58 | 4.11 | 16.1 | 0.364 | 0.0257 | 9.8 |
| 59 | 4.14 | 16.1 | 0.383 | 0.0272 | 6.4 |
| 60 | 4.16 | 16.1 | 0.404 | 0.0216 | 8.5 |
| 61 | 4.18 | 16.1 | 0.336 | 0.0263 | 5.4 |
| 62 | 4.20 | 16.1 | 0.391 | 0.0272 | 8.2 |
| 63 | 4.22 | 16.1 | 0.299 | 0.0274 | 4.8 |
| 64 | 4.24 | 16.1 | 0.345 | 0.0206 | 6.8 |
| 65 | 4.25 | 16.1 | 0.326 | 0.0252 | 6.8 |
| 66 | 4.27 | 16.1 | 0.382 | 0.0268 | 7.5 |
| 67 | 4.29 | 16.0 | 0.412 | 0.0322 | 6.9 |
| 68 | 4.32 | 16.0 | 0.391 | 0.0346 | 9.8 |
| 69 | 4.34 | 16.0 | 0.311 | 0.0370 | 4.2 |
| 70 | 4.37 | 16.0 | 0.358 | 0.0359 | 7.2 |
| 71 | 4.39 | 16.0 | 0.363 | 0.0440 | 4.8 |
| 72 | 4.42 | 16.0 | 0.391 | 0.0276 | 8.3 |
| 73 | 4.44 | 16.0 | 0.401 | 0.0319 | 7.4 |
| 74 | 4.46 | 16.0 | 0.361 | 0.0287 | 6.3 |
| 75 | 4.49 | 16.0 | 0.402 | 0.0277 | 8.1 |
| 76 | 4.51 | 16.0 | 0.433 | 0.0312 | 9.6 |
| 77 | 4.54 | 16.0 | 0.447 | 0.0268 | 11.8 |
| 78 | 4.57 | 16.0 | 0.483 | 0.0267 | 11.2 |
| 79 | 4.61 | 16.0 | 0.497 | 0.0263 | 11.7 |
| 80 | 4.64 | 15.9 | 0.431 | 0.0251 | 9.0 |
| 81 | 4.67 | 15.9 | 0.413 | 0.0234 | 9.8 |
| 82 | 4.70 | 15.9 | 0.506 | 0.0223 | 17.6 |
| 83 | 4.72 | 15.9 | 0.453 | 0.0220 | 12.3 |
| 84 | 4.74 | 15.9 | 0.525 | 0.0245 | 13.6 |
| 85 | 4.78 | 15.9 | 0.544 | 0.0248 | 16.2 |
| 86 | 4.81 | 15.9 | 0.471 | 0.0206 | 14.6 |
| 87 | 4.84 | 15.9 | 0.607 | 0.0205 | 27.1 |
| 88 | 4.88 | 15.9 | 0.715 | 0.0186 | 43.1 |
| 89 | 4.92 | 15.9 | 0.506 | 0.0170 | 17.9 |
| 90 | 4.97 | 15.8 | 0.532 | 0.0188 | 24.5 |
| 91 | 5.01 | 15.8 | 0.519 | 0.0209 | 17.4 |
| 92 | 5.04 | 15.8 | 0.578 | 0.0215 | 20.7 |
| 93 | 5.09 | 15.8 | 0.551 | 0.0208 | 17.3 |
| 94 | 5.13 | 15.8 | 0.478 | 0.0197 | 13.8 |
| 95 | 5.18 | 15.8 | 0.604 | 0.0245 | 16.8 |
| 96 | 5.23 | 15.7 | 0.760 | 0.0228 | 28.7 |
| 97 | 5.30 | 15.7 | 0.780 | 0.0204 | 33.5 |
| 98 | 5.37 | 15.7 | 0.768 | 0.0202 | 38.3 |
| 99 | 5.44 | 15.7 | 0.572 | 0.0220 | 20.7 |
| 100 | 5.51 | 15.6 | 0.491 | 0.0256 | 10.4 |
| 101 | 5.55 | 15.6 | 0.451 | 0.0297 | 8.3 |
| 102 | 5.59 | 15.6 | 0.428 | 0.0299 | 6.6 |
| 103 | 5.64 | 15.6 | 0.418 | 0.0313 | 6.5 |
| 104 | 5.67 | 15.6 | 0.364 | 0.0342 | 4.5 |
| 105 | 5.70 | 15.6 | 0.406 | 0.0356 | 5.2 |
| 106 | 5.72 | 15.6 | 0.314 | 0.0375 | 3.0 |
| 107 | 5.74 | 15.6 | 0.292 | 0.0390 | 2.6 |
| 108 | 5.77 | 15.6 | 0.286 | 0.0384 | 2.4 |
| 109 | 5.79 | 15.5 | 0.347 | 0.0377 | 3.8 |
| 110 | 5.82 | 15.5 | 0.297 | 0.0347 | 3.2 |
| 111 | 5.85 | 15.5 | 0.304 | 0.0391 | 2.7 |
| 112 | 5.89 | 15.5 | 0.329 | 0.0428 | 3.9 |
| 113 | 5.93 | 15.5 | 0.312 | 0.0442 | 2.5 |
| 114 | 5.95 | 15.5 | 0.281 | 0.0448 | 2.4 |
| 115 | 5.98 | 15.5 | 0.251 | 0.0454 | 1.5 |
| 116 | 6.00 | 15.5 | 0.210 | 0.0444 | 1.2 |
| 117 | 6.02 | 15.5 | 0.242 | 0.0458 | 1.6 |
| 118 | 6.05 | 15.4 | 0.191 | 0.0515 | 1.0 |
| 119 | 6.07 | 15.4 | 0.180 | 0.0539 | 0.7 |
| 120 | 6.09 | 15.4 | 0.248 | 0.0543 | 1.4 |
| 121 | 6.14 | 15.4 | 0.257 | 0.0493 | 1.5 |
| 122 | 6.18 | 15.4 | 0.348 | 0.0496 | 2.8 |
| 123 | 6.23 | 15.4 | 0.496 | 0.0521 | 5.2 |
| 124 | 6.30 | 15.3 | 0.500 | 0.0505 | 4.9 |
| 125 | 6.36 | 15.3 | 0.470 | 0.0441 | 4.8 |
| 126 | 6.43 | 15.3 | 0.500 | 0.0437 | 5.1 |
| 127 | 6.49 | 15.3 | 0.392 | 0.0448 | 3.6 |
| 128 | 6.55 | 15.2 | 0.449 | 0.0416 | 4.4 |
| 129 | 6.62 | 15.2 | 0.329 | 0.0493 | 2.0 |
| 130 | 6.66 | 15.2 | 0.344 | 0.0542 | 2.3 |
| 131 | 6.70 | 15.2 | 0.347 | 0.0562 | 2.2 |
| 132 | 6.75 | 15.2 | 0.281 | 0.0550 | 1.3 |
| 133 | 6.78 | 15.1 | 0.372 | 0.0577 | 2.4 |
| 134 | 6.97 | 15.1 | 0.621 | 0.0686 | 4.9 |
| 135 | 7.14 | 15.0 | 0.225 | 0.0789 | 0.6 |
| 136 | 7.22 | 15.0 | 0.173 | 0.0721 | 0.4 |
| 137 | 8.23 | 14.5 | 0.055 | 0.2034 | 0.0 |
| 138 | 8.24 | 14.5 | 0.054 | 0.2806 | 0.0 |
| 139 | 8.26 | 14.5 | 0.043 | 0.2713 | 0.0 |
| 140 | 8.27 | 14.5 | 0.042 | 0.2090 | 0.0 |
| 141 | 8.30 | 14.4 | 0.029 | 0.3143 | 0.0 |
| 142 | 8.31 | 14.4 | 0.033 | 0.3420 | 0.0 |
| 143 | 8.33 | 14.4 | 0.060 | 0.2051 | 0.0 |
| 144 | 8.35 | 14.4 | 0.048 | 0.1762 | 0.0 |

The heat capacity comes to 2.29 MJ/(m³ K), and the last column to 2.55 W/(m K). The mean mode moves at 0.50 km/s and has a width of 0.056 THz, against a mean spacing between branches of 8.37/144 = 0.058 THz. Weighted by the particle conductivity, the median speed is 1.55 km/s, the median lifetime 10 ps and the median mean free path 14 nm.

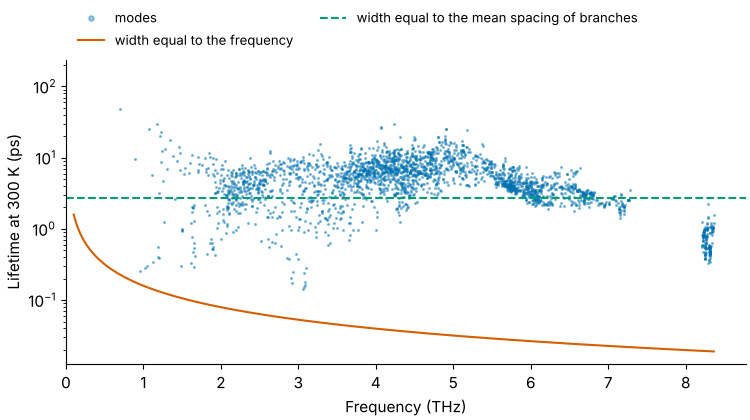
The lifetimes at 300 K of 2,500 modes of S3, picked at random from the mesh's distinct wave vectors. Modes below the dashed line overlap their neighbours, as do some above it where branches crowd. Below the solid line a mode would hardly oscillate, and none of those drawn lies there.

#### The conductivity

Conductivities are in W/(m K). x, y and z are the Cartesian axes in which the conventional cell's unit vectors are a = (1.000, 0.000, 0.000), b = (0.348, 0.937, 0.000), c = (0.114, 0.000, 0.993).

| T (K) | xx | yy | zz | yz | xz | xy | Mean as particles | Mean between branches | Mean in total | Width ÷ frequency, capped at 100%, mean by heat capacity |
| --- | --- | --- | --- | --- | --- | --- | --- | --- | --- | --- |
| 50 | 24.509 | 14.665 | 7.235 | 1.130 | −0.448 | 1.062 | 15.311 | 0.159 | 15.469 | 0.3% |
| 100 | 11.396 | 8.112 | 3.276 | 0.356 | −0.138 | 0.302 | 7.209 | 0.386 | 7.595 | 0.5% |
| 150 | 7.922 | 6.011 | 2.287 | 0.212 | −0.082 | 0.173 | 4.927 | 0.479 | 5.407 | 0.7% |
| 200 | 6.189 | 4.838 | 1.807 | 0.153 | −0.059 | 0.123 | 3.760 | 0.518 | 4.278 | 0.9% |
| 300 | 4.407 | 3.547 | 1.326 | 0.100 | −0.038 | 0.079 | 2.553 | 0.540 | 3.093 | 1.4% |
| 400 | 3.481 | 2.847 | 1.083 | 0.076 | −0.027 | 0.058 | 1.932 | 0.538 | 2.470 | 1.8% |
| 500 | 2.907 | 2.406 | 0.937 | 0.062 | −0.021 | 0.047 | 1.554 | 0.529 | 2.083 | 2.3% |
| 600 | 2.515 | 2.101 | 0.840 | 0.052 | −0.017 | 0.039 | 1.300 | 0.519 | 1.819 | 2.7% |
| 750 | 2.111 | 1.786 | 0.743 | 0.042 | −0.014 | 0.031 | 1.043 | 0.503 | 1.547 | 3.3% |
| 900 | 1.834 | 1.569 | 0.679 | 0.036 | −0.011 | 0.026 | 0.871 | 0.489 | 1.360 | 4.0% |

At 300 K the principal values are 1.32, 3.54 and 4.41, and the terms between branches give 17% of the mean. From 300 to 600 K the mean goes as T to the power −0.77, where particles with a classical heat capacity would give −1. The value at 50 K hangs on few modes, and is the least sure.

With the heat capacity C, the mean conductivity gives the diffusivity κ/C, which sets how fast a change of temperature spreads, and the effusivity √(κC), which sets how much heat a surface takes up.

| T (K) | κ (W/(m K)) | C (MJ/(m³ K)) | Diffusivity (mm²/s) | Effusivity (W √s/(m² K)) |
| --- | --- | --- | --- | --- |
| 100 | 7.59 | 1.62 | 4.68 | 3510 |
| 300 | 3.09 | 2.29 | 1.35 | 2660 |
| 600 | 1.82 | 2.37 | 0.767 | 2080 |

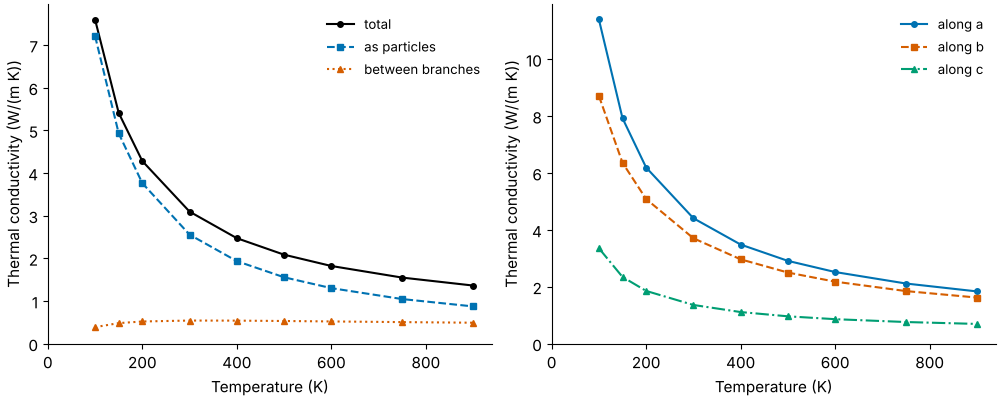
The lattice's thermal conductivity of S3, from the first run (on a mesh, with Lorentzian lines), as the mean over directions with its two parts (left), and in total along the conventional cell's axes (right).

#### Which phonons carry it

| Frequency (THz) | Particle conductivity at 300 K (mW/(m K)) |
| --- | --- |
| 0.00 to 0.42 | 0.0 |
| 0.42 to 0.84 | 291.0 |
| 0.84 to 1.26 | 334.4 |
| 1.26 to 1.67 | 280.2 |
| 1.67 to 2.09 | 281.1 |
| 2.09 to 2.51 | 94.5 |
| 2.51 to 2.93 | 156.9 |
| 2.93 to 3.35 | 159.2 |
| 3.35 to 3.77 | 141.3 |
| 3.77 to 4.18 | 134.6 |
| 4.18 to 4.60 | 134.5 |
| 4.60 to 5.02 | 232.5 |
| 5.02 to 5.44 | 167.5 |
| 5.44 to 5.86 | 80.8 |
| 5.86 to 6.28 | 26.0 |
| 6.28 to 6.69 | 28.2 |
| 6.69 to 7.11 | 9.7 |
| 7.11 to 7.53 | 0.9 |
| 7.53 to 7.95 | 0.0 |
| 7.95 to 8.37 | 0.1 |

| Mean free path up to (nm) | Share of the particle conductivity |
| --- | --- |
| 0.96 | 1.0% |
| 1.9 | 5.3% |
| 3.9 | 16.1% |
| 7.7 | 34.3% |
| 15 | 51.9% |
| 31 | 71.8% |
| 62 | 82.3% |
| 124 | 93.9% |

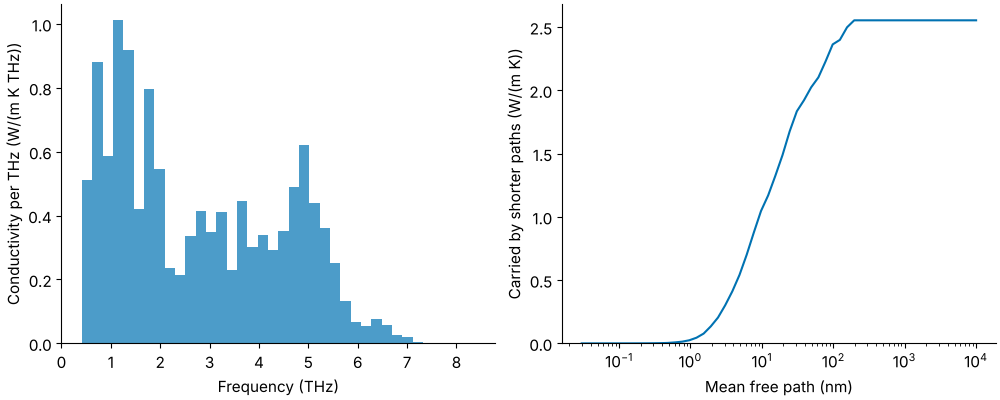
Which phonons of S3 carry the particle part of the conductivity at 300 K, by frequency (left) and accumulated over mean free path (right). Half of it comes from under 2.5 THz, and half from paths shorter than 14 nm.

Walls a distance L apart add a rate of about v/L to each mode. This is the mean conductivity with them, taking the terms between branches as unchanged, beside that of an isotopically pure crystal.

| T (K) | Large crystal | L = 10 nm | L = 30 nm | L = 100 nm | L = 1,000 nm | No isotopes |
| --- | --- | --- | --- | --- | --- | --- |
| 100 | 7.59 | 1.87 | 3.06 | 4.59 | 6.85 | 7.97 |
| 300 | 3.09 | 1.64 | 2.15 | 2.61 | 3.02 | 3.16 |
| 600 | 1.82 | 1.25 | 1.49 | 1.67 | 1.80 | 1.84 |

#### Convergence

At 300 K, as means over directions in W/(m K):

| Run | Wave vectors | Range of the constants (Å) | As particles | Between branches | Total |
| --- | --- | --- | --- | --- | --- |
| Main | 105 | 5.60 | 2.553 | 0.540 | 3.093 |
| Coarser mesh | 40 | 5.60 | 2.182 | 0.663 | 2.845 |
| Coarser mesh and shorter range | 40 | 4.60 | 2.246 | 0.673 | 2.920 |

The bar below also uses the test against r²SCAN+rVV10 that was made for the thermal expansion, in which the potential's harmonic forces were 0.97 times DFT's, and its anharmonic ones 0.99 times.

The runs' differences give an error bar on the mean at 300 K. Where the finer mesh gives more, what a mesh misses is taken to go as its spacing. The particle part goes as the harmonic constants to the power 3.5, over the square of the cubic ones, and the coherence roughly as the root of the harmonic ones. Scaling each set to match DFT's forces gives the last two rows.

| Source | Arithmetic | Change (W/(m K)) |
| --- | --- | --- |
| Mesh, carried on to an endless one | (3.093 − 2.845)/(∛(105/40) − 1) | 0.654 |
| Range of the constants | 2.920 − 2.845 | 0.075 |
| The potential against DFT, in the particle part | 2.553 × (0.99²/0.97^3.5 − 1) | 0.231 |
| The potential against DFT, in the coherence | 0.540 × (1/√0.97 − 1) | 0.008 |

The root of the sum of their squares is 0.698 W/(m K).

A finite mesh misses the longest sound waves, and relaxation times treat collisions that keep the crystal momentum as if they resisted the flow. Both tend to make the value too low, and leaving out four-phonon scattering and defects makes it too high.

### The polymorph's values

At 300 K the mean is 3.1 ± 0.7 W/(m K). That bar is the mean's alone, and covers the mesh and the range of the third-order constants, and the potential's difference from DFT. It doesn't cover the harmonic supercell's size, four-phonon scattering, the shift of frequencies with temperature or defects, which may matter more.

At 300 K S3 conducts 4.41, 3.70 and 1.36 W/(m K) along its conventional axes a, b and c. Half of its particle part comes from mean free paths under 14 nm, and grains of 30 nm would bring the mean down to 2.15 W/(m K).

This is the lattice's part alone. If it is a metal, as in the DFT that relaxed it, the electrons carry heat too and scatter the phonons, and both are left out. The values are for a perfect crystal, and assume that the phase survives at each temperature.



## Inelastic neutron scattering of polymorph S3

The phonons here are calculated in the learned interatomic potential that was used for the structure search.

A neutron that creates a phonon loses that phonon's energy, so the scattering at each momentum transfer Q maps the spectrum. For one mode of angular frequency ω and eigenvector e, the strength is |Σ b·exp(−Q·U·Q/2)·(Q·e)/√m|²·(n + 1)·ħ/(2ω). Σ runs over the primitive cell's N atoms, b is the natural element's coherent scattering length in pymatgen's table, U the atom's mean square displacement, m its mass and n the mode's occupation. The dynamical matrix is taken at Q with the atoms' positions in its phases, so e already holds the phase factor through which the atoms interfere. S(Q, E) is the sum of the strengths in an energy bin, averaged over the directions of Q, and divided by N and by the bin's width. Modes under 0.1 THz are left out.

### Polymorph S3

The phonons are the learned potential's, from a supercell of 2496 atoms. In each of 40 shells of Q, 0.25 1/Å thick, 100 vectors were drawn at random. The table gives S(Q, E) in thousandths of fm² per meV and atom, averaged over ranges of Q in 1/Å. Empty rows are skipped. Below the optical modes the scattering comes from few of the vectors, and is the least sure. Warming fills the low modes, but its thermal factor also weakens every one-phonon line, so the warm spectrum can lie under the cold one at high energies.

| Energy (meV) | 20 K, Q 0 to 2 | 20 K, Q 2 to 4 | 20 K, Q 4 to 6 | 20 K, Q 6 to 8 | 20 K, Q 8 to 10 | 300 K, Q 2 to 10 |
| --- | --- | --- | --- | --- | --- | --- |
| 0.0 to 0.9 | 0.0 | 0.2 | 0.0 | 0.0 | 0.0 | 0.6 |
| 0.9 to 1.8 | 0.0 | 0.7 | 1.2 | 3.7 | 1.3 | 13.9 |
| 1.8 to 2.7 | 0.0 | 0.7 | 5.9 | 17.8 | 11.3 | 63.6 |
| 2.7 to 3.6 | 0.1 | 3.2 | 4.0 | 8.8 | 8.2 | 35.5 |
| 3.6 to 4.5 | 0.8 | 7.9 | 14.9 | 30.9 | 57.6 | 112.3 |
| 4.5 to 5.4 | 0.7 | 7.7 | 16.4 | 39.1 | 56.9 | 105.7 |
| 5.4 to 6.3 | 0.5 | 8.1 | 24.4 | 52.2 | 59.8 | 115.0 |
| 6.3 to 7.2 | 1.1 | 15.9 | 36.7 | 73.8 | 110.4 | 160.6 |
| 7.2 to 8.1 | 0.6 | 16.0 | 37.1 | 76.0 | 111.6 | 165.8 |
| 8.1 to 9.0 | 1.4 | 29.0 | 75.1 | 143.4 | 220.9 | 293.2 |
| 9.0 to 9.9 | 2.2 | 41.4 | 103.6 | 203.1 | 311.3 | 384.8 |
| 9.9 to 10.8 | 1.8 | 29.8 | 75.1 | 138.8 | 227.8 | 257.6 |
| 10.8 to 11.7 | 1.0 | 16.9 | 38.8 | 78.8 | 123.7 | 138.3 |
| 11.7 to 12.6 | 1.1 | 15.4 | 43.2 | 71.4 | 123.5 | 125.8 |
| 12.6 to 13.5 | 1.4 | 19.0 | 57.0 | 88.9 | 139.6 | 145.4 |
| 13.5 to 14.4 | 1.5 | 16.7 | 44.7 | 78.5 | 129.3 | 122.4 |
| 14.4 to 15.3 | 1.6 | 20.5 | 55.7 | 98.2 | 159.3 | 147.7 |
| 15.3 to 16.2 | 1.5 | 22.0 | 60.5 | 104.2 | 169.4 | 156.2 |
| 16.2 to 17.1 | 1.8 | 22.1 | 58.6 | 113.1 | 177.5 | 156.8 |
| 17.1 to 18.0 | 2.6 | 22.4 | 61.7 | 112.1 | 176.6 | 152.3 |
| 18.0 to 18.9 | 2.0 | 18.4 | 47.2 | 78.9 | 130.4 | 109.6 |
| 18.9 to 19.8 | 1.8 | 14.3 | 38.5 | 69.8 | 107.9 | 89.9 |
| 19.8 to 20.7 | 1.2 | 9.7 | 27.4 | 51.9 | 78.1 | 63.1 |
| 20.7 to 21.6 | 1.5 | 10.0 | 24.4 | 42.4 | 73.0 | 54.6 |
| 21.6 to 22.5 | 1.0 | 5.3 | 15.4 | 29.9 | 50.4 | 35.8 |
| 22.5 to 23.4 | 2.8 | 12.3 | 33.5 | 62.3 | 101.6 | 72.5 |
| 23.4 to 24.3 | 4.5 | 20.2 | 53.8 | 97.9 | 155.1 | 111.1 |
| 24.3 to 25.2 | 3.5 | 20.9 | 50.1 | 93.7 | 152.2 | 104.2 |
| 25.2 to 26.1 | 1.8 | 10.0 | 24.0 | 44.4 | 73.8 | 48.0 |
| 26.1 to 27.0 | 1.5 | 6.9 | 19.7 | 35.6 | 55.1 | 36.5 |
| 27.0 to 27.9 | 2.7 | 10.4 | 28.8 | 63.5 | 80.8 | 56.6 |
| 27.9 to 28.8 | 1.5 | 5.5 | 15.9 | 29.2 | 50.4 | 29.3 |
| 28.8 to 29.7 | 2.0 | 5.7 | 17.8 | 29.9 | 52.3 | 28.0 |
| 29.7 to 30.6 | 0.8 | 2.9 | 8.7 | 19.0 | 29.0 | 15.4 |
| 33.3 to 34.2 | 1.9 | 8.3 | 24.3 | 51.6 | 75.0 | 45.2 |
| 34.2 to 35.1 | 3.3 | 13.2 | 33.8 | 75.8 | 115.3 | 66.5 |

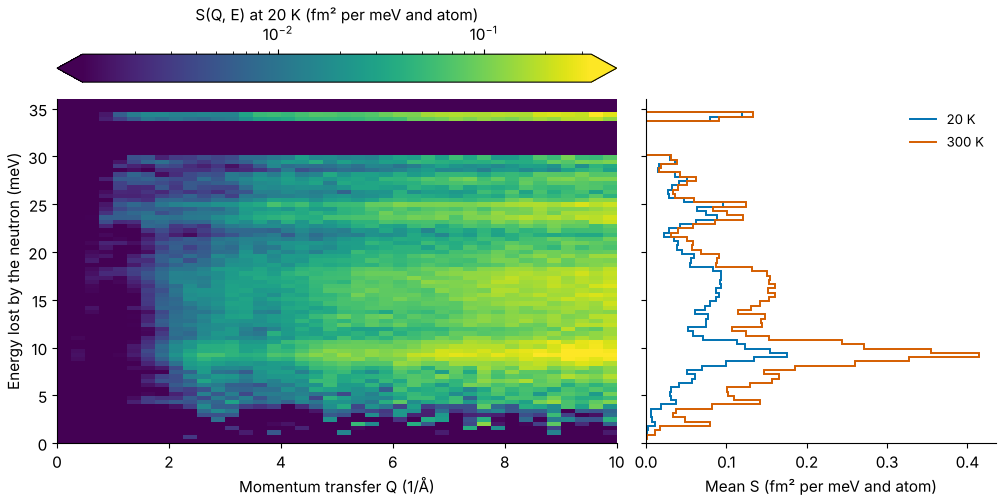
The coherent one-phonon scattering by a powder of S3 at 20 K (left, on a logarithmic scale), and its mean over Q from 2 to 10 1/Å at two temperatures (right). The speckle comes from sampling 100 vectors in each shell of Q.

These are the peaks of the mean spectrum at 20 K. A peak is a bin, 0.45 meV wide, that stands over three combined standard errors above the dip between it and any higher one. The search starts after the first bin that lies wholly above 0.1 THz, and at most the ten highest are listed.

| Energy (meV) | THz | S (fm² per meV and atom) | Standard error of S over ten batches of directions |
| --- | --- | --- | --- |
| 9.2 | 2.23 | 0.1757 | ±0.0037 |
| 13.3 | 3.21 | 0.0771 | ±0.0029 |
| 16.4 | 3.97 | 0.0938 | ±0.0022 |
| 23.6 | 5.71 | 0.0886 | ±0.0036 |
| 25.0 | 6.04 | 0.0954 | ±0.0037 |
| 27.7 | 6.69 | 0.0504 | ±0.0024 |
| 29.5 | 7.12 | 0.0364 | ±0.0019 |
| 34.4 | 8.32 | 0.1191 | ±0.0040 |

### Limits

The bars cover the sampling alone. Incoherent scattering, absorption, scattering by several phonons and the modes' widths are left out, as is which Q and E an instrument can reach.

## Powder patterns and thermal motion of polymorph S3

DFT here is VASP in r²SCAN+rVV10.

The phonons here are calculated in the learned interatomic potential that was used for the structure search.

A powder pattern is how a laboratory would recognise the phase. The lines' places follow from the cell by Bragg's law, λ = 2d sin θ, and their strengths from the structure factor F = Σ f·exp(−2π² g·U·g)·exp(2πi g·r), summed over the atoms. Here g is the reciprocal vector of length 1/d, r an atom's place, U its tensor of mean square displacements, and f its scattering strength. For X-rays f starts at the atomic number and falls with sin θ/λ, and for neutrons it's a fixed length, which doesn't grow with the atomic number. Both come from standard tables for neutral, natural atoms. The wavelength is set to λ = 1.5406 Å (copper Kα₁) throughout.

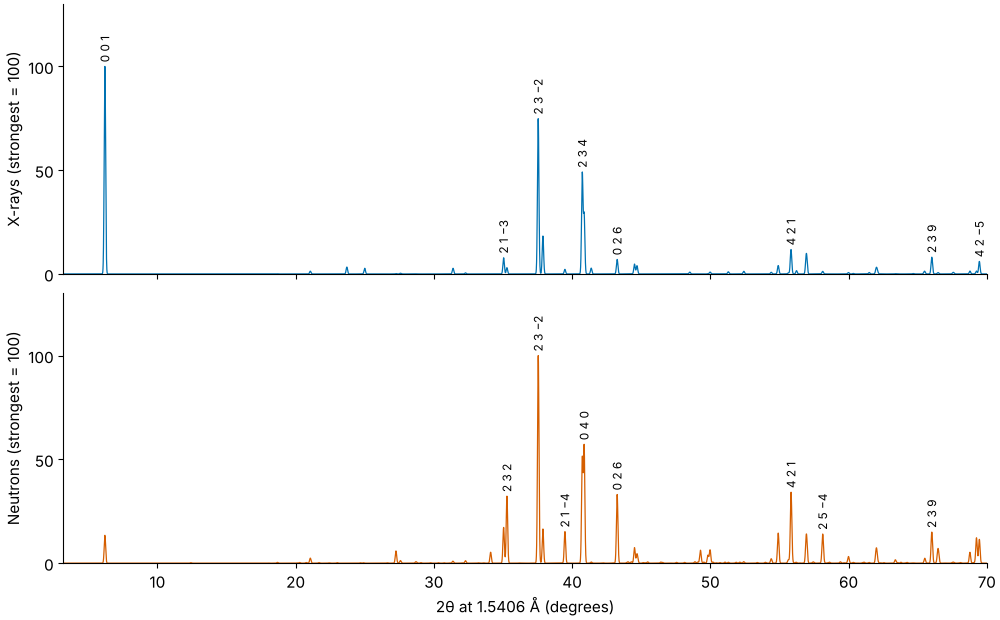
The calculated powder pattern of S3, for X-rays (top) and neutrons (bottom). Lines are given a full width of 0.12°, and some strong peaks are labelled, in the conventional cell of S3, by the reflection that adds the most at their top.

### Polymorph S3

DFT's static cell, in P-1, has a = 6.568, b = 9.396 and c = 14.287 Å, with α = 87.7°, β = 83.4° and γ = 69.5°. The thermal strain comes from the learned potential's phonons in twelve strained cells. To first order it is the elastic compliance times Σ E·γ/V, where E is a mode's energy with its zero-point part, γ its Grüneisen tensor and V the volume. At 300 K that gives 0.21%, 0.23% and 0.31% along a, b and c. The cell then has a = 6.581, b = 9.418 and c = 14.331 Å, with α = 87.7°, β = 83.4° and γ = 69.6°, which is 0.8% larger in volume. The fractional coordinates are left as DFT's.

#### Thermal motion

An atom of mass m has U = Σ E·e·e*/(m·ω²), averaged over the mesh's wave vectors and summed over the branches, where E is a mode's energy with its zero-point part and e the atom's part of its eigenvector. These come from the learned potential's harmonic phonons, on a mesh of 10×8×4. A finite mesh misses a little of the longest waves' motion. At 300 K the distinct sites have the following, in Å², with B = 8π²U for the mean.

| Element and Wyckoff letter | x | y | z | Least U | Middle | Greatest | Mean U | B |
| --- | --- | --- | --- | --- | --- | --- | --- | --- |
| Ga i | 0.6327 | 0.1247 | 0.2130 | 0.0035 | 0.0053 | 0.0055 | 0.0047 | 0.37 |
| Ga i | 0.2955 | 0.8729 | 0.9608 | 0.0046 | 0.0058 | 0.0241 | 0.0115 | 0.91 |
| Ga i | 0.1147 | 0.3742 | 0.7879 | 0.0035 | 0.0053 | 0.0055 | 0.0048 | 0.38 |
| Ga i | 0.3828 | 0.6257 | 0.2121 | 0.0035 | 0.0053 | 0.0055 | 0.0048 | 0.38 |
| Ga i | 0.8851 | 0.6236 | 0.0381 | 0.0047 | 0.0060 | 0.0125 | 0.0078 | 0.61 |
| Ga i | 0.4718 | 0.6236 | 0.0381 | 0.0047 | 0.0060 | 0.0125 | 0.0077 | 0.61 |
| Ga i | 0.1362 | 0.1247 | 0.2130 | 0.0035 | 0.0053 | 0.0054 | 0.0047 | 0.37 |
| Ga i | 0.8508 | 0.8729 | 0.9609 | 0.0046 | 0.0058 | 0.0240 | 0.0115 | 0.90 |
| Lu i | 0.2757 | 0.3745 | 0.1485 | 0.0036 | 0.0055 | 0.0059 | 0.0050 | 0.39 |
| Lu i | 0.4754 | 0.1203 | 0.8568 | 0.0036 | 0.0050 | 0.0071 | 0.0052 | 0.41 |
| Lu i | 0.0263 | 0.8738 | 0.1480 | 0.0035 | 0.0052 | 0.0067 | 0.0052 | 0.41 |
| Lu i | 0.2233 | 0.6265 | 0.8524 | 0.0036 | 0.0049 | 0.0073 | 0.0052 | 0.41 |
| W i | 0.1880 | 0.3751 | 0.4985 | 0.0022 | 0.0025 | 0.0027 | 0.0025 | 0.20 |
| W i | 0.4775 | 0.3750 | 0.3394 | 0.0024 | 0.0028 | 0.0028 | 0.0027 | 0.21 |
| W i | 0.2728 | 0.1248 | 0.6609 | 0.0024 | 0.0028 | 0.0028 | 0.0027 | 0.21 |
| W i | 0.5622 | 0.1250 | 0.5018 | 0.0022 | 0.0025 | 0.0027 | 0.0025 | 0.20 |
| W i | 0.3498 | 0.1253 | 0.3509 | 0.0026 | 0.0027 | 0.0028 | 0.0027 | 0.21 |
| W i | 0.4001 | 0.3750 | 0.6500 | 0.0026 | 0.0027 | 0.0028 | 0.0027 | 0.21 |
| W i | 0.9381 | 0.8749 | 0.4983 | 0.0022 | 0.0025 | 0.0027 | 0.0025 | 0.20 |
| W i | 0.2280 | 0.8751 | 0.3391 | 0.0024 | 0.0028 | 0.0028 | 0.0027 | 0.21 |
| W i | 0.0222 | 0.6250 | 0.6607 | 0.0024 | 0.0028 | 0.0028 | 0.0027 | 0.21 |
| W i | 0.3124 | 0.6249 | 0.5014 | 0.0022 | 0.0025 | 0.0027 | 0.0025 | 0.20 |
| W i | 0.1001 | 0.6251 | 0.3503 | 0.0026 | 0.0027 | 0.0028 | 0.0027 | 0.21 |
| W i | 0.1500 | 0.8751 | 0.6495 | 0.0026 | 0.0027 | 0.0028 | 0.0027 | 0.21 |

| T (K) | Mean U of Ga | Mean U of Lu | Mean U of W |
| --- | --- | --- | --- |
| 0 | 0.0017 | 0.0010 | 0.0007 |
| 100 | 0.0029 | 0.0019 | 0.0011 |
| 200 | 0.0049 | 0.0035 | 0.0018 |
| 300 | 0.0072 | 0.0051 | 0.0026 |
| 400 | 0.0095 | 0.0068 | 0.0034 |
| 600 | 0.0141 | 0.0102 | 0.0051 |
| 900 | 0.0210 | 0.0152 | 0.0077 |

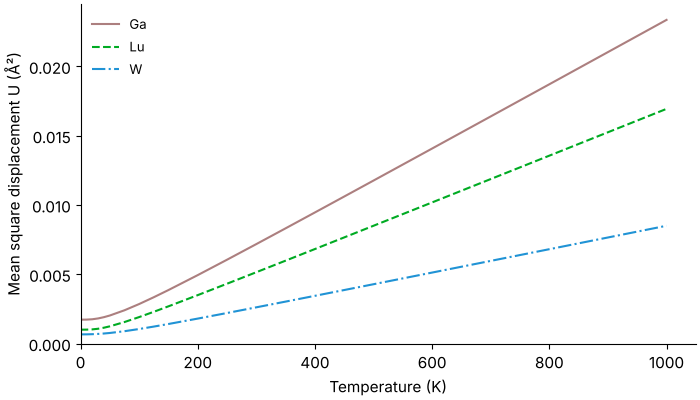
The harmonic mean square displacement along one direction in S3, averaged over directions and over each element's atoms. What remains at 0 K is zero-point motion.

#### The strongest X-ray line, worked through

For 0 0 1, d = 14.2362 Å, so 2θ = 6.20° and sin θ/λ = 0.0351 per Å. Each element's sum is over its atoms in the calculated cell of 48, and holds their phases and thermal factors.

| Element | f (electrons) | Sum, real part | Imaginary part |
| --- | --- | --- | --- |
| Ga | 30.64 | 9.627 | 0.000 |
| Lu | 70.33 | 4.826 | 0.000 |
| W | 73.36 | −16.970 | 0.000 |

Adding f times each sum gives |F| = 610.5 electrons. The line's strength is |F|² times the number of equivalent reflections, 2, times the Lorentz and polarisation factor (1 + cos²2θ)/(sin²θ·cos θ) = 680.1. Neutrons have the same form without the factor 1 + cos²2θ.

#### Lines

From 2θ = 3.1° to 70°, 96 distinct reflections reach 1% of the strongest for X-rays or for neutrons. Reflections that overlap are listed apart.

| h k l | d (Å) | 2θ (°) | Equivalents | X-ray F (electrons) | X-ray strength (strongest = 100) | Neutron F (fm) | Neutron strength (strongest = 100) |
| --- | --- | --- | --- | --- | --- | --- | --- |
| 0 0 1 | 14.2362 | 6.20 | 2 | 610.5 | 100.0 | 22.5 | 24.2 |
| 0 2 1 | 4.2154 | 21.06 | 2 | 173.5 | 0.7 | 22.8 | 2.2 |
| 0 2 −1 | 4.2135 | 21.07 | 2 | 172.1 | 0.7 | 22.6 | 2.2 |
| 0 2 2 | 3.7516 | 23.70 | 2 | 309.1 | 1.7 | 2.9 | 0.0 |
| 0 2 −2 | 3.7488 | 23.72 | 2 | 310.4 | 1.7 | 3.2 | 0.0 |
| 0 0 4 | 3.5591 | 25.00 | 2 | 416.9 | 2.7 | 1.2 | 0.0 |
| 2 1 0 | 3.2691 | 27.26 | 2 | 88.1 | 0.1 | 45.1 | 5.3 |
| 2 1 1 | 3.2689 | 27.26 | 2 | 85.6 | 0.1 | 45.4 | 5.3 |
| 0 2 −3 | 3.2299 | 27.59 | 2 | 112.7 | 0.2 | 19.9 | 1.0 |
| 0 0 5 | 2.8472 | 31.39 | 2 | 459.9 | 2.0 | 17.1 | 0.6 |
| 0 2 4 | 2.7713 | 32.28 | 2 | 174.4 | 0.3 | 24.6 | 1.1 |
| 0 2 −4 | 2.7690 | 32.30 | 2 | 168.3 | 0.3 | 23.6 | 1.0 |
| 2 −1 0 | 2.6270 | 34.10 | 2 | 24.6 | 0.0 | 37.9 | 2.4 |
| 2 −1 1 | 2.6266 | 34.11 | 2 | 28.4 | 0.0 | 37.0 | 2.3 |
| 2 3 1 | 2.6265 | 34.11 | 2 | 22.5 | 0.0 | 38.1 | 2.5 |
| 2 3 0 | 2.6264 | 34.11 | 2 | 30.5 | 0.0 | 36.7 | 2.3 |
| 2 1 −3 | 2.5586 | 35.04 | 2 | 715.7 | 3.9 | 98.1 | 15.6 |
| 2 1 4 | 2.5580 | 35.05 | 2 | 717.0 | 3.9 | 98.1 | 15.6 |
| −2 1 1 | 2.5421 | 35.28 | 2 | 319.1 | 0.8 | 95.9 | 14.7 |
| 2 3 2 | 2.5416 | 35.29 | 2 | 320.4 | 0.8 | 96.0 | 14.7 |
| 2 −1 2 | 2.5412 | 35.29 | 2 | 316.4 | 0.8 | 95.4 | 14.6 |
| 2 3 −1 | 2.5412 | 35.29 | 2 | 315.0 | 0.7 | 95.3 | 14.5 |
| −2 1 2 | 2.3943 | 37.53 | 2 | 1639.6 | 17.6 | 156.4 | 34.9 |
| 2 3 3 | 2.3937 | 37.54 | 2 | 1637.1 | 17.6 | 156.2 | 34.8 |
| 0 2 5 | 2.3933 | 37.55 | 2 | 667.5 | 2.9 | 128.0 | 23.4 |
| 2 3 −2 | 2.3931 | 37.55 | 2 | 1642.9 | 17.7 | 156.8 | 35.1 |
| 2 −1 3 | 2.3930 | 37.55 | 2 | 1640.4 | 17.6 | 156.5 | 34.9 |
| 0 2 −5 | 2.3915 | 37.58 | 2 | 663.4 | 2.9 | 127.3 | 23.1 |
| 0 0 6 | 2.3727 | 37.89 | 2 | 1686.5 | 18.3 | 145.5 | 29.7 |
| 2 1 −4 | 2.2809 | 39.48 | 2 | 436.0 | 1.1 | 102.8 | 13.8 |
| 2 1 5 | 2.2804 | 39.49 | 2 | 432.9 | 1.1 | 102.5 | 13.7 |
| −2 1 3 | 2.2140 | 40.72 | 2 | 1502.8 | 12.4 | 136.5 | 23.0 |
| 2 3 4 | 2.2134 | 40.73 | 2 | 1505.4 | 12.4 | 136.8 | 23.1 |
| 2 3 −3 | 2.2128 | 40.74 | 2 | 1498.5 | 12.3 | 136.2 | 22.8 |
| 2 −1 4 | 2.2126 | 40.75 | 2 | 1501.2 | 12.3 | 136.5 | 23.0 |
| 0 4 0 | 2.2061 | 40.87 | 2 | 2270.0 | 28.0 | 285.7 | 100.0 |
| 0 4 1 | 2.1804 | 41.38 | 2 | 522.8 | 1.4 | 19.8 | 0.5 |
| 0 4 −1 | 2.1798 | 41.39 | 2 | 510.3 | 1.4 | 21.8 | 0.6 |
| 0 2 6 | 2.0904 | 43.24 | 2 | 875.5 | 3.7 | 168.0 | 31.3 |
| 0 2 −6 | 2.0890 | 43.28 | 2 | 877.0 | 3.7 | 168.2 | 31.3 |
| 0 0 7 | 2.0337 | 44.51 | 2 | 1017.8 | 4.6 | 111.7 | 13.2 |
| −2 1 4 | 2.0268 | 44.68 | 2 | 479.5 | 1.0 | 44.1 | 2.0 |
| 2 3 5 | 2.0262 | 44.69 | 2 | 478.7 | 1.0 | 43.9 | 2.0 |
| 2 3 −4 | 2.0256 | 44.70 | 2 | 479.8 | 1.0 | 43.9 | 2.0 |
| 2 −1 5 | 2.0254 | 44.71 | 2 | 479.0 | 1.0 | 43.8 | 2.0 |
| −2 1 5 | 1.8482 | 49.26 | 2 | 13.3 | 0.0 | 53.0 | 2.5 |
| 2 3 6 | 1.8477 | 49.28 | 2 | 13.4 | 0.0 | 53.0 | 2.5 |
| 2 3 −5 | 1.8472 | 49.29 | 2 | 12.7 | 0.0 | 52.8 | 2.5 |
| 2 −1 6 | 1.8469 | 49.30 | 2 | 12.8 | 0.0 | 52.8 | 2.5 |
| 2 −3 0 | 1.8289 | 49.82 | 2 | 84.5 | 0.0 | 44.1 | 1.7 |
| 2 −3 1 | 1.8287 | 49.83 | 2 | 84.6 | 0.0 | 44.3 | 1.7 |
| 2 5 1 | 1.8286 | 49.83 | 2 | 82.4 | 0.0 | 44.3 | 1.7 |
| 2 5 0 | 1.8285 | 49.83 | 2 | 86.6 | 0.0 | 44.1 | 1.7 |
| 2 1 −6 | 1.8235 | 49.98 | 2 | 361.6 | 0.5 | 80.7 | 5.6 |
| 2 1 7 | 1.8231 | 49.99 | 2 | 361.2 | 0.4 | 80.7 | 5.6 |
| 0 0 8 | 1.7795 | 51.30 | 2 | 568.0 | 1.0 | 29.3 | 0.7 |
| −2 3 3 | 1.6713 | 54.89 | 2 | 618.0 | 1.1 | 96.0 | 6.8 |
| 2 5 4 | 1.6710 | 54.90 | 2 | 619.1 | 1.1 | 96.1 | 6.8 |
| 2 −3 4 | 1.6703 | 54.93 | 2 | 617.2 | 1.1 | 95.9 | 6.8 |
| 2 5 −3 | 1.6703 | 54.93 | 2 | 616.0 | 1.1 | 95.8 | 6.8 |
| 0 2 8 | 1.6508 | 55.63 | 2 | 317.2 | 0.3 | 46.4 | 1.6 |
| 0 2 −8 | 1.6499 | 55.66 | 2 | 312.9 | 0.3 | 45.6 | 1.5 |
| 4 2 1 | 1.6454 | 55.83 | 2 | 1970.9 | 10.4 | 257.7 | 48.0 |
| 2 1 −7 | 1.6444 | 55.87 | 2 | 583.5 | 0.9 | 110.9 | 8.9 |
| 2 1 8 | 1.6441 | 55.88 | 2 | 582.7 | 0.9 | 110.8 | 8.9 |
| 0 4 6 | 1.6163 | 56.92 | 2 | 1483.3 | 5.6 | 143.1 | 14.4 |
| 0 4 −6 | 1.6150 | 56.98 | 2 | 1481.3 | 5.6 | 143.9 | 14.5 |
| −2 3 4 | 1.5863 | 58.10 | 2 | 367.8 | 0.3 | 99.7 | 6.7 |
| 2 5 5 | 1.5860 | 58.12 | 2 | 365.1 | 0.3 | 99.4 | 6.7 |
| 2 5 −4 | 1.5852 | 58.15 | 2 | 375.1 | 0.3 | 101.1 | 6.9 |
| 2 −3 5 | 1.5851 | 58.15 | 2 | 372.5 | 0.3 | 100.7 | 6.9 |
| −2 1 7 | 1.5413 | 59.97 | 2 | 278.5 | 0.2 | 48.5 | 1.5 |
| 2 3 8 | 1.5409 | 59.99 | 2 | 280.7 | 0.2 | 48.8 | 1.5 |
| 2 3 −7 | 1.5405 | 60.01 | 2 | 274.3 | 0.2 | 48.2 | 1.5 |
| 2 −1 8 | 1.5403 | 60.01 | 2 | 276.5 | 0.2 | 48.5 | 1.5 |
| 0 4 7 | 1.4959 | 61.99 | 2 | 907.1 | 1.7 | 111.0 | 7.6 |
| 0 4 −7 | 1.4947 | 62.04 | 2 | 905.0 | 1.7 | 110.1 | 7.5 |
| 0 0 10 | 1.4236 | 65.51 | 2 | 687.6 | 0.9 | 84.4 | 4.0 |
| −2 1 8 | 1.4144 | 66.00 | 2 | 1077.3 | 2.1 | 112.6 | 7.1 |
| 2 3 9 | 1.4141 | 66.01 | 2 | 1076.5 | 2.1 | 112.5 | 7.1 |
| 2 3 −8 | 1.4137 | 66.03 | 2 | 1076.4 | 2.1 | 112.5 | 7.1 |
| 2 −1 9 | 1.4135 | 66.04 | 2 | 1075.5 | 2.1 | 112.4 | 7.1 |
| −2 3 6 | 1.4060 | 66.44 | 2 | 317.5 | 0.2 | 79.7 | 3.5 |
| 2 5 7 | 1.4058 | 66.45 | 2 | 317.1 | 0.2 | 79.7 | 3.5 |
| 2 5 −6 | 1.4050 | 66.50 | 2 | 308.8 | 0.2 | 77.7 | 3.4 |
| 2 −3 7 | 1.4049 | 66.50 | 2 | 308.4 | 0.2 | 77.7 | 3.4 |
| 2 1 −9 | 1.3639 | 68.77 | 2 | 643.6 | 0.7 | 93.2 | 4.6 |
| 2 1 10 | 1.3637 | 68.79 | 2 | 646.2 | 0.7 | 93.6 | 4.7 |
| 4 0 −4 | 1.3560 | 69.23 | 2 | 460.2 | 0.4 | 100.8 | 5.4 |
| 4 4 6 | 1.3557 | 69.25 | 2 | 460.1 | 0.4 | 100.8 | 5.4 |
| 4 4 −4 | 1.3556 | 69.25 | 2 | 457.2 | 0.3 | 100.2 | 5.3 |
| 4 0 6 | 1.3554 | 69.26 | 2 | 457.2 | 0.3 | 100.2 | 5.3 |
| 0 2 10 | 1.3552 | 69.28 | 2 | 89.2 | 0.0 | 44.7 | 1.1 |
| 0 2 −10 | 1.3545 | 69.32 | 2 | 91.0 | 0.0 | 44.6 | 1.0 |
| 4 2 −5 | 1.3522 | 69.45 | 2 | 1355.8 | 3.1 | 139.2 | 10.2 |
| 4 2 7 | 1.3519 | 69.47 | 2 | 1357.5 | 3.1 | 139.5 | 10.2 |

### Limits

Texture, absorption, anomalous scattering and diffuse scattering are left out.

The expansion behind the warm cell proved to hang on the size of the strains used to find it, so that cell and its lines' angles are rough.

## Local structure and the atoms' vibrations of polymorph S3

The phonons here are calculated in the learned interatomic potential that was used for the structure search.

Total scattering and X-ray absorption fine structure see distances between atoms, blurred by vibration. Neighbours tend to move together, so the blur is less than their separate motions would give. For two atoms joined by the unit vector d, the mean square relative displacement is σ² = d·U₁·d + d·U₂·d − 2⟨(d·u₁)(d·u₂)⟩, where U is an atom's own mean square displacement and the last term is summed over all the phonons with their phases.

### Polymorph S3

The phonons are the learned potential's, from a supercell of 2496 atoms and a mesh of 10×8×4 wave vectors. Distances are those of its static structure, with no thermal expansion.

#### Near contacts

Each row is a set of contacts that symmetry makes equal, in the first shell of its two elements. Two elements are listed if their shortest distance is within 1.25 times the larger of their nearest-neighbour distances. A shell ends at the widest gap in their distances that begins within 1.35 times the shortest. σ² is in Å². The last column is the share of the two atoms' separate motion at 300 K that their moving together removes.

| Pair | Length (Å) | In the primitive cell | σ² at 20 K | σ² at 100 K | σ² at 200 K | σ² at 300 K | σ² at 450 K | σ² at 600 K | Correlation |
| --- | --- | --- | --- | --- | --- | --- | --- | --- | --- |
| Ga–Ga | 2.490 | 2 | 0.0020 | 0.0023 | 0.0032 | 0.0044 | 0.0063 | 0.0082 | 47% |
| Ga–Ga | 2.490 | 2 | 0.0020 | 0.0023 | 0.0032 | 0.0044 | 0.0063 | 0.0082 | 47% |
| Ga–Ga | 2.498 | 2 | 0.0021 | 0.0023 | 0.0033 | 0.0045 | 0.0065 | 0.0085 | 46% |
| Ga–Ga | 2.498 | 2 | 0.0021 | 0.0023 | 0.0033 | 0.0045 | 0.0065 | 0.0085 | 46% |
| Ga–Ga | 2.501 | 2 | 0.0022 | 0.0025 | 0.0036 | 0.0049 | 0.0071 | 0.0093 | 57% |
| Ga–Ga | 2.501 | 2 | 0.0022 | 0.0025 | 0.0036 | 0.0049 | 0.0071 | 0.0093 | 57% |
| Ga–Ga | 2.502 | 1 | 0.0022 | 0.0025 | 0.0036 | 0.0050 | 0.0072 | 0.0094 | 58% |
| Ga–Ga | 2.502 | 1 | 0.0022 | 0.0025 | 0.0036 | 0.0050 | 0.0072 | 0.0094 | 58% |
| Ga–Ga | 2.509 | 2 | 0.0022 | 0.0025 | 0.0036 | 0.0050 | 0.0072 | 0.0094 | 55% |
| Ga–Ga | 2.784 | 2 | 0.0039 | 0.0060 | 0.0103 | 0.0150 | 0.0222 | 0.0294 | 40% |
| Ga–Ga | 2.961 | 2 | 0.0071 | 0.0171 | 0.0325 | 0.0482 | 0.0720 | 0.0959 | −1% |
| Lu–Ga | 2.887 | 2 | 0.0020 | 0.0025 | 0.0039 | 0.0055 | 0.0080 | 0.0105 | 45% |
| Lu–Ga | 2.887 | 2 | 0.0020 | 0.0025 | 0.0039 | 0.0055 | 0.0080 | 0.0105 | 45% |
| Lu–Ga | 2.893 | 2 | 0.0020 | 0.0025 | 0.0039 | 0.0055 | 0.0080 | 0.0106 | 43% |
| Lu–Ga | 2.893 | 2 | 0.0020 | 0.0025 | 0.0039 | 0.0055 | 0.0080 | 0.0106 | 43% |
| Lu–Ga | 2.905 | 2 | 0.0020 | 0.0025 | 0.0040 | 0.0057 | 0.0084 | 0.0110 | 44% |
| Lu–Ga | 2.905 | 2 | 0.0020 | 0.0025 | 0.0040 | 0.0057 | 0.0084 | 0.0110 | 44% |
| Lu–Ga | 2.906 | 2 | 0.0020 | 0.0025 | 0.0040 | 0.0057 | 0.0084 | 0.0110 | 44% |
| Lu–Ga | 2.906 | 2 | 0.0020 | 0.0025 | 0.0040 | 0.0057 | 0.0084 | 0.0110 | 44% |
| Lu–Ga | 2.909 | 2 | 0.0020 | 0.0025 | 0.0040 | 0.0056 | 0.0082 | 0.0109 | 41% |
| Lu–Ga | 2.910 | 2 | 0.0020 | 0.0025 | 0.0040 | 0.0056 | 0.0082 | 0.0109 | 41% |
| Lu–Ga | 2.925 | 2 | 0.0020 | 0.0026 | 0.0041 | 0.0059 | 0.0086 | 0.0113 | 41% |
| Lu–Ga | 2.925 | 2 | 0.0020 | 0.0026 | 0.0041 | 0.0059 | 0.0086 | 0.0113 | 41% |
| Lu–Ga | 2.926 | 2 | 0.0020 | 0.0027 | 0.0042 | 0.0060 | 0.0088 | 0.0117 | 42% |
| Lu–Ga | 2.926 | 2 | 0.0020 | 0.0027 | 0.0042 | 0.0060 | 0.0089 | 0.0117 | 42% |
| Lu–Ga | 2.950 | 2 | 0.0021 | 0.0027 | 0.0044 | 0.0062 | 0.0091 | 0.0121 | 40% |
| Lu–Ga | 2.950 | 2 | 0.0021 | 0.0027 | 0.0044 | 0.0062 | 0.0091 | 0.0121 | 40% |
| Lu–Ga | 3.002 | 2 | 0.0024 | 0.0034 | 0.0057 | 0.0082 | 0.0120 | 0.0159 | 33% |
| Lu–Ga | 3.002 | 2 | 0.0024 | 0.0034 | 0.0057 | 0.0082 | 0.0120 | 0.0159 | 33% |
| Lu–Ga | 3.033 | 2 | 0.0024 | 0.0035 | 0.0058 | 0.0084 | 0.0124 | 0.0164 | 29% |
| Lu–Ga | 3.033 | 2 | 0.0024 | 0.0035 | 0.0058 | 0.0084 | 0.0124 | 0.0164 | 29% |
| Lu–Ga | 3.046 | 2 | 0.0024 | 0.0035 | 0.0059 | 0.0086 | 0.0126 | 0.0168 | 27% |
| Lu–Ga | 3.046 | 2 | 0.0024 | 0.0035 | 0.0059 | 0.0086 | 0.0126 | 0.0168 | 27% |
| Lu–Ga | 3.047 | 2 | 0.0027 | 0.0042 | 0.0074 | 0.0107 | 0.0158 | 0.0210 | 34% |
| Lu–Ga | 3.047 | 2 | 0.0027 | 0.0042 | 0.0074 | 0.0107 | 0.0159 | 0.0210 | 34% |
| Lu–Ga | 3.048 | 2 | 0.0026 | 0.0041 | 0.0070 | 0.0102 | 0.0151 | 0.0201 | 33% |
| Lu–Ga | 3.048 | 2 | 0.0026 | 0.0041 | 0.0070 | 0.0102 | 0.0151 | 0.0201 | 33% |
| Lu–Ga | 3.098 | 2 | 0.0026 | 0.0041 | 0.0071 | 0.0103 | 0.0152 | 0.0202 | 22% |
| Lu–Ga | 3.098 | 2 | 0.0026 | 0.0041 | 0.0071 | 0.0103 | 0.0152 | 0.0202 | 22% |
| Lu–Ga | 3.172 | 2 | 0.0029 | 0.0052 | 0.0092 | 0.0135 | 0.0200 | 0.0266 | 17% |
| Lu–Ga | 3.172 | 2 | 0.0029 | 0.0052 | 0.0092 | 0.0135 | 0.0200 | 0.0266 | 17% |
| Lu–Ga | 3.200 | 2 | 0.0032 | 0.0060 | 0.0109 | 0.0161 | 0.0239 | 0.0317 | 12% |
| Lu–Ga | 3.200 | 2 | 0.0032 | 0.0060 | 0.0109 | 0.0161 | 0.0239 | 0.0317 | 12% |
| Lu–Ga | 3.233 | 2 | 0.0030 | 0.0052 | 0.0093 | 0.0136 | 0.0202 | 0.0269 | 9% |
| Lu–Ga | 3.233 | 2 | 0.0030 | 0.0052 | 0.0093 | 0.0136 | 0.0202 | 0.0268 | 9% |
| Lu–Ga | 3.246 | 2 | 0.0028 | 0.0045 | 0.0079 | 0.0115 | 0.0171 | 0.0226 | 11% |
| Lu–Ga | 3.246 | 2 | 0.0028 | 0.0045 | 0.0079 | 0.0115 | 0.0171 | 0.0226 | 11% |
| Lu–Ga | 3.290 | 2 | 0.0029 | 0.0048 | 0.0084 | 0.0123 | 0.0182 | 0.0242 | 9% |
| Lu–Ga | 3.290 | 2 | 0.0028 | 0.0046 | 0.0080 | 0.0117 | 0.0174 | 0.0230 | 10% |
| Lu–Ga | 3.290 | 2 | 0.0029 | 0.0048 | 0.0084 | 0.0123 | 0.0182 | 0.0242 | 9% |
| Lu–Ga | 3.290 | 2 | 0.0028 | 0.0046 | 0.0080 | 0.0117 | 0.0174 | 0.0230 | 10% |
| Ga–W | 2.556 | 2 | 0.0014 | 0.0016 | 0.0022 | 0.0030 | 0.0043 | 0.0056 | 56% |
| Ga–W | 2.556 | 2 | 0.0014 | 0.0016 | 0.0022 | 0.0030 | 0.0043 | 0.0056 | 56% |
| Ga–W | 2.559 | 2 | 0.0014 | 0.0016 | 0.0022 | 0.0030 | 0.0043 | 0.0057 | 56% |
| Ga–W | 2.559 | 2 | 0.0014 | 0.0016 | 0.0022 | 0.0030 | 0.0043 | 0.0057 | 56% |
| Ga–W | 2.565 | 2 | 0.0015 | 0.0016 | 0.0023 | 0.0032 | 0.0045 | 0.0059 | 55% |
| Ga–W | 2.565 | 2 | 0.0015 | 0.0016 | 0.0023 | 0.0032 | 0.0045 | 0.0059 | 55% |
| Ga–W | 2.566 | 2 | 0.0015 | 0.0017 | 0.0023 | 0.0032 | 0.0046 | 0.0060 | 55% |
| Ga–W | 2.566 | 2 | 0.0015 | 0.0017 | 0.0023 | 0.0032 | 0.0046 | 0.0060 | 55% |
| Ga–W | 2.842 | 2 | 0.0019 | 0.0023 | 0.0036 | 0.0051 | 0.0075 | 0.0099 | 28% |
| Ga–W | 2.842 | 2 | 0.0019 | 0.0023 | 0.0036 | 0.0051 | 0.0075 | 0.0099 | 28% |
| Ga–W | 2.848 | 2 | 0.0019 | 0.0024 | 0.0037 | 0.0052 | 0.0076 | 0.0101 | 28% |
| Ga–W | 2.849 | 2 | 0.0019 | 0.0024 | 0.0037 | 0.0052 | 0.0077 | 0.0101 | 28% |
| Ga–W | 2.850 | 2 | 0.0019 | 0.0024 | 0.0037 | 0.0052 | 0.0076 | 0.0101 | 27% |
| Ga–W | 2.850 | 2 | 0.0019 | 0.0024 | 0.0037 | 0.0052 | 0.0076 | 0.0101 | 27% |
| Ga–W | 2.855 | 2 | 0.0019 | 0.0024 | 0.0037 | 0.0053 | 0.0077 | 0.0102 | 27% |
| Ga–W | 2.855 | 2 | 0.0019 | 0.0024 | 0.0037 | 0.0053 | 0.0077 | 0.0102 | 27% |
| Lu–Lu | 3.281 | 4 | 0.0014 | 0.0020 | 0.0035 | 0.0050 | 0.0074 | 0.0098 | 30% |
| Lu–Lu | 3.282 | 4 | 0.0015 | 0.0021 | 0.0035 | 0.0050 | 0.0074 | 0.0098 | 29% |
| Lu–W | 3.188 | 2 | 0.0016 | 0.0025 | 0.0043 | 0.0063 | 0.0093 | 0.0123 | 22% |
| Lu–W | 3.188 | 2 | 0.0016 | 0.0025 | 0.0043 | 0.0063 | 0.0093 | 0.0123 | 22% |
| Lu–W | 3.191 | 2 | 0.0016 | 0.0026 | 0.0046 | 0.0067 | 0.0099 | 0.0131 | 22% |
| Lu–W | 3.191 | 2 | 0.0016 | 0.0026 | 0.0046 | 0.0067 | 0.0099 | 0.0131 | 22% |
| Lu–W | 3.203 | 2 | 0.0017 | 0.0027 | 0.0048 | 0.0071 | 0.0105 | 0.0139 | 22% |
| Lu–W | 3.204 | 2 | 0.0017 | 0.0027 | 0.0048 | 0.0071 | 0.0105 | 0.0139 | 22% |
| Lu–W | 3.234 | 2 | 0.0017 | 0.0028 | 0.0049 | 0.0072 | 0.0107 | 0.0142 | 19% |
| Lu–W | 3.235 | 2 | 0.0017 | 0.0028 | 0.0049 | 0.0072 | 0.0107 | 0.0142 | 20% |
| Lu–W | 3.635 | 2 | 0.0017 | 0.0030 | 0.0053 | 0.0077 | 0.0115 | 0.0152 | 8% |
| Lu–W | 3.641 | 2 | 0.0017 | 0.0029 | 0.0053 | 0.0077 | 0.0114 | 0.0152 | 9% |
| Lu–W | 3.647 | 2 | 0.0017 | 0.0030 | 0.0053 | 0.0078 | 0.0116 | 0.0154 | 8% |
| Lu–W | 3.655 | 2 | 0.0018 | 0.0031 | 0.0056 | 0.0082 | 0.0121 | 0.0161 | 8% |
| Lu–W | 3.665 | 2 | 0.0018 | 0.0032 | 0.0058 | 0.0086 | 0.0127 | 0.0169 | 8% |
| Lu–W | 3.670 | 2 | 0.0018 | 0.0033 | 0.0059 | 0.0087 | 0.0129 | 0.0172 | 8% |
| Lu–W | 3.676 | 2 | 0.0018 | 0.0030 | 0.0054 | 0.0080 | 0.0118 | 0.0157 | 8% |
| Lu–W | 3.715 | 2 | 0.0019 | 0.0034 | 0.0061 | 0.0090 | 0.0133 | 0.0177 | 6% |
| W–W | 2.701 | 2 | 0.0011 | 0.0014 | 0.0021 | 0.0030 | 0.0044 | 0.0058 | 43% |
| W–W | 2.702 | 2 | 0.0011 | 0.0013 | 0.0021 | 0.0030 | 0.0044 | 0.0058 | 43% |
| W–W | 2.702 | 2 | 0.0011 | 0.0014 | 0.0021 | 0.0030 | 0.0044 | 0.0058 | 43% |
| W–W | 2.702 | 2 | 0.0011 | 0.0013 | 0.0021 | 0.0030 | 0.0044 | 0.0058 | 43% |
| W–W | 2.703 | 2 | 0.0011 | 0.0014 | 0.0021 | 0.0030 | 0.0044 | 0.0058 | 43% |
| W–W | 2.703 | 2 | 0.0011 | 0.0014 | 0.0021 | 0.0030 | 0.0044 | 0.0058 | 43% |
| W–W | 2.705 | 2 | 0.0011 | 0.0014 | 0.0021 | 0.0030 | 0.0044 | 0.0058 | 43% |
| W–W | 2.707 | 2 | 0.0011 | 0.0014 | 0.0021 | 0.0030 | 0.0044 | 0.0058 | 43% |
| W–W | 2.751 | 2 | 0.0011 | 0.0013 | 0.0020 | 0.0029 | 0.0042 | 0.0056 | 40% |
| W–W | 2.752 | 2 | 0.0011 | 0.0013 | 0.0020 | 0.0029 | 0.0042 | 0.0056 | 40% |
| W–W | 2.752 | 2 | 0.0011 | 0.0013 | 0.0020 | 0.0029 | 0.0042 | 0.0056 | 40% |
| W–W | 2.752 | 1 | 0.0011 | 0.0013 | 0.0020 | 0.0029 | 0.0042 | 0.0056 | 40% |
| W–W | 2.752 | 1 | 0.0011 | 0.0013 | 0.0020 | 0.0029 | 0.0042 | 0.0056 | 40% |
| W–W | 2.752 | 1 | 0.0011 | 0.0013 | 0.0021 | 0.0029 | 0.0042 | 0.0056 | 40% |
| W–W | 2.753 | 2 | 0.0011 | 0.0013 | 0.0021 | 0.0029 | 0.0042 | 0.0056 | 40% |
| W–W | 2.753 | 2 | 0.0011 | 0.0013 | 0.0021 | 0.0029 | 0.0042 | 0.0056 | 39% |
| W–W | 2.754 | 2 | 0.0011 | 0.0013 | 0.0021 | 0.0029 | 0.0042 | 0.0056 | 40% |
| W–W | 2.755 | 1 | 0.0011 | 0.0013 | 0.0021 | 0.0029 | 0.0042 | 0.0056 | 39% |
| W–W | 2.756 | 2 | 0.0012 | 0.0015 | 0.0024 | 0.0034 | 0.0050 | 0.0065 | 35% |
| W–W | 2.756 | 2 | 0.0012 | 0.0015 | 0.0024 | 0.0034 | 0.0050 | 0.0066 | 35% |
| W–W | 2.756 | 2 | 0.0012 | 0.0015 | 0.0024 | 0.0034 | 0.0050 | 0.0065 | 35% |
| W–W | 2.757 | 2 | 0.0012 | 0.0015 | 0.0024 | 0.0034 | 0.0049 | 0.0065 | 36% |
| W–W | 2.757 | 2 | 0.0012 | 0.0015 | 0.0024 | 0.0034 | 0.0050 | 0.0066 | 35% |
| W–W | 2.757 | 2 | 0.0012 | 0.0015 | 0.0024 | 0.0034 | 0.0049 | 0.0065 | 35% |
| W–W | 2.757 | 2 | 0.0012 | 0.0015 | 0.0024 | 0.0034 | 0.0049 | 0.0065 | 35% |
| W–W | 2.757 | 2 | 0.0012 | 0.0015 | 0.0024 | 0.0034 | 0.0049 | 0.0065 | 35% |
| W–W | 2.757 | 2 | 0.0012 | 0.0015 | 0.0024 | 0.0034 | 0.0050 | 0.0066 | 35% |
| W–W | 2.757 | 2 | 0.0012 | 0.0015 | 0.0024 | 0.0034 | 0.0049 | 0.0065 | 35% |
| W–W | 2.757 | 2 | 0.0012 | 0.0015 | 0.0024 | 0.0034 | 0.0050 | 0.0066 | 35% |
| W–W | 2.758 | 2 | 0.0012 | 0.0015 | 0.0024 | 0.0034 | 0.0049 | 0.0065 | 35% |
| W–W | 2.758 | 2 | 0.0012 | 0.0015 | 0.0024 | 0.0034 | 0.0050 | 0.0066 | 35% |
| W–W | 2.759 | 2 | 0.0012 | 0.0015 | 0.0024 | 0.0034 | 0.0050 | 0.0066 | 35% |
| W–W | 2.759 | 2 | 0.0012 | 0.0015 | 0.0024 | 0.0034 | 0.0050 | 0.0066 | 35% |
| W–W | 2.759 | 2 | 0.0012 | 0.0015 | 0.0024 | 0.0034 | 0.0050 | 0.0066 | 35% |
| W–W | 2.797 | 2 | 0.0012 | 0.0015 | 0.0024 | 0.0034 | 0.0050 | 0.0066 | 36% |
| W–W | 2.798 | 2 | 0.0012 | 0.0015 | 0.0024 | 0.0034 | 0.0050 | 0.0066 | 37% |
| W–W | 2.798 | 2 | 0.0012 | 0.0015 | 0.0024 | 0.0034 | 0.0050 | 0.0066 | 36% |
| W–W | 2.798 | 2 | 0.0012 | 0.0015 | 0.0024 | 0.0034 | 0.0050 | 0.0066 | 36% |
| W–W | 2.798 | 2 | 0.0012 | 0.0015 | 0.0024 | 0.0034 | 0.0050 | 0.0066 | 37% |
| W–W | 2.798 | 2 | 0.0012 | 0.0015 | 0.0024 | 0.0034 | 0.0050 | 0.0066 | 36% |
| W–W | 2.799 | 2 | 0.0012 | 0.0015 | 0.0024 | 0.0034 | 0.0050 | 0.0066 | 36% |
| W–W | 2.799 | 2 | 0.0012 | 0.0015 | 0.0024 | 0.0034 | 0.0050 | 0.0066 | 37% |
| W–W | 3.044 | 2 | 0.0011 | 0.0013 | 0.0021 | 0.0029 | 0.0043 | 0.0056 | 43% |
| W–W | 3.044 | 2 | 0.0011 | 0.0013 | 0.0021 | 0.0029 | 0.0042 | 0.0056 | 43% |
| W–W | 3.044 | 2 | 0.0011 | 0.0013 | 0.0021 | 0.0029 | 0.0042 | 0.0056 | 43% |
| W–W | 3.047 | 2 | 0.0011 | 0.0013 | 0.0021 | 0.0029 | 0.0043 | 0.0056 | 43% |
| W–W | 3.047 | 2 | 0.0011 | 0.0013 | 0.0021 | 0.0029 | 0.0043 | 0.0056 | 42% |
| W–W | 3.049 | 2 | 0.0011 | 0.0013 | 0.0021 | 0.0029 | 0.0043 | 0.0057 | 42% |
| W–W | 3.049 | 2 | 0.0011 | 0.0013 | 0.0021 | 0.0029 | 0.0043 | 0.0056 | 42% |
| W–W | 3.050 | 2 | 0.0011 | 0.0013 | 0.0021 | 0.0029 | 0.0043 | 0.0056 | 42% |
| W–W | 3.199 | 2 | 0.0011 | 0.0014 | 0.0022 | 0.0032 | 0.0047 | 0.0062 | 36% |
| W–W | 3.200 | 2 | 0.0011 | 0.0014 | 0.0022 | 0.0032 | 0.0047 | 0.0062 | 36% |
| W–W | 3.201 | 2 | 0.0011 | 0.0014 | 0.0023 | 0.0032 | 0.0047 | 0.0062 | 36% |
| W–W | 3.202 | 2 | 0.0011 | 0.0014 | 0.0023 | 0.0032 | 0.0047 | 0.0062 | 36% |
| W–W | 3.202 | 2 | 0.0011 | 0.0014 | 0.0022 | 0.0032 | 0.0047 | 0.0062 | 36% |
| W–W | 3.203 | 2 | 0.0011 | 0.0014 | 0.0023 | 0.0032 | 0.0047 | 0.0062 | 36% |
| W–W | 3.204 | 2 | 0.0011 | 0.0014 | 0.0023 | 0.0032 | 0.0047 | 0.0062 | 36% |
| W–W | 3.206 | 2 | 0.0011 | 0.0014 | 0.0023 | 0.0032 | 0.0047 | 0.0062 | 36% |
| W–W | 3.277 | 2 | 0.0013 | 0.0017 | 0.0027 | 0.0039 | 0.0058 | 0.0077 | 30% |
| W–W | 3.278 | 2 | 0.0013 | 0.0017 | 0.0027 | 0.0039 | 0.0058 | 0.0076 | 30% |
| W–W | 3.281 | 4 | 0.0012 | 0.0016 | 0.0027 | 0.0038 | 0.0056 | 0.0075 | 29% |
| W–W | 3.281 | 2 | 0.0012 | 0.0016 | 0.0027 | 0.0038 | 0.0056 | 0.0074 | 29% |
| W–W | 3.281 | 4 | 0.0012 | 0.0016 | 0.0026 | 0.0037 | 0.0054 | 0.0072 | 29% |
| W–W | 3.281 | 4 | 0.0012 | 0.0016 | 0.0026 | 0.0037 | 0.0054 | 0.0072 | 29% |
| W–W | 3.282 | 2 | 0.0012 | 0.0016 | 0.0027 | 0.0038 | 0.0056 | 0.0075 | 29% |
| W–W | 3.284 | 2 | 0.0013 | 0.0017 | 0.0027 | 0.0039 | 0.0058 | 0.0076 | 30% |
| W–W | 3.285 | 2 | 0.0013 | 0.0017 | 0.0028 | 0.0040 | 0.0058 | 0.0077 | 29% |

Where a shell is narrow, a measurement sees its thermal σ² and the static variance of its lengths added together. By kind, and split at any gap of over 0.2 Å, these are:

| Pair | Contacts in the primitive cell | Mean length (Å) | Static variance (Å²) | Thermal σ² at 20 K (Å²) | At 300 K | Range of lengths (Å) | Range of σ² at 300 K |
| --- | --- | --- | --- | --- | --- | --- | --- |
| Ga–Ga from 2.49 Å | 16 | 2.499 | 0.0000 | 0.0022 | 0.0047 | 2.490 to 2.509 | 0.0044 to 0.0050 |
| Ga–Ga from 2.78 Å | 4 | 2.872 | 0.0078 | 0.0055 | 0.0316 | 2.784 to 2.961 | 0.0150 to 0.0482 |
| Lu–Ga | 80 | 3.050 | 0.0192 | 0.0024 | 0.0091 | 2.887 to 3.290 | 0.0055 to 0.0161 |
| Ga–W from 2.56 Å | 16 | 2.561 | 0.0000 | 0.0015 | 0.0031 | 2.556 to 2.566 | 0.0030 to 0.0032 |
| Ga–W from 2.84 Å | 16 | 2.849 | 0.0000 | 0.0019 | 0.0052 | 2.842 to 2.855 | 0.0051 to 0.0053 |
| Lu–Lu | 8 | 3.282 | 0.0000 | 0.0015 | 0.0050 | 3.281 to 3.282 | 0.0050 to 0.0050 |
| Lu–W from 3.19 Å | 16 | 3.204 | 0.0003 | 0.0016 | 0.0068 | 3.188 to 3.235 | 0.0063 to 0.0072 |
| Lu–W from 3.63 Å | 16 | 3.663 | 0.0006 | 0.0018 | 0.0082 | 3.635 to 3.715 | 0.0077 to 0.0090 |
| W–W from 2.70 Å | 80 | 2.754 | 0.0009 | 0.0011 | 0.0032 | 2.701 to 2.799 | 0.0029 to 0.0034 |
| W–W from 3.04 Å | 56 | 3.192 | 0.0095 | 0.0012 | 0.0034 | 3.044 to 3.285 | 0.0029 to 0.0040 |

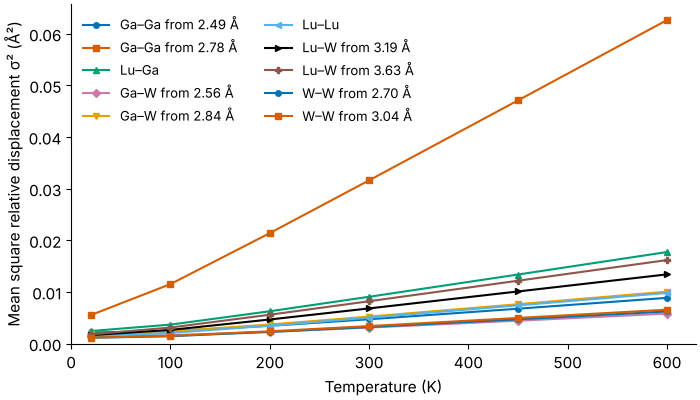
The mean σ² of each kind of near contact in S3. A stiff bond has a small value that rises slowly.

#### Pair distribution

Every pair within 13.5 Å adds a Gaussian of variance σ² at its distance. With ρᵢⱼ(r) the pairs of two elements per Å and per atom, each counted from both of its atoms, ρ the atoms per Å³ and w an element's weight, G(r) = Σ wᵢ·wⱼ·ρᵢⱼ(r)/(⟨w⟩²·r) − 4πr·ρ. Here ρ = 1/17.235. For X-rays w is taken as the atomic number, and for neutrons it is the natural element's scattering length in pymatgen's table. At 300 K, in 1/Å²:

| r (Å) | X-rays | neutrons |
| --- | --- | --- |
| 1.20 | −0.87 | −0.87 |
| 1.30 | −0.95 | −0.95 |
| 1.40 | −1.02 | −1.02 |
| 1.50 | −1.09 | −1.09 |
| 1.60 | −1.17 | −1.17 |
| 1.70 | −1.24 | −1.24 |
| 1.80 | −1.31 | −1.31 |
| 1.90 | −1.39 | −1.39 |
| 2.00 | −1.46 | −1.46 |
| 2.10 | −1.53 | −1.53 |
| 2.20 | −1.60 | −1.60 |
| 2.30 | −1.67 | −1.64 |
| 2.40 | −1.57 | −0.88 |
| 2.50 | −0.71 | 1.44 |
| 2.60 | −0.10 | 0.58 |
| 2.70 | 6.75 | 2.03 |
| 2.80 | 8.16 | 4.15 |
| 2.90 | 1.26 | 3.43 |
| 3.00 | 1.40 | 2.53 |
| 3.10 | 1.67 | 1.77 |
| 3.20 | 4.18 | 2.94 |
| 3.30 | 3.26 | 2.22 |
| 3.40 | −1.36 | −1.09 |
| 3.50 | −2.19 | −2.11 |
| 3.60 | −1.64 | −1.87 |
| 3.70 | −1.60 | −1.80 |
| 3.80 | −2.31 | −2.08 |
| 3.90 | −2.65 | −2.07 |
| 4.00 | −2.67 | −1.89 |
| 4.10 | −2.43 | −1.29 |
| 4.20 | −2.32 | −0.70 |
| 4.30 | −1.16 | 0.33 |
| 4.40 | 2.63 | 1.50 |
| 4.50 | 2.62 | 0.27 |
| 4.60 | 0.39 | −1.25 |
| 4.70 | −2.04 | −2.13 |
| 4.80 | −1.46 | −1.23 |
| 4.90 | 0.30 | 0.27 |
| 5.00 | −0.16 | −0.25 |
| 5.10 | 0.36 | 0.25 |
| 5.20 | 2.82 | 1.61 |
| 5.30 | 3.43 | 2.88 |
| 5.40 | 8.01 | 6.17 |
| 5.50 | 7.01 | 5.81 |
| 5.60 | 0.69 | 1.10 |
| 5.70 | −0.82 | −0.54 |
| 5.80 | −1.32 | −0.96 |
| 5.90 | −2.40 | −1.70 |
| 6.00 | −2.62 | −1.89 |
| 6.10 | −3.08 | −2.34 |
| 6.20 | −2.83 | −2.52 |
| 6.30 | −3.11 | −2.91 |
| 6.40 | −3.60 | −2.86 |
| 6.50 | −2.15 | −1.46 |
| 6.60 | −1.29 | −0.78 |
| 6.70 | −2.16 | −1.43 |
| 6.80 | 1.02 | 0.96 |
| 6.90 | 3.67 | 3.41 |
| 7.00 | 4.82 | 3.44 |
| 7.10 | 2.16 | 1.62 |
| 7.20 | 1.04 | 0.63 |
| 7.30 | 1.26 | 0.25 |
| 7.40 | 0.79 | 0.00 |
| 7.50 | −0.15 | −0.47 |
| 7.60 | −1.44 | −1.10 |
| 7.70 | −0.22 | −0.92 |
| 7.80 | 0.12 | −0.14 |
| 7.90 | 2.60 | 2.33 |
| 8.00 | 0.40 | 0.96 |

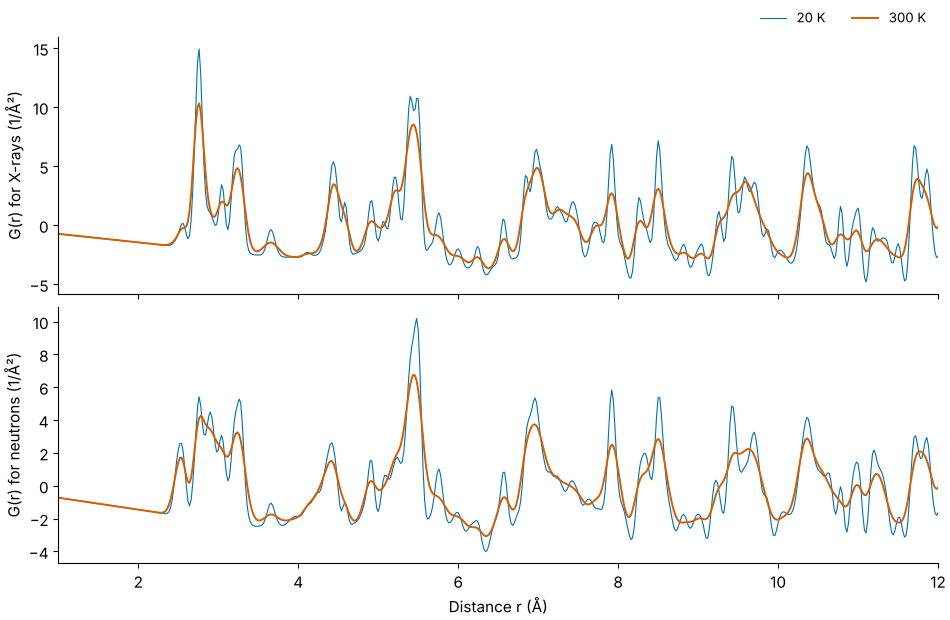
The reduced pair distribution function of S3 at 20 and 300 K, weighted for X-rays and for neutrons. The peaks' widths come from harmonic vibration alone, with no instrument's blur.

#### Kinetic energies and isotopes

An atom's kinetic energy K is half of its share of every mode's energy, and its mean force constant is its mass times its mean square angular frequency. K exceeds the classical 3kT/2 by an amount that, when hot, goes as the force constant over the mass, so among one element's sites the stiffest draws the heavy isotopes most. Modes too soft to count elsewhere are given their classical energy here. For a nominal isotope one unit heavier than the element's mean mass m, whether or not it has one, ln β = (K/kT − 3/2)/(m + 1), to first order in the mass. For the first site below at 300 K that is (41.862/25.852 − 1.5)/(69.72 + 1) = 1.69×10⁻³. Between two phases at equilibrium the difference of their 1000 ln β is the vibrational part of the fractionation, per thousand. In the heaviest elements the nucleus's size matters more.

| Element | Atoms | Nearest neighbour (Å) | K at 20 K (meV) | K at 300 K | K at 600 K | Force constant (N/m) | 1000 ln β at 300 K | At 600 K |
| --- | --- | --- | --- | --- | --- | --- | --- | --- |
| Ga | 2 | 2.490 | 18.307 | 41.862 | 79.122 | 174 | 1.69 | 0.43 |
| Ga | 2 | 2.490 | 13.692 | 40.695 | 78.526 | 108 | 1.05 | 0.27 |
| Ga | 2 | 2.498 | 18.174 | 41.817 | 79.099 | 171 | 1.66 | 0.42 |
| Ga | 2 | 2.498 | 18.171 | 41.817 | 79.098 | 171 | 1.66 | 0.42 |
| Ga | 2 | 2.498 | 14.421 | 40.805 | 78.582 | 114 | 1.11 | 0.28 |
| Ga | 2 | 2.498 | 14.420 | 40.805 | 78.582 | 114 | 1.11 | 0.28 |
| Ga | 2 | 2.490 | 18.307 | 41.862 | 79.122 | 174 | 1.69 | 0.43 |
| Ga | 2 | 2.490 | 13.693 | 40.695 | 78.526 | 108 | 1.05 | 0.27 |
| Lu | 2 | 2.905 | 10.211 | 39.768 | 78.054 | 138 | 0.22 | 0.05 |
| Lu | 2 | 2.893 | 9.954 | 39.721 | 78.030 | 132 | 0.21 | 0.05 |
| Lu | 2 | 2.887 | 10.181 | 39.764 | 78.052 | 138 | 0.22 | 0.05 |
| Lu | 2 | 2.909 | 10.179 | 39.765 | 78.052 | 138 | 0.22 | 0.05 |
| W | 2 | 2.703 | 14.869 | 40.770 | 78.561 | 294 | 0.42 | 0.11 |
| W | 2 | 2.756 | 13.589 | 40.424 | 78.385 | 242 | 0.34 | 0.09 |
| W | 2 | 2.756 | 13.547 | 40.414 | 78.380 | 241 | 0.34 | 0.09 |
| W | 2 | 2.702 | 14.869 | 40.770 | 78.561 | 294 | 0.42 | 0.11 |
| W | 2 | 2.556 | 14.608 | 40.763 | 78.559 | 293 | 0.42 | 0.10 |
| W | 2 | 2.566 | 14.527 | 40.738 | 78.546 | 290 | 0.41 | 0.10 |
| W | 2 | 2.702 | 14.871 | 40.771 | 78.562 | 294 | 0.42 | 0.11 |
| W | 2 | 2.757 | 13.546 | 40.414 | 78.380 | 241 | 0.34 | 0.09 |
| W | 2 | 2.756 | 13.591 | 40.424 | 78.385 | 242 | 0.34 | 0.09 |
| W | 2 | 2.701 | 14.863 | 40.769 | 78.561 | 294 | 0.42 | 0.11 |
| W | 2 | 2.559 | 14.569 | 40.750 | 78.552 | 291 | 0.41 | 0.10 |
| W | 2 | 2.565 | 14.538 | 40.741 | 78.547 | 290 | 0.41 | 0.10 |

### Limits

The motion is harmonic, so the peaks are symmetric. These values have no error bar of their own.

## Optical properties of LuGa2W3 in polymorph S3

It is one ordered structure, in space group P-1.

#### Set-up

The cell has 48 atoms, and these vectors in Å, which fix the axes x, y and z and all fractional coordinates: a₁ = (6.5675, 0.0000, 0.0000); a₂ = (3.2832, 8.8038, 0.0000); a₃ = (1.6385, 0.0043, 14.1925). The ground state is that of r²SCAN+rVV10 in VASP, at 600 eV on a 6×4×3 mesh, with 744 valence electrons.

```
       N       E                     dE             d eps       ncg     rms          rms(c)
DAV:   1    -0.176311028005E+04   -0.17631E+04   -0.30698E+01 43016   0.266E+01    0.166E+02
DAV:   2    -0.176257736092E+04    0.53292E+00   -0.24163E+01 45472   0.288E+01    0.118E+02
DAV:   3    -0.181031525258E+04   -0.47738E+02   -0.13685E+02 45048   0.527E+01    0.418E+01
DAV:   4    -0.175473066393E+04    0.55585E+02   -0.11185E+02 47584   0.570E+01    0.108E+01
DAV:   5    -0.176128567905E+04   -0.65550E+01   -0.50475E+01 42168   0.864E+00    0.159E+01
DAV:   6    -0.176127597908E+04    0.97000E-02   -0.37716E+00 45912   0.383E+00    0.138E+01
DAV:   7    -0.176137272036E+04   -0.96741E-01   -0.40100E-01 54024   0.137E+00    0.159E+01
DAV:   8    -0.176132039822E+04    0.52322E-01   -0.12600E-01 43208   0.286E+00    0.211E+01
DAV:   9    -0.176126257792E+04    0.57820E-01   -0.35678E-01 44312   0.351E+00    0.261E+01
DAV:  10    -0.176099787257E+04    0.26471E+00   -0.56437E-01 42256   0.615E+00    0.154E+01
DAV:  11    -0.176097982348E+04    0.18049E-01   -0.16275E-01 42488   0.113E+00    0.139E+01
DAV:  12    -0.176101484556E+04   -0.35022E-01   -0.41801E-02 42392   0.942E-01    0.181E+01
DAV:  13    -0.176098356809E+04    0.31277E-01   -0.19012E-02 42880   0.654E-01    0.143E+01
DAV:  14    -0.176094122918E+04    0.42339E-01   -0.89012E-02 45360   0.162E+00    0.728E+00
DAV:  15    -0.176093410355E+04    0.71256E-02   -0.85058E-02 46744   0.145E+00    0.158E+00
DAV:  16    -0.176093638142E+04   -0.22779E-02   -0.23366E-02 41568   0.636E-01    0.250E+00
DAV:  17    -0.176093664958E+04   -0.26816E-03   -0.26354E-03 49640   0.293E-01    0.223E+00
DAV:  18    -0.176093686955E+04   -0.21997E-03   -0.38630E-03 42888   0.739E-01    0.590E-01
DAV:  19    -0.176093787885E+04   -0.10093E-02   -0.25640E-03 43664   0.790E-01    0.133E+00
DAV:  20    -0.176093791705E+04   -0.38205E-04   -0.15256E-03 40112   0.192E-01    0.116E+00
DAV:  21    -0.176093785470E+04    0.62353E-04   -0.48223E-04 36408   0.109E-01    0.112E+00
DAV:  22    -0.176093740850E+04    0.44620E-03   -0.59879E-04 37632   0.188E-01    0.487E-01
DAV:  23    -0.176093738611E+04    0.22384E-04   -0.65259E-04 44616   0.216E-01    0.127E-01
DAV:  24    -0.176093742984E+04   -0.43728E-04   -0.23252E-04 37320   0.621E-02    0.134E-01
DAV:  25    -0.176093742665E+04    0.31905E-05   -0.40333E-05 22456   0.239E-02
   1 F= -.17609374E+04 E0= -.17609077E+04  d E =-.593633E-01
```

Its density was then held while many empty bands were found on other meshes. ε₂ is the sum of the squared dipoles of all the vertical transitions at each energy, broadened by Gaussians of 0.2 eV, and ε₁ follows from it by the Kramers–Kronig relation. This treats electrons and holes as independent, so it has no excitons, no local fields and no transitions that need a phonon. These are the optical run's main settings.

```
ENCUT = 600
NBANDS = 605
ISMEAR = 0
SIGMA = 0.2
METAGGA = R2SCAN
LUSE_VDW = True
BPARAM = 11.95
CPARAM = 0.0093
ICHARG = 11
LOPTICS = True
OMEGAMAX = 120
NEDOS = 12001
CSHIFT = 0.01
```

#### Convergence

Bands cross the Fermi level, so there is no gap, and the free electrons screen light with a plasma energy ωp, which their velocities at the Fermi level set. The run has no spin. Magnetic order or a larger cell, which it doesn't allow, could open a gap. A run is complete up to its top band's lowest level, measured from the Fermi level, and VASP rounds the number of bands up to suit its processors.

On the 2×2×2 mesh VASP gives this tensor of ωp², in eV²:

```
 plasma frequency squared (from intraband transitions)
       0.000      -0.000       0.000
      -0.000       0.000       0.000
       0.000       0.000       0.000
```

On the 3×2×2 mesh VASP gives this tensor of ωp², in eV²:

```
 plasma frequency squared (from intraband transitions)
       5.126      -0.363       0.416
      -0.363       2.163      -0.988
       0.416      -0.988       1.762
```

On the 3×3×2 mesh VASP gives this tensor of ωp², in eV²:

```
 plasma frequency squared (from intraband transitions)
       7.269       0.141      -1.073
       0.141       9.496       0.345
      -1.073       0.345       2.610
```

| Mesh | Distinct points | Bands | Complete to (eV) | ωp² along x (eV²) | Along y | Along z |
| --- | --- | --- | --- | --- | --- | --- |
| 2×2×2 | 8 | 608 | 16.24 | 0.00 | 0.00 | 0.00 |
| 3×2×2 | 8 | 608 | 16.12 | 5.13 | 2.16 | 1.76 |
| 3×3×2 | 10 | 608 | 16.13 | 7.27 | 9.50 | 2.61 |

A metal's sums are rough, so the meshes are averaged. Symmetry cancels the velocity at every point of the 2×2×2 mesh, so its ωp² is left out of the mean, and it takes the others'. The free electrons add −ωp² / (ω (ω + iγ)) to the tensor, with an assumed damping γ of 0.1 eV. VASP's mean ωp² is 4.738 eV², whose root is 2.18 eV. That is rough, and its filling is smeared by 0.2 eV. The calculation of the carriers, which interpolates the bands to a far denser mesh, gave principal plasma energies of 1.320, 2.185 and 2.395 eV. Those are used from here on, along their own axes: 1.320 eV along (0.02, -0.01, 1.00), 2.185 eV along (1.00, -0.05, -0.02) and 2.395 eV along (0.05, 1.00, 0.01).

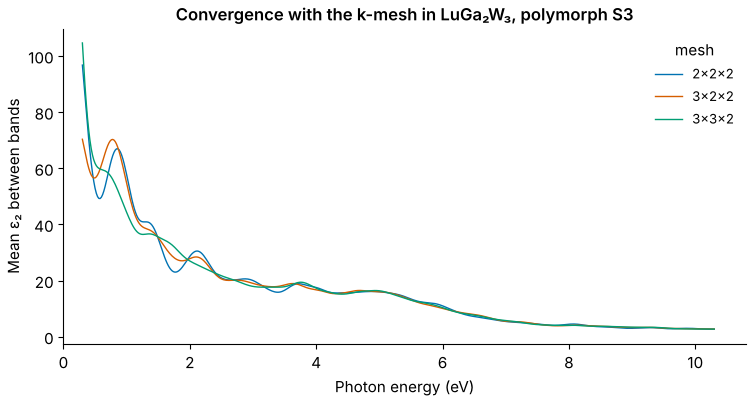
The mean ε₂ of transitions between bands on each k-mesh, as calculated, with no shift and no further smoothing.

#### The spectrum

These are rows of VASP's imaginary part, every 0.1 eV and then every 0.5, on the 3×3×2 mesh, which has only the transitions between bands.

```
  frequency dependent IMAGINARY DIELECTRIC FUNCTION (independent particle, no local field effects) density-density
     E(ev)      X         Y         Z        XY        YZ        ZX
    0.100000   49.994304   73.503088  221.338570   -4.061941  -20.399678    2.981853
    0.200000   68.916549  100.378125  248.970264   -3.577178  -21.870280    1.250522
    0.300000   67.413219   89.364670  157.084375   -0.764478  -12.483130   -0.926602
    0.400000   65.767127   72.460472   82.389867    1.009072   -4.245187    0.517262
    0.500000   68.770584   61.666308   54.872199    0.911020    0.607374    3.295488
    0.600000   72.757833   52.628376   53.329841   -0.166326    2.930365    3.591101
    0.700000   72.215732   44.676748   58.454547   -0.695046    2.779799    1.429829
    0.800000   63.848143   42.400361   59.250162   -0.397129    0.797182   -0.337026
    0.900000   50.940466   44.552650   54.387017   -0.031631   -0.821632   -0.255397
    1.000000   40.258764   44.587761   48.088743    0.033042   -0.890155    0.755661
    1.100000   34.770214   41.070304   42.451665   -0.091304   -0.287573    1.436517
    1.200000   33.638078   38.208810   38.436538   -0.146984    0.011459    1.164614
    1.300000   34.675675   37.345781   37.514575   -0.038524    0.006612    0.188399
    1.400000   35.248033   35.630986   38.669647    0.064075    0.009202   -0.754480
    1.500000   35.049817   32.664572   38.973937    0.024370    0.083855   -1.423033
    1.600000   35.250878   30.735146   37.245587   -0.035355    0.183858   -1.685782
    1.700000   34.700885   29.976928   34.417453    0.004643    0.267912   -1.211981
    1.800000   32.025589   29.095929   31.611819    0.048343    0.266834   -0.324354
    1.900000   28.660559   27.940907   29.319029    0.010651    0.136537    0.249173
    2.000000   26.485479   26.750298   27.675882   -0.049035   -0.058157    0.420015
    2.100000   25.505540   24.994692   26.891160   -0.058029   -0.170027    0.505426
    2.200000   24.683932   22.652074   26.817005   -0.018468   -0.097002    0.526842
    2.300000   23.457178   20.801133   26.719802    0.034704    0.072148    0.407458
    2.400000   22.025852   19.941092   26.017848    0.062447    0.157204    0.216892
    2.500000   20.794598   19.657860   24.686420    0.043762    0.118851    0.018290
    2.600000   20.062892   19.549338   23.103172    0.004548    0.032620   -0.120901
    2.700000   19.830330   19.046200   21.655285   -0.014856   -0.031208   -0.154025
    2.800000   19.690114   17.789355   20.530447   -0.003334   -0.033786   -0.161237
    2.900000   19.377797   16.486446   19.613408    0.013234    0.005687   -0.257503
    3.000000   19.144662   15.975805   18.613747    0.016072    0.024552   -0.405661
    3.100000   19.191526   16.082433   17.733125    0.012370    0.002026   -0.449399
    3.200000   19.164080   16.200116   17.587898   -0.009575   -0.041008   -0.329883
    3.300000   18.551829   16.261402   18.190162   -0.053623   -0.077451   -0.123825
    3.400000   17.456008   16.633536   18.833140   -0.072200   -0.061478    0.108961
    3.500000   16.787811   17.529482   19.106163   -0.040116   -0.008669    0.360776
    3.600000   17.380930   18.689608   19.293636    0.017481    0.002189    0.548551
    3.700000   18.672047   19.532979   19.507311    0.072309   -0.017869    0.559575
    3.800000   19.068938   19.641468   19.199315    0.084456   -0.003857    0.399564
    3.900000   18.072637   19.087473   18.104451    0.038637    0.032006    0.157550
    4.000000   16.710637   18.319837   16.785014   -0.017654    0.059640   -0.050534
    4.100000   15.728208   17.678912   15.891705   -0.041503    0.085811   -0.151245
    4.200000   14.985308   17.110873   15.494785   -0.030929    0.102901   -0.188758
    4.300000   14.461631   16.456187   15.268630   -0.005865    0.094741   -0.222222
    4.400000   14.439163   15.915961   15.107999    0.007405    0.072487   -0.223591
    4.500000   14.947748   15.882764   15.115597   -0.003915    0.054414   -0.155419
    4.600000   15.710322   16.342105   15.176682   -0.029834    0.043455   -0.062581
    4.700000   16.381709   16.749701   15.166458   -0.037540    0.033630   -0.005687
    4.800000   16.922043   16.676471   15.264798   -0.008262    0.021198    0.046200
    4.900000   17.374932   16.368266   15.530475    0.030199    0.008311    0.125744
    5.000000   17.317604   16.172129   15.595183    0.046614   -0.004406    0.180840
    5.100000   16.550741   15.975114   15.191193    0.041661   -0.021169    0.168887
    5.200000   15.605570   15.557177   14.449902    0.023361   -0.038033    0.085191
    5.300000   14.899870   14.948593   13.527133   -0.003661   -0.040504   -0.034712
    5.400000   14.273112   14.319019   12.500359   -0.027699   -0.018344   -0.104422
    5.500000   13.534579   13.809297   11.623246   -0.035777    0.014821   -0.096141
    5.600000   12.724988   13.412768   11.277786   -0.020188    0.023561   -0.066924
    5.700000   11.810843   12.889969   11.573481    0.004558   -0.000815   -0.047936
    5.800000   10.734149   12.048633   12.179475    0.015360   -0.024094   -0.022953
    5.900000    9.625739   11.047039   12.534143    0.015067   -0.025627   -0.003272
    6.000000    8.679705   10.175430   12.193158    0.013680   -0.017714   -0.004071
    6.100000    7.958745    9.531801   11.216445    0.005994   -0.006249   -0.003467
    6.200000    7.445287    9.058623   10.101780   -0.006297    0.004927   -0.006335
    6.300000    7.163436    8.622122    9.298826   -0.010196   -0.000561   -0.020189
    6.400000    7.085706    8.079326    8.872188   -0.004461   -0.017689   -0.016006
    6.500000    7.044976    7.462395    8.559916    0.003048   -0.022700    0.011392
    6.600000    6.832532    6.920875    8.112278    0.007159   -0.015102    0.045653
    6.700000    6.385407    6.526848    7.525474    0.006894   -0.007614    0.072459
    6.800000    5.868570    6.238411    6.978231    0.003433   -0.000422    0.061089
    6.900000    5.478334    5.956540    6.597498   -0.003017    0.006159    0.004852
    7.000000    5.212655    5.660978    6.374444   -0.007269    0.005218   -0.045722
    7.100000    4.970192    5.414052    6.200934   -0.001766   -0.003519   -0.050037
    7.200000    4.710473    5.181099    5.870924    0.007432   -0.011315   -0.030961
    7.300000    4.439724    4.895126    5.312300    0.008635   -0.009126   -0.031824
    7.400000    4.221737    4.631334    4.738386    0.004395    0.000732   -0.056292
    7.500000    4.124912    4.465237    4.343054    0.000468    0.008346   -0.068013
    7.600000    4.129239    4.322130    4.105144   -0.002741    0.011293   -0.039379
    7.700000    4.189470    4.114339    3.966100   -0.000738    0.012148    0.017383
    7.800000    4.298118    3.884317    3.909408    0.005671    0.008066    0.070634
    7.900000    4.445890    3.767565    3.883184    0.005720   -0.002736    0.102027
    8.000000    4.574732    3.815065    3.817857   -0.002394   -0.012325    0.103925
    8.100000    4.594839    3.871139    3.672225   -0.009032   -0.013584    0.074058
    8.200000    4.512262    3.798011    3.458039   -0.007296   -0.007910    0.037191
    8.300000    4.440441    3.693868    3.242004    0.001291   -0.000029    0.025730
    8.400000    4.429295    3.687368    3.086135    0.006371    0.003393    0.025494
    8.500000    4.407855    3.736628    3.017132    0.000868   -0.000280    0.000209
    8.600000    4.269899    3.737251    3.032964   -0.004311   -0.004068   -0.043230
    8.700000    3.975808    3.705702    3.085201   -0.000609   -0.002987   -0.068152
    8.800000    3.632016    3.747908    3.108742    0.003512   -0.003389   -0.065712
    8.900000    3.391671    3.848408    3.075035    0.004544   -0.009827   -0.055327
    9.000000    3.290416    3.870495    3.001299    0.003008   -0.015234   -0.041885
    9.100000    3.308481    3.774179    2.938107   -0.004561   -0.012953   -0.025181
    9.200000    3.455850    3.648114    2.908911   -0.010454   -0.004221   -0.020907
    9.300000    3.678989    3.516851    2.859886   -0.005591    0.007073   -0.022068
    9.400000    3.812221    3.322046    2.737524    0.002375    0.015490   -0.000511
    9.500000    3.734687    3.078510    2.591513    0.005126    0.014544    0.034430
    9.600000    3.497383    2.873052    2.539097    0.005819    0.007435    0.045387
    9.700000    3.222178    2.751634    2.608157    0.006847    0.003709    0.021168
    9.800000    3.007030    2.695367    2.684841    0.006984    0.004356   -0.017789
    9.900000    2.925047    2.682808    2.665211    0.005676    0.003825   -0.044526
   10.000000    2.959622    2.691087    2.569502    0.001915   -0.001048   -0.045513
   10.100000    3.003713    2.687391    2.494880   -0.003988   -0.006157   -0.026152
   10.200000    2.978982    2.666508    2.502940   -0.008751   -0.004677    0.000206
   10.300000    2.916709    2.639617    2.570005   -0.009760    0.000979    0.027315
   10.500000    2.871635    2.595729    2.545086   -0.003439    0.001522    0.076060
   11.000000    3.184351    2.979374    2.321354   -0.002046   -0.002151   -0.026873
   11.500000    2.593209    2.598253    2.138861    0.005529   -0.010503    0.008562
   12.000000    2.192330    2.448229    2.309213    0.000710   -0.001576   -0.005514
   12.500000    2.145567    1.703676    1.593709    0.003811    0.001255   -0.012565
   13.000000    1.540850    1.569314    1.264498    0.003090   -0.002586   -0.004672
   13.500000    1.389692    1.428627    1.294250   -0.002021   -0.002337    0.016460
   14.000000    1.334955    1.261618    1.275424   -0.000478   -0.002122   -0.000865
   14.500000    1.147366    1.121105    1.391979    0.002579    0.001515   -0.007343
   15.000000    1.032876    0.950314    1.061688   -0.000947   -0.000113   -0.000051
   15.500000    1.076774    1.047865    0.995183   -0.004003    0.002606    0.010083
   16.000000    1.036470    1.213567    1.250265    0.002736   -0.000062   -0.012893
```

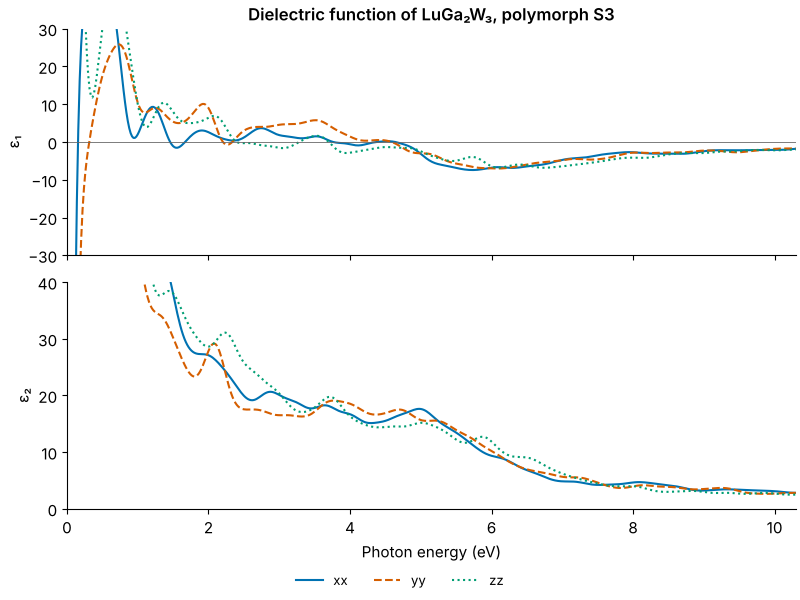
The real (top) and imaginary (bottom) diagonal parts of the dielectric tensor from independent transitions in r²SCAN+rVV10, with the free electrons' term. It is drawn from 0.1 eV, with the scales cut.

The table gives the tensor that results, in the axes above, each value as a mean over 0.02 eV. The complex index is n + ik = √ε, the absorption coefficient is α = 4πk/λ, and the reflectance face on is |(√ε − 1)/(√ε + 1)|². In the table n, k and α are those of the mean of the tensor's diagonal, and R is the mean over its three principal polarisations.

| Energy (eV) | ε₁ xx | ε₁ yy | ε₁ zz | ε₁ xy | ε₁ xz | ε₁ yz | ε₂ xx | ε₂ yy | ε₂ zz | ε₂ xy | ε₂ xz | ε₂ yz | n | k | α (1/µm) | R (%) |
| --- | --- | --- | --- | --- | --- | --- | --- | --- | --- | --- | --- | --- | --- | --- | --- | --- |
| 0.2 | 25.43 | -26.22 | 70.47 | -2.11 | 3.08 | 2.50 | 129.80 | 135.78 | 182.63 | -0.46 | -0.87 | 3.85 | 9.339 | 7.999 | 16.22 | 78.7 |
| 0.3 | 39.86 | -1.85 | 17.83 | -3.24 | 2.50 | 1.57 | 100.11 | 88.02 | 124.43 | 0.51 | 0.37 | 3.20 | 7.888 | 6.604 | 20.08 | 74.5 |
| 0.4 | 39.79 | 9.10 | 14.66 | -4.73 | 1.94 | 1.46 | 84.67 | 63.25 | 74.17 | -1.31 | 1.18 | 3.07 | 7.007 | 5.283 | 21.42 | 69.8 |
| 0.5 | 40.26 | 17.41 | 29.91 | -3.92 | 1.12 | 0.94 | 76.17 | 51.27 | 53.29 | -3.95 | 1.73 | 3.70 | 6.933 | 4.344 | 22.02 | 65.9 |
| 0.6 | 39.60 | 22.71 | 41.18 | -1.41 | 0.18 | -0.51 | 76.46 | 46.45 | 52.89 | -5.18 | 1.61 | 3.94 | 7.159 | 4.093 | 24.89 | 65.3 |
| 0.7 | 30.29 | 25.60 | 42.09 | 0.98 | -0.15 | -1.93 | 80.96 | 46.00 | 60.39 | -4.33 | 1.01 | 2.96 | 7.181 | 4.348 | 30.85 | 66.2 |
| 0.8 | 13.68 | 24.63 | 34.13 | 1.77 | 0.11 | -2.24 | 77.70 | 48.86 | 66.67 | -2.55 | 0.79 | 1.45 | 6.816 | 4.724 | 38.31 | 67.2 |
| 0.9 | 2.34 | 18.12 | 21.86 | 1.30 | 0.18 | -1.71 | 63.96 | 50.62 | 67.34 | -1.48 | 1.12 | 0.50 | 6.179 | 4.907 | 44.76 | 67.4 |
| 1.0 | 2.00 | 10.45 | 10.09 | 0.87 | -0.26 | -1.20 | 50.20 | 46.52 | 61.15 | -1.45 | 1.46 | 0.21 | 5.508 | 4.777 | 48.42 | 66.1 |
| 1.1 | 6.53 | 7.75 | 4.12 | 1.14 | -1.04 | -0.95 | 43.68 | 39.47 | 50.12 | -1.65 | 1.38 | 0.06 | 5.049 | 4.399 | 49.05 | 63.8 |
| 1.2 | 9.27 | 8.75 | 5.60 | 1.79 | -1.70 | -0.67 | 43.25 | 35.39 | 40.81 | -1.32 | 0.60 | -0.17 | 4.922 | 4.044 | 49.19 | 61.7 |
| 1.3 | 7.45 | 8.73 | 9.41 | 2.12 | -1.50 | -0.21 | 44.59 | 34.30 | 37.65 | -0.44 | -0.50 | -0.22 | 4.914 | 3.953 | 52.08 | 61.0 |
| 1.4 | 2.51 | 6.93 | 10.20 | 1.82 | -0.63 | 0.14 | 43.12 | 32.90 | 38.26 | 0.53 | -0.95 | 0.10 | 4.754 | 4.006 | 56.85 | 61.2 |
| 1.5 | -1.10 | 5.37 | 7.96 | 1.00 | 0.03 | 0.11 | 37.96 | 30.20 | 38.02 | 1.12 | -0.69 | 0.55 | 4.456 | 3.972 | 60.39 | 60.8 |
| 1.6 | -1.20 | 5.02 | 5.76 | 0.11 | 0.24 | -0.23 | 32.38 | 27.15 | 35.70 | 1.07 | -0.28 | 0.78 | 4.189 | 3.789 | 61.44 | 59.4 |
| 1.7 | 0.62 | 5.96 | 5.00 | -0.46 | 0.16 | -0.62 | 28.92 | 24.53 | 32.95 | 0.60 | 0.05 | 0.71 | 4.057 | 3.550 | 61.16 | 57.4 |
| 1.8 | 2.33 | 8.04 | 5.06 | -0.59 | -0.13 | -0.87 | 27.53 | 23.33 | 30.84 | 0.03 | 0.16 | 0.40 | 4.054 | 3.359 | 61.29 | 55.9 |
| 1.9 | 3.04 | 9.95 | 5.52 | -0.40 | -0.30 | -0.89 | 27.28 | 24.68 | 29.28 | -0.38 | -0.09 | 0.02 | 4.119 | 3.287 | 63.30 | 55.6 |
| 2.0 | 2.59 | 8.99 | 6.43 | -0.11 | -0.10 | -0.69 | 27.09 | 27.85 | 28.62 | -0.51 | -0.34 | -0.29 | 4.153 | 3.353 | 67.97 | 56.2 |
| 2.1 | 1.65 | 4.44 | 6.86 | 0.09 | 0.21 | -0.40 | 26.23 | 29.06 | 29.52 | -0.47 | -0.24 | -0.43 | 4.057 | 3.484 | 74.16 | 57.1 |
| 2.2 | 0.90 | 0.11 | 5.21 | 0.20 | 0.27 | -0.13 | 24.89 | 25.90 | 30.95 | -0.39 | 0.06 | -0.40 | 3.834 | 3.553 | 79.23 | 57.5 |
| 2.3 | 0.44 | -0.54 | 2.06 | 0.26 | 0.06 | 0.07 | 23.31 | 21.15 | 30.50 | -0.28 | 0.24 | -0.27 | 3.581 | 3.489 | 81.33 | 56.7 |
| 2.4 | 0.44 | 1.27 | -0.01 | 0.23 | -0.17 | 0.14 | 21.55 | 18.33 | 28.07 | -0.16 | 0.16 | -0.09 | 3.407 | 3.323 | 80.84 | 54.9 |
| 2.5 | 1.17 | 2.97 | -0.31 | 0.14 | -0.19 | 0.13 | 19.95 | 17.55 | 25.81 | -0.14 | -0.08 | 0.07 | 3.348 | 3.152 | 79.86 | 53.2 |
| 2.6 | 2.48 | 3.79 | -0.33 | 0.09 | 0.00 | 0.05 | 19.16 | 17.51 | 24.60 | -0.20 | -0.18 | 0.17 | 3.354 | 3.045 | 80.24 | 52.2 |
| 2.7 | 3.52 | 3.98 | -0.71 | 0.12 | 0.17 | -0.06 | 19.53 | 17.46 | 23.56 | -0.28 | -0.05 | 0.20 | 3.360 | 3.004 | 82.20 | 51.9 |
| 2.8 | 3.48 | 3.99 | -0.98 | 0.22 | 0.14 | -0.14 | 20.37 | 17.13 | 22.44 | -0.31 | 0.14 | 0.15 | 3.336 | 2.994 | 84.98 | 51.8 |
| 2.9 | 2.58 | 4.20 | -1.21 | 0.36 | -0.02 | -0.15 | 20.61 | 16.69 | 21.46 | -0.24 | 0.21 | 0.09 | 3.281 | 2.985 | 87.73 | 51.7 |
| 3.0 | 1.81 | 4.55 | -1.56 | 0.41 | -0.17 | -0.14 | 20.08 | 16.51 | 20.35 | -0.06 | 0.15 | 0.07 | 3.213 | 2.953 | 89.80 | 51.5 |
| 3.1 | 1.50 | 4.70 | -1.55 | 0.30 | -0.22 | -0.15 | 19.48 | 16.52 | 18.89 | 0.13 | 0.00 | 0.07 | 3.155 | 2.899 | 91.09 | 51.0 |
| 3.2 | 1.23 | 4.74 | -0.84 | 0.07 | -0.16 | -0.17 | 19.02 | 16.43 | 17.64 | 0.16 | -0.14 | 0.04 | 3.121 | 2.834 | 91.93 | 50.3 |
| 3.3 | 0.98 | 4.95 | 0.20 | -0.08 | -0.01 | -0.16 | 18.41 | 16.28 | 17.09 | 0.03 | -0.22 | -0.02 | 3.116 | 2.769 | 92.62 | 49.5 |
| 3.4 | 1.14 | 5.41 | 1.08 | -0.08 | 0.18 | -0.10 | 17.81 | 16.42 | 17.21 | -0.14 | -0.17 | -0.05 | 3.153 | 2.719 | 93.71 | 49.0 |
| 3.5 | 1.48 | 5.75 | 1.59 | 0.01 | 0.28 | -0.05 | 17.79 | 17.14 | 17.87 | -0.26 | 0.03 | -0.03 | 3.224 | 2.730 | 96.83 | 49.2 |
| 3.6 | 1.22 | 5.44 | 1.36 | 0.14 | 0.20 | -0.04 | 18.18 | 18.21 | 18.95 | -0.29 | 0.24 | 0.02 | 3.265 | 2.826 | 103.10 | 50.3 |
| 3.7 | 0.41 | 4.42 | -0.01 | 0.26 | 0.00 | -0.08 | 18.13 | 18.95 | 19.73 | -0.22 | 0.34 | 0.05 | 3.210 | 2.950 | 110.61 | 51.6 |
| 3.8 | -0.15 | 3.25 | -1.83 | 0.29 | -0.20 | -0.12 | 17.52 | 19.07 | 19.23 | -0.12 | 0.28 | 0.01 | 3.085 | 3.016 | 116.14 | 52.3 |
| 3.9 | -0.32 | 2.30 | -2.84 | 0.26 | -0.30 | -0.09 | 17.02 | 18.86 | 17.72 | -0.05 | 0.12 | -0.06 | 2.965 | 3.013 | 119.10 | 52.4 |
| 4.0 | -0.62 | 1.43 | -2.85 | 0.25 | -0.29 | 0.00 | 16.69 | 18.53 | 16.33 | -0.02 | -0.04 | -0.07 | 2.874 | 2.990 | 121.20 | 52.2 |
| 4.1 | -0.91 | 0.67 | -2.53 | 0.25 | -0.22 | 0.05 | 16.04 | 17.93 | 15.45 | 0.02 | -0.14 | 0.01 | 2.791 | 2.951 | 122.65 | 51.8 |
| 4.2 | -0.70 | 0.34 | -2.20 | 0.22 | -0.13 | 0.01 | 15.33 | 17.17 | 14.89 | 0.10 | -0.19 | 0.08 | 2.735 | 2.887 | 122.92 | 51.0 |
| 4.3 | -0.24 | 0.40 | -1.86 | 0.12 | -0.03 | -0.06 | 15.11 | 16.69 | 14.51 | 0.15 | -0.20 | 0.08 | 2.728 | 2.829 | 123.32 | 50.3 |
| 4.4 | 0.04 | 0.51 | -1.53 | 0.00 | 0.05 | -0.09 | 15.24 | 16.63 | 14.36 | 0.11 | -0.18 | 0.03 | 2.746 | 2.806 | 125.12 | 49.9 |
| 4.5 | 0.18 | 0.40 | -1.35 | -0.05 | 0.10 | -0.06 | 15.51 | 16.88 | 14.42 | -0.02 | -0.14 | 0.00 | 2.771 | 2.817 | 128.46 | 50.0 |
| 4.6 | 0.12 | -0.08 | -1.41 | 0.03 | 0.16 | -0.03 | 16.01 | 17.29 | 14.52 | -0.13 | -0.09 | 0.00 | 2.783 | 2.864 | 133.52 | 50.6 |
| 4.7 | -0.29 | -1.04 | -1.53 | 0.16 | 0.20 | -0.02 | 16.53 | 17.50 | 14.49 | -0.15 | 0.00 | 0.02 | 2.761 | 2.929 | 139.52 | 51.4 |
| 4.8 | -0.88 | -2.16 | -1.54 | 0.26 | 0.18 | -0.01 | 16.96 | 17.13 | 14.57 | -0.04 | 0.11 | 0.05 | 2.717 | 2.985 | 145.22 | 52.2 |
| 4.9 | -1.77 | -2.84 | -1.77 | 0.24 | 0.09 | -0.04 | 17.44 | 16.31 | 14.92 | 0.09 | 0.20 | 0.09 | 2.668 | 3.040 | 151.00 | 53.0 |
| 5.0 | -3.15 | -2.99 | -2.46 | 0.14 | -0.02 | -0.10 | 17.60 | 15.66 | 15.17 | 0.16 | 0.21 | 0.08 | 2.601 | 3.104 | 157.28 | 53.9 |
| 5.1 | -4.62 | -3.08 | -3.31 | 0.03 | -0.11 | -0.14 | 17.03 | 15.50 | 14.99 | 0.15 | 0.17 | 0.03 | 2.509 | 3.157 | 163.17 | 54.9 |
| 5.2 | -5.59 | -3.58 | -4.01 | -0.04 | -0.17 | -0.13 | 15.97 | 15.56 | 14.53 | 0.09 | 0.11 | -0.03 | 2.406 | 3.191 | 168.18 | 55.8 |
| 5.3 | -6.08 | -4.44 | -4.59 | -0.06 | -0.20 | -0.08 | 14.98 | 15.33 | 13.93 | -0.01 | 0.03 | -0.07 | 2.296 | 3.211 | 172.49 | 56.6 |
| 5.4 | -6.46 | -5.24 | -4.99 | 0.00 | -0.19 | -0.01 | 14.20 | 14.68 | 13.11 | -0.10 | -0.07 | -0.05 | 2.179 | 3.211 | 175.76 | 57.3 |
| 5.5 | -6.87 | -5.73 | -4.96 | 0.10 | -0.14 | 0.00 | 13.43 | 13.90 | 12.20 | -0.11 | -0.15 | 0.01 | 2.070 | 3.184 | 177.49 | 57.6 |
| 5.6 | -7.23 | -6.07 | -4.46 | 0.19 | -0.05 | -0.05 | 12.55 | 13.24 | 11.66 | -0.05 | -0.18 | 0.04 | 1.987 | 3.142 | 178.32 | 57.6 |
| 5.7 | -7.42 | -6.47 | -3.99 | 0.21 | 0.05 | -0.09 | 11.58 | 12.58 | 11.86 | 0.06 | -0.18 | 0.00 | 1.929 | 3.112 | 179.77 | 57.7 |
| 5.8 | -7.37 | -6.81 | -4.26 | 0.16 | 0.13 | -0.08 | 10.63 | 11.75 | 12.49 | 0.15 | -0.10 | -0.04 | 1.871 | 3.106 | 182.59 | 58.4 |
| 5.9 | -7.11 | -6.93 | -5.35 | 0.08 | 0.14 | -0.04 | 9.84 | 10.92 | 12.65 | 0.19 | 0.00 | -0.06 | 1.791 | 3.110 | 185.96 | 59.3 |
| 6.0 | -6.79 | -6.98 | -6.45 | -0.01 | 0.08 | 0.00 | 9.34 | 10.20 | 11.86 | 0.19 | 0.06 | -0.06 | 1.689 | 3.097 | 188.35 | 60.0 |
| 6.1 | -6.67 | -7.02 | -6.80 | -0.09 | 0.02 | 0.03 | 9.05 | 9.44 | 10.62 | 0.15 | 0.07 | -0.02 | 1.587 | 3.058 | 189.06 | 60.5 |
| 6.2 | -6.78 | -6.92 | -6.54 | -0.13 | -0.01 | 0.03 | 8.66 | 8.64 | 9.67 | 0.07 | 0.04 | 0.02 | 1.499 | 2.999 | 188.47 | 60.7 |
| 6.3 | -6.87 | -6.66 | -6.14 | -0.12 | -0.02 | -0.01 | 8.03 | 7.94 | 9.22 | -0.02 | 0.02 | 0.05 | 1.432 | 2.934 | 187.32 | 60.7 |
| 6.4 | -6.73 | -6.32 | -5.98 | -0.08 | -0.01 | -0.06 | 7.35 | 7.38 | 9.12 | -0.07 | 0.00 | 0.04 | 1.383 | 2.873 | 186.38 | 60.5 |
| 6.5 | -6.47 | -5.95 | -6.18 | -0.01 | 0.00 | -0.07 | 6.81 | 6.95 | 9.03 | -0.09 | -0.01 | 0.00 | 1.343 | 2.829 | 186.36 | 60.4 |
| 6.6 | -6.25 | -5.63 | -6.56 | 0.04 | 0.02 | -0.06 | 6.36 | 6.67 | 8.66 | -0.07 | 0.00 | -0.03 | 1.293 | 2.796 | 187.06 | 60.6 |
| 6.7 | -6.04 | -5.41 | -6.81 | 0.06 | 0.02 | -0.02 | 5.86 | 6.44 | 8.00 | -0.03 | 0.03 | -0.05 | 1.228 | 2.756 | 187.14 | 61.0 |
| 6.8 | -5.70 | -5.25 | -6.79 | 0.05 | -0.01 | 0.01 | 5.36 | 6.19 | 7.30 | 0.01 | 0.05 | -0.02 | 1.165 | 2.696 | 185.84 | 61.0 |
| 6.9 | -5.22 | -5.08 | -6.64 | 0.03 | -0.04 | 0.00 | 4.99 | 5.90 | 6.71 | 0.03 | 0.02 | 0.01 | 1.117 | 2.626 | 183.65 | 60.7 |
| 7.0 | -4.75 | -4.83 | -6.45 | 0.00 | -0.02 | -0.03 | 4.83 | 5.64 | 6.21 | 0.03 | -0.01 | 0.02 | 1.088 | 2.555 | 181.26 | 59.9 |
| 7.1 | -4.44 | -4.57 | -6.23 | -0.02 | 0.01 | -0.03 | 4.81 | 5.54 | 5.77 | 0.01 | 0.00 | -0.01 | 1.076 | 2.497 | 179.69 | 59.0 |
| 7.2 | -4.29 | -4.50 | -6.00 | -0.02 | 0.00 | -0.02 | 4.75 | 5.53 | 5.39 | -0.02 | 0.03 | -0.01 | 1.062 | 2.461 | 179.58 | 58.6 |
| 7.3 | -4.15 | -4.60 | -5.77 | 0.00 | -0.04 | -0.01 | 4.54 | 5.39 | 5.05 | -0.03 | 0.03 | -0.01 | 1.028 | 2.429 | 179.68 | 58.8 |
| 7.4 | -3.88 | -4.67 | -5.53 | 0.01 | -0.06 | -0.02 | 4.31 | 5.04 | 4.73 | -0.02 | 0.00 | -0.01 | 0.986 | 2.380 | 178.50 | 58.8 |
| 7.5 | -3.53 | -4.59 | -5.27 | 0.01 | -0.05 | -0.01 | 4.20 | 4.61 | 4.44 | -0.02 | -0.03 | -0.01 | 0.953 | 2.317 | 176.17 | 58.2 |
| 7.6 | -3.24 | -4.36 | -4.98 | 0.01 | -0.02 | 0.00 | 4.22 | 4.19 | 4.18 | -0.02 | -0.05 | -0.01 | 0.933 | 2.250 | 173.34 | 57.4 |
| 7.7 | -3.03 | -3.99 | -4.66 | 0.01 | 0.01 | 0.00 | 4.27 | 3.84 | 4.01 | -0.02 | -0.05 | 0.00 | 0.927 | 2.180 | 170.16 | 56.1 |
| 7.8 | -2.85 | -3.52 | -4.37 | 0.01 | 0.03 | 0.00 | 4.33 | 3.67 | 3.95 | -0.01 | -0.03 | 0.02 | 0.942 | 2.114 | 167.14 | 54.3 |
| 7.9 | -2.72 | -3.08 | -4.19 | 0.00 | 0.04 | -0.02 | 4.47 | 3.72 | 3.97 | -0.01 | -0.01 | 0.02 | 0.979 | 2.071 | 165.79 | 52.3 |
| 8.0 | -2.72 | -2.83 | -4.16 | -0.01 | 0.03 | -0.02 | 4.63 | 3.94 | 3.98 | -0.02 | 0.02 | 0.01 | 1.013 | 2.065 | 167.48 | 51.3 |
| 8.1 | -2.87 | -2.83 | -4.23 | -0.01 | 0.01 | -0.02 | 4.70 | 4.13 | 3.82 | -0.04 | 0.03 | 0.00 | 1.012 | 2.082 | 170.91 | 51.9 |
| 8.2 | -3.02 | -2.92 | -4.18 | 0.02 | 0.00 | -0.02 | 4.60 | 4.12 | 3.49 | -0.06 | 0.02 | 0.00 | 0.978 | 2.081 | 172.97 | 52.8 |
| 8.3 | -3.09 | -2.92 | -3.94 | 0.04 | 0.00 | -0.03 | 4.45 | 3.99 | 3.17 | -0.05 | 0.02 | 0.00 | 0.943 | 2.051 | 172.56 | 53.2 |
| 8.4 | -3.10 | -2.85 | -3.60 | 0.05 | -0.01 | -0.03 | 4.29 | 3.90 | 3.00 | -0.04 | 0.03 | -0.01 | 0.928 | 2.012 | 171.26 | 52.7 |
| 8.5 | -3.11 | -2.80 | -3.30 | 0.06 | -0.04 | -0.03 | 4.14 | 3.86 | 2.98 | -0.03 | 0.03 | -0.01 | 0.924 | 1.981 | 170.71 | 51.9 |
| 8.6 | -3.14 | -2.81 | -3.09 | 0.07 | -0.05 | -0.02 | 3.97 | 3.77 | 3.03 | -0.01 | 0.00 | -0.02 | 0.916 | 1.962 | 171.00 | 51.5 |
| 8.7 | -3.13 | -2.77 | -2.96 | 0.06 | -0.04 | -0.01 | 3.72 | 3.61 | 3.10 | 0.02 | -0.02 | -0.02 | 0.896 | 1.939 | 170.96 | 51.3 |
| 8.8 | -2.99 | -2.63 | -2.93 | 0.05 | -0.02 | 0.00 | 3.43 | 3.45 | 3.15 | 0.03 | -0.03 | -0.01 | 0.878 | 1.903 | 169.70 | 50.9 |
| 8.9 | -2.72 | -2.42 | -2.95 | 0.03 | 0.00 | 0.00 | 3.24 | 3.41 | 3.11 | 0.03 | -0.03 | -0.01 | 0.874 | 1.861 | 167.85 | 49.9 |
| 9.0 | -2.44 | -2.28 | -2.93 | 0.01 | 0.01 | 0.00 | 3.21 | 3.48 | 2.96 | 0.03 | -0.02 | 0.00 | 0.881 | 1.825 | 166.45 | 48.8 |
| 9.1 | -2.26 | -2.26 | -2.79 | 0.00 | 0.01 | 0.00 | 3.29 | 3.59 | 2.81 | 0.01 | -0.01 | -0.01 | 0.897 | 1.800 | 165.98 | 47.8 |
| 9.2 | -2.18 | -2.34 | -2.60 | 0.00 | 0.01 | 0.00 | 3.38 | 3.66 | 2.78 | 0.00 | -0.01 | -0.01 | 0.914 | 1.791 | 167.04 | 47.1 |
| 9.3 | -2.18 | -2.51 | -2.52 | 0.01 | 0.01 | 0.01 | 3.42 | 3.65 | 2.82 | -0.01 | 0.00 | 0.00 | 0.915 | 1.800 | 169.69 | 47.2 |
| 9.4 | -2.20 | -2.70 | -2.50 | 0.02 | 0.01 | 0.00 | 3.41 | 3.45 | 2.77 | 0.00 | 0.01 | 0.01 | 0.890 | 1.805 | 171.95 | 48.0 |
| 9.5 | -2.20 | -2.72 | -2.42 | 0.02 | -0.01 | -0.01 | 3.36 | 3.12 | 2.66 | 0.00 | 0.02 | 0.01 | 0.854 | 1.782 | 171.61 | 48.5 |
| 9.6 | -2.17 | -2.55 | -2.25 | 0.01 | -0.02 | 0.00 | 3.29 | 2.83 | 2.63 | 0.00 | 0.00 | 0.00 | 0.838 | 1.740 | 169.31 | 47.8 |
| 9.7 | -2.14 | -2.33 | -2.13 | 0.02 | -0.02 | 0.00 | 3.25 | 2.69 | 2.70 | -0.01 | -0.01 | 0.01 | 0.845 | 1.706 | 167.70 | 46.6 |
| 9.8 | -2.11 | -2.13 | -2.12 | 0.02 | -0.01 | 0.00 | 3.21 | 2.64 | 2.78 | -0.01 | -0.02 | 0.02 | 0.853 | 1.688 | 167.66 | 45.8 |
| 9.9 | -2.10 | -1.96 | -2.19 | 0.02 | 0.01 | -0.01 | 3.16 | 2.63 | 2.78 | 0.00 | -0.02 | 0.03 | 0.853 | 1.676 | 168.22 | 45.4 |
| 10.0 | -2.10 | -1.82 | -2.23 | 0.02 | 0.02 | -0.03 | 3.10 | 2.67 | 2.68 | 0.00 | -0.03 | 0.02 | 0.847 | 1.663 | 168.57 | 45.2 |
| 10.1 | -2.08 | -1.74 | -2.18 | 0.02 | 0.03 | -0.03 | 2.99 | 2.74 | 2.55 | 0.00 | -0.02 | 0.00 | 0.839 | 1.644 | 168.30 | 44.9 |
| 10.2 | -1.98 | -1.72 | -2.07 | 0.02 | 0.04 | -0.03 | 2.86 | 2.79 | 2.49 | 0.00 | 0.00 | -0.01 | 0.837 | 1.619 | 167.41 | 44.3 |
| 10.5 | -1.66 | -1.72 | -1.95 | 0.01 | 0.02 | -0.01 | 3.02 | 2.71 | 2.51 | -0.01 | 0.06 | 0.00 | 0.864 | 1.588 | 169.02 | 42.5 |
| 11.0 | -1.74 | -1.34 | -1.76 | 0.03 | -0.03 | -0.01 | 3.22 | 2.82 | 2.32 | 0.01 | -0.03 | 0.00 | 0.897 | 1.555 | 173.41 | 40.7 |
| 11.5 | -2.19 | -1.77 | -1.57 | -0.03 | -0.01 | 0.01 | 2.58 | 2.71 | 2.13 | 0.02 | -0.01 | -0.01 | 0.787 | 1.570 | 182.96 | 44.3 |
| 12.0 | -1.87 | -2.03 | -1.78 | 0.02 | 0.00 | 0.00 | 2.17 | 2.38 | 2.18 | -0.02 | -0.01 | -0.01 | 0.722 | 1.554 | 189.01 | 46.3 |
| 12.5 | -2.00 | -1.78 | -1.78 | -0.01 | 0.01 | -0.03 | 2.01 | 1.72 | 1.61 | -0.02 | 0.01 | 0.01 | 0.598 | 1.488 | 188.49 | 49.9 |
| 13.0 | -1.76 | -1.61 | -1.32 | 0.03 | -0.01 | 0.01 | 1.50 | 1.53 | 1.33 | 0.00 | -0.03 | -0.01 | 0.534 | 1.360 | 179.21 | 49.1 |
| 13.5 | -1.32 | -1.35 | -1.07 | 0.02 | 0.03 | -0.01 | 1.41 | 1.43 | 1.31 | 0.00 | 0.03 | 0.00 | 0.553 | 1.247 | 170.66 | 44.2 |
| 14.0 | -1.31 | -1.33 | -0.93 | 0.00 | -0.03 | -0.01 | 1.37 | 1.31 | 1.27 | 0.02 | -0.02 | -0.01 | 0.540 | 1.219 | 172.90 | 43.8 |
| 14.5 | -1.20 | -1.04 | -0.75 | 0.02 | 0.00 | -0.01 | 1.15 | 1.08 | 1.40 | 0.00 | 0.00 | 0.01 | 0.534 | 1.132 | 166.41 | 41.6 |
| 15.0 | -0.97 | -0.86 | -0.97 | 0.00 | -0.01 | 0.00 | 1.05 | 0.98 | 1.07 | 0.01 | -0.01 | 0.00 | 0.479 | 1.079 | 164.07 | 42.9 |
| 15.5 | -0.93 | -0.62 | -0.56 | -0.01 | 0.00 | 0.00 | 1.08 | 0.99 | 0.99 | 0.00 | 0.01 | 0.00 | 0.518 | 0.986 | 154.92 | 36.6 |
| 16.0 | -0.79 | -0.67 | -0.56 | 0.00 | 0.00 | -0.02 | 1.01 | 1.14 | 1.23 | -0.01 | -0.01 | 0.01 | 0.567 | 0.996 | 161.54 | 34.5 |

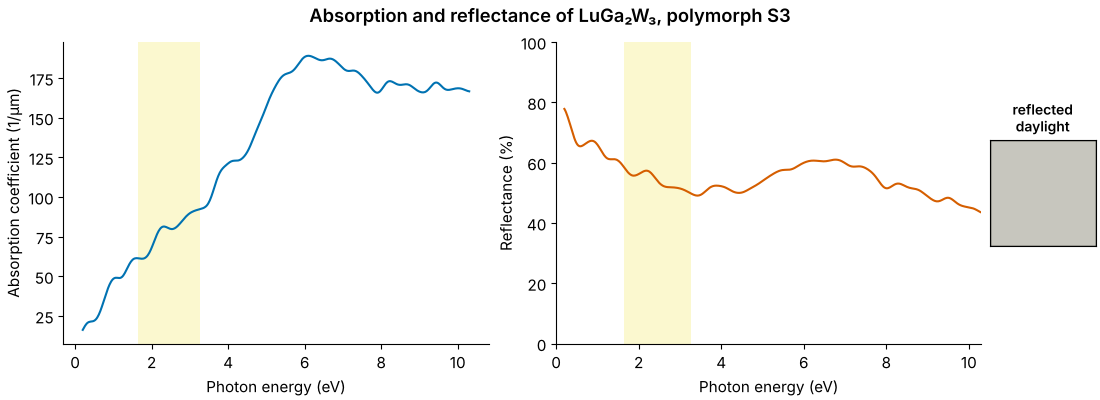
The absorption coefficient of the mean permittivity (left), and the reflectance face on as a mean over polarisations, smoothed by 0.05 eV (middle). Yellow marks the visible range. The square is the colour of reflected daylight.

Reflected daylight has the CIELAB coordinates L* 80, a* -1, b* 4, which is light grey.

#### Energy loss and films

A fast electron loses energy in proportion to −Im(1/ε), which peaks at a plasmon, where ε₁ passes through zero. A peak at which ε₁ stays far from zero comes from transitions between bands, and the main plasmon can lie above the range shown. Local fields, which are left out, move such peaks. The curve is highest near the end of its range, and isn't reliable there, since local fields can damp such a rise strongly and the calculated bands are running out.

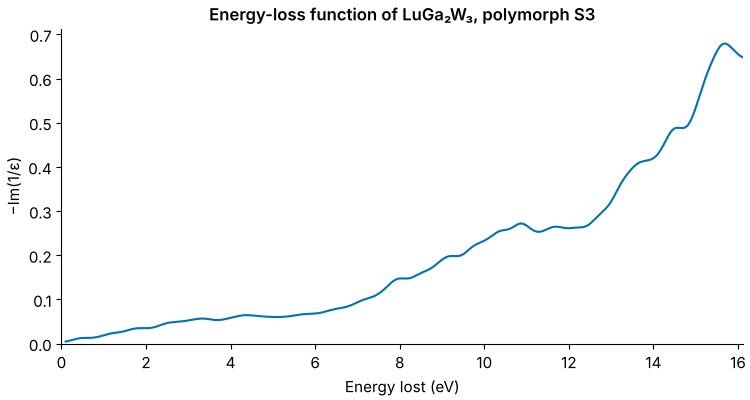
The loss function of the mean permittivity, as fast electrons would see it at small angles, smoothed by 0.1 eV.

A free-standing film of thickness d passes the share |(1 − r²) e^(iδ) / (1 − r² e^(2iδ))|² of the light, with r = (√ε − 1)/(√ε + 1) and δ = 2π √ε d/λ. The table gives it in %, for the mean permittivity.

| Wavelength (nm) | 5 nm | 20 nm | 50 nm |
| --- | --- | --- | --- |
| 193 | 31.5 | 2.0 | 0.0 |
| 248 | 23.7 | 2.1 | 0.0 |
| 355 | 31.7 | 5.7 | 0.4 |
| 405 | 33.8 | 6.3 | 0.5 |
| 486 | 35.9 | 7.2 | 0.8 |
| 589 | 32.5 | 6.2 | 0.8 |
| 656 | 36.7 | 7.9 | 1.4 |
| 1064 | 38.8 | 8.6 | 1.9 |
| 1550 | 36.0 | 7.5 | 1.9 |
| 2500 | 51.7 | 14.9 | 4.3 |

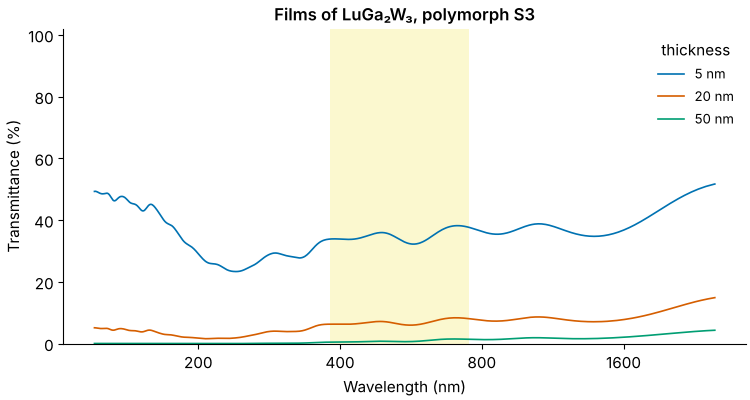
The transmittance of free-standing films of fine grains. Yellow marks the visible range.

#### Error bars

Each value was found again on each mesh alone. Its error bar is their standard deviation. The meshes are close to each other, and all have the same count along a₃, so that covers only part of the sampling's error, and not the smearing, the functional or the assumed damping. Every mesh has the carriers' plasma energies, whose own error is left out.

|  | Value | 2×2×2 | 3×2×2 | 3×3×2 | ± |
| --- | --- | --- | --- | --- | --- |
| Plasma edge along x, where ε₁ first rises through zero (eV) | 0.16 | 0.12 | 0.17 | 0.18 | 0.03 |
| Plasma edge along y, where ε₁ first rises through zero (eV) | 0.32 | 0.41 | 0.27 | 0.26 | 0.08 |
| Reflectance at 193 nm (%) | 60.5 | 62.2 | 59.4 | 59.6 | 1.6 |
| Reflectance at 450 nm (%) | 51.8 | 51.7 | 51.7 | 52.2 | 0.3 |
| Reflectance at 589 nm (%) | 57.1 | 58.3 | 57.1 | 56.2 | 1.0 |
| Reflectance at 1550 nm (%) | 67.1 | 67.4 | 68.3 | 65.7 | 1.3 |

#### Limits

n, k, α, the loss function and the films use the plain mean of ε, which is rough wherever ε₁ has unlike signs along the axes.

## Fermi surface and conduction of LuGa2W3 (S3)

The bands are VASP's, in r²SCAN, with a Hubbard U where the polymorph has one.

The values are those of state S3, which stands for the polymorph.

The cell, in Å, is the one relaxed in r²SCAN+rVV10, with 48 atoms. Tensors are in its Cartesian frame.

```
    6.5597    -0.0002    -0.0009
    3.2796     8.7947    -0.0009
    1.6384     0.0048    14.1758
```

The density was found in r²SCAN without spin polarisation or U, in VASP, with plane waves to 500 eV on a 5×4×3 mesh. The levels were then calculated on a 10×6×4 mesh, at 124 distinct points, and BoltzTraP2's Fourier series carried them to an 81×55×35 one. These are the levels of the 8 bands that come nearest to the Fermi level, in eV from VASP's value of it, at the 120 points where one is nearest.

| k | Band 367 | Band 368 | Band 369 | Band 370 | Band 371 | Band 372 | Band 373 | Band 374 |
| --- | --- | --- | --- | --- | --- | --- | --- | --- |
| (−0.4, 0.333, 0.25) | −0.814 | −0.577 | −0.447 | −0.265 | −0.202 | 0.001 | 0.132 | 0.178 |
| (−0.3, 0.333, 0.5) | −0.564 | −0.546 | −0.529 | −0.469 | 0.002 | 0.074 | 0.533 | 0.612 |
| (0, 0.5, 0.5) | −0.201 | −0.199 | −0.154 | −0.123 | −0.005 | −0.002 | 0.189 | 0.675 |
| (0.2, 0.333, 0.5) | −0.551 | −0.384 | −0.310 | −0.303 | −0.264 | −0.003 | 0.163 | 0.340 |
| (0, 0.167, 0.5) | −0.445 | −0.428 | −0.400 | −0.201 | −0.141 | −0.110 | 0.004 | 0.235 |
| (0.1, 0.167, 0) | −0.536 | −0.478 | −0.450 | −0.346 | −0.240 | −0.215 | −0.045 | 0.005 |
| (0, 0, 0.25) | −0.578 | −0.466 | −0.365 | −0.284 | −0.284 | −0.152 | −0.005 | −0.005 |
| (−0.2, 0.333, 0.25) | −0.375 | −0.283 | −0.192 | −0.097 | 0.007 | 0.051 | 0.120 | 0.447 |
| (0.2, 0, 0) | −0.644 | −0.601 | −0.458 | −0.392 | −0.363 | −0.281 | −0.085 | 0.008 |
| (−0.3, −0.167, 0.25) | −0.863 | −0.829 | −0.602 | −0.543 | −0.477 | −0.236 | −0.010 | 0.310 |
| (−0.2, −0.167, 0.25) | −0.657 | −0.584 | −0.470 | −0.432 | −0.292 | −0.229 | −0.010 | 0.115 |
| (−0.2, 0, 0.25) | −0.647 | −0.606 | −0.429 | −0.380 | −0.276 | −0.235 | −0.011 | 0.166 |
| (−0.3, 0.333, 0.25) | −0.528 | −0.495 | −0.278 | −0.241 | 0.011 | 0.028 | 0.293 | 0.342 |
| (−0.1, −0.333, 0.25) | −0.384 | −0.307 | −0.272 | −0.211 | −0.133 | −0.012 | 0.147 | 0.247 |
| (−0.4, 0, 0.25) | −0.935 | −0.784 | −0.644 | −0.433 | −0.262 | −0.251 | 0.013 | 0.244 |
| (0.5, 0.167, 0.5) | −0.902 | −0.668 | −0.664 | −0.379 | −0.304 | −0.192 | 0.013 | 0.164 |
| (0.4, 0.5, 0.25) | −0.811 | −0.733 | −0.606 | −0.485 | −0.357 | −0.254 | 0.015 | 0.218 |
| (−0.1, 0, 0.25) | −0.638 | −0.497 | −0.413 | −0.302 | −0.281 | −0.190 | −0.136 | −0.018 |
| (−0.2, 0.167, 0.5) | −0.516 | −0.378 | −0.326 | −0.249 | −0.179 | 0.018 | 0.219 | 0.402 |
| (−0.1, 0.167, 0.5) | −0.406 | −0.368 | −0.353 | −0.249 | −0.175 | 0.018 | 0.165 | 0.238 |
| (0.3, 0, 0.5) | −0.801 | −0.749 | −0.663 | −0.474 | −0.226 | −0.156 | −0.019 | 0.338 |
| (−0.1, 0.333, 0.5) | −0.297 | −0.253 | −0.200 | −0.123 | −0.080 | −0.019 | 0.166 | 0.442 |
| (0.1, 0.5, 0.5) | −0.299 | −0.256 | −0.136 | −0.086 | −0.056 | −0.019 | 0.234 | 0.617 |
| (0, 0.167, 0) | −0.427 | −0.397 | −0.391 | −0.209 | −0.199 | −0.139 | −0.021 | 0.231 |
| (0.3, 0.5, 0) | −0.599 | −0.528 | −0.486 | −0.325 | −0.174 | 0.022 | 0.278 | 0.289 |
| (−0.3, 0.167, 0.5) | −0.626 | −0.527 | −0.459 | −0.376 | −0.345 | −0.022 | 0.256 | 0.387 |
| (0, 0.333, 0) | −0.314 | −0.253 | −0.212 | −0.122 | −0.101 | −0.023 | 0.089 | 0.344 |
| (0.2, 0.5, 0.5) | −0.486 | −0.336 | −0.310 | −0.173 | 0.023 | 0.031 | 0.400 | 0.552 |
| (−0.2, 0.333, 0.5) | −0.498 | −0.336 | −0.265 | −0.166 | 0.024 | 0.030 | 0.417 | 0.573 |
| (−0.2, 0.5, 0.25) | −0.367 | −0.299 | −0.198 | −0.129 | −0.025 | 0.043 | 0.131 | 0.469 |
| (0.3, 0.5, 0.5) | −0.612 | −0.522 | −0.493 | −0.404 | −0.200 | −0.025 | 0.246 | 0.471 |
| (0, 0.333, 0.25) | −0.314 | −0.308 | −0.269 | −0.193 | −0.026 | 0.045 | 0.157 | 0.222 |
| (0, −0.333, 0.25) | −0.317 | −0.312 | −0.266 | −0.197 | −0.026 | 0.049 | 0.157 | 0.221 |
| (−0.3, 0.167, 0.25) | −0.543 | −0.466 | −0.460 | −0.376 | −0.213 | 0.027 | 0.205 | 0.321 |
| (0.2, 0.167, 0.25) | −0.657 | −0.607 | −0.539 | −0.468 | −0.330 | −0.263 | −0.068 | 0.031 |
| (0.1, 0.333, 0.25) | −0.421 | −0.371 | −0.289 | −0.239 | −0.140 | −0.031 | 0.273 | 0.327 |
| (0.5, 0, 0.5) | −0.972 | −0.628 | −0.461 | −0.434 | −0.276 | −0.260 | −0.031 | 0.160 |
| (0.3, 0.167, 0.5) | −0.830 | −0.800 | −0.549 | −0.497 | −0.439 | −0.273 | −0.032 | 0.410 |
| (−0.4, 0.167, 0) | −0.720 | −0.660 | −0.631 | −0.364 | −0.318 | −0.195 | 0.034 | 0.275 |
| (0.1, 0.333, 0.5) | −0.401 | −0.325 | −0.296 | −0.179 | −0.147 | 0.034 | 0.145 | 0.213 |
| (0.2, 0.167, 0.5) | −0.643 | −0.580 | −0.485 | −0.446 | −0.276 | −0.135 | 0.035 | 0.098 |
| (−0.4, 0.333, 0) | −0.841 | −0.612 | −0.422 | −0.190 | −0.147 | −0.060 | 0.036 | 0.090 |
| (0.5, 0.333, 0.5) | −0.911 | −0.711 | −0.653 | −0.405 | −0.264 | −0.163 | −0.036 | 0.184 |
| (0.2, 0.167, 0) | −0.655 | −0.597 | −0.518 | −0.446 | −0.344 | −0.275 | −0.105 | −0.037 |
| (0.4, 0, 0.5) | −0.957 | −0.780 | −0.544 | −0.438 | −0.230 | −0.182 | −0.039 | 0.235 |
| (0.4, 0, 0) | −0.840 | −0.798 | −0.647 | −0.547 | −0.356 | −0.288 | −0.042 | 0.331 |
| (0.4, 0.167, 0.25) | −0.812 | −0.764 | −0.710 | −0.605 | −0.395 | −0.247 | −0.043 | 0.262 |
| (0.1, 0.167, 0.5) | −0.522 | −0.504 | −0.366 | −0.288 | −0.218 | −0.075 | −0.043 | 0.211 |
| (−0.2, −0.333, 0.25) | −0.545 | −0.365 | −0.336 | −0.253 | −0.207 | 0.044 | 0.170 | 0.253 |
| (0.3, 0.333, 0.5) | −0.809 | −0.755 | −0.637 | −0.412 | −0.241 | −0.146 | 0.044 | 0.324 |
| (0.5, 0.167, 0.25) | −0.858 | −0.709 | −0.667 | −0.421 | −0.337 | −0.248 | −0.045 | 0.184 |
| (0, 0.333, 0.5) | −0.297 | −0.277 | −0.235 | −0.202 | −0.135 | −0.103 | 0.045 | 0.176 |
| (0.4, −0.167, 0.25) | −0.742 | −0.697 | −0.620 | −0.504 | −0.262 | −0.159 | −0.049 | 0.226 |
| (0.1, 0, 0.25) | −0.648 | −0.528 | −0.432 | −0.305 | −0.296 | −0.195 | −0.154 | −0.050 |
| (0.1, 0.333, 0) | −0.410 | −0.298 | −0.257 | −0.192 | −0.155 | −0.053 | 0.092 | 0.371 |
| (0, 0, 0) | −0.647 | −0.511 | −0.363 | −0.286 | −0.286 | −0.154 | −0.055 | −0.054 |
| (−0.1, 0.333, 0.25) | −0.315 | −0.269 | −0.253 | −0.233 | 0.054 | 0.063 | 0.079 | 0.434 |
| (0.2, 0.5, 0.25) | −0.511 | −0.497 | −0.293 | −0.190 | 0.056 | 0.078 | 0.446 | 0.538 |
| (0.1, 0, 0.5) | −0.610 | −0.491 | −0.366 | −0.282 | −0.247 | −0.152 | −0.056 | 0.098 |
| (0.4, 0, 0.25) | −0.831 | −0.744 | −0.619 | −0.454 | −0.384 | −0.289 | −0.057 | 0.331 |
| (0.2, 0, 0.25) | −0.678 | −0.599 | −0.526 | −0.426 | −0.321 | −0.270 | −0.059 | 0.078 |
| (0, 0.167, 0.25) | −0.470 | −0.402 | −0.398 | −0.205 | −0.140 | −0.108 | −0.059 | 0.297 |
| (0.4, 0.333, 0.25) | −0.884 | −0.808 | −0.617 | −0.520 | −0.348 | −0.280 | −0.059 | 0.317 |
| (0.4, 0.333, 0.5) | −0.943 | −0.890 | −0.602 | −0.412 | −0.313 | −0.184 | −0.063 | 0.228 |
| (−0.2, 0.167, 0.25) | −0.514 | −0.365 | −0.277 | −0.194 | −0.136 | 0.064 | 0.167 | 0.234 |
| (−0.1, 0.167, 0.25) | −0.384 | −0.364 | −0.304 | −0.278 | −0.186 | −0.065 | 0.177 | 0.239 |
| (0, −0.167, 0.25) | −0.476 | −0.402 | −0.398 | −0.205 | −0.140 | −0.099 | −0.066 | 0.300 |
| (−0.3, −0.333, 0.25) | −0.827 | −0.792 | −0.647 | −0.407 | −0.280 | −0.070 | 0.128 | 0.308 |
| (−0.1, −0.167, 0.25) | −0.514 | −0.457 | −0.436 | −0.296 | −0.227 | −0.149 | −0.070 | 0.123 |
| (0.2, 0, 0.5) | −0.667 | −0.603 | −0.485 | −0.410 | −0.256 | −0.108 | 0.070 | 0.083 |
| (0.1, 0.167, 0.25) | −0.538 | −0.515 | −0.457 | −0.314 | −0.232 | −0.180 | −0.072 | 0.090 |
| (0.4, −0.333, 0.25) | −0.854 | −0.776 | −0.548 | −0.194 | −0.149 | −0.127 | 0.073 | 0.125 |
| (0.3, 0.5, 0.25) | −0.632 | −0.575 | −0.542 | −0.426 | −0.296 | −0.075 | 0.312 | 0.378 |
| (−0.4, 0.167, 0.5) | −0.736 | −0.623 | −0.539 | −0.455 | −0.257 | −0.246 | 0.075 | 0.291 |
| (−0.4, 0.333, 0.5) | −0.828 | −0.781 | −0.551 | −0.264 | −0.140 | −0.092 | 0.076 | 0.302 |
| (0.3, −0.333, 0.25) | −0.694 | −0.637 | −0.545 | −0.440 | 0.077 | 0.099 | 0.424 | 0.440 |
| (−0.2, 0.333, 0) | −0.489 | −0.343 | −0.232 | −0.079 | 0.179 | 0.201 | 0.232 | 0.347 |
| (0.2, 0.5, 0) | −0.481 | −0.361 | −0.227 | −0.079 | 0.120 | 0.148 | 0.216 | 0.355 |
| (−0.1, 0.5, 0.25) | −0.285 | −0.262 | −0.247 | −0.207 | 0.081 | 0.114 | 0.123 | 0.614 |
| (0.5, −0.333, 0.25) | −0.900 | −0.783 | −0.731 | −0.436 | −0.290 | −0.193 | −0.108 | 0.081 |
| (−0.1, 0.333, 0) | −0.341 | −0.334 | −0.238 | −0.173 | 0.082 | 0.124 | 0.177 | 0.501 |
| (0.1, −0.333, 0.25) | −0.409 | −0.302 | −0.265 | −0.247 | 0.083 | 0.095 | 0.341 | 0.451 |
| (−0.3, 0.167, 0) | −0.559 | −0.545 | −0.536 | −0.473 | −0.155 | −0.085 | 0.303 | 0.321 |
| (0.4, 0.167, 0) | −0.886 | −0.830 | −0.754 | −0.624 | −0.475 | −0.267 | −0.089 | 0.165 |
| (0.5, −0.167, 0.25) | −0.910 | −0.743 | −0.737 | −0.408 | −0.328 | −0.229 | −0.089 | 0.119 |
| (−0.4, −0.333, 0.25) | −0.922 | −0.848 | −0.757 | −0.511 | −0.263 | −0.197 | −0.090 | 0.218 |
| (0.4, 0.333, 0) | −0.891 | −0.809 | −0.753 | −0.630 | −0.324 | −0.245 | −0.091 | 0.252 |
| (0.2, −0.333, 0.25) | −0.522 | −0.504 | −0.271 | −0.194 | 0.092 | 0.101 | 0.483 | 0.541 |
| (−0.3, 0.5, 0.25) | −0.532 | −0.513 | −0.378 | −0.276 | −0.186 | 0.093 | 0.137 | 0.288 |
| (0.4, 0.167, 0.5) | −0.855 | −0.814 | −0.675 | −0.592 | −0.318 | −0.229 | −0.094 | 0.257 |
| (0, 0, 0.5) | −0.563 | −0.367 | −0.336 | −0.282 | −0.282 | −0.151 | 0.095 | 0.096 |
| (0.4, 0.5, 0) | −0.807 | −0.715 | −0.632 | −0.459 | −0.362 | −0.116 | −0.096 | 0.369 |
| (−0.4, 0.5, 0.25) | −0.823 | −0.675 | −0.519 | −0.459 | −0.381 | −0.155 | 0.098 | 0.273 |
| (0.3, −0.167, 0.25) | −0.638 | −0.571 | −0.527 | −0.475 | −0.408 | −0.098 | 0.270 | 0.374 |
| (0.5, 0.333, 0.25) | −0.880 | −0.707 | −0.654 | −0.465 | −0.271 | −0.247 | −0.099 | 0.227 |
| (0.1, −0.167, 0.25) | −0.433 | −0.365 | −0.359 | −0.318 | −0.190 | −0.102 | 0.189 | 0.359 |
| (0.5, 0.5, 0.5) | −0.975 | −0.703 | −0.538 | −0.366 | −0.258 | −0.168 | −0.106 | 0.177 |
| (0.2, −0.167, 0.25) | −0.525 | −0.472 | −0.389 | −0.295 | −0.207 | −0.109 | 0.215 | 0.390 |
| (−0.2, 0.167, 0) | −0.499 | −0.435 | −0.306 | −0.221 | −0.178 | −0.111 | 0.258 | 0.307 |
| (0.5, 0.333, 0) | −0.872 | −0.748 | −0.717 | −0.526 | −0.309 | −0.239 | −0.180 | 0.111 |
| (0.1, 0, 0) | −0.642 | −0.515 | −0.469 | −0.327 | −0.317 | −0.202 | −0.168 | −0.120 |
| (−0.3, 0.333, 0) | −0.610 | −0.548 | −0.390 | −0.211 | 0.123 | 0.129 | 0.273 | 0.353 |
| (0.5, 0, 0.25) | −0.859 | −0.749 | −0.563 | −0.477 | −0.303 | −0.276 | −0.123 | 0.180 |
| (0.5, 0.167, 0) | −0.880 | −0.753 | −0.720 | −0.505 | −0.351 | −0.241 | −0.152 | 0.125 |
| (0.2, 0.333, 0) | −0.528 | −0.417 | −0.402 | −0.287 | −0.239 | −0.125 | 0.174 | 0.234 |
| (−0.3, 0, 0.25) | −0.880 | −0.781 | −0.685 | −0.413 | −0.255 | −0.218 | 0.125 | 0.290 |
| (0.2, 0.333, 0.25) | −0.557 | −0.465 | −0.392 | −0.360 | −0.244 | −0.185 | 0.135 | 0.320 |
| (0.3, 0.333, 0) | −0.796 | −0.765 | −0.674 | −0.495 | −0.364 | −0.143 | 0.246 | 0.286 |
| (0.1, 0.5, 0.25) | −0.339 | −0.308 | −0.260 | −0.246 | 0.147 | 0.166 | 0.378 | 0.607 |
| (0.5, 0.5, 0.25) | −0.869 | −0.734 | −0.628 | −0.459 | −0.284 | −0.233 | −0.147 | 0.156 |
| (−0.4, −0.167, 0.25) | −0.888 | −0.817 | −0.773 | −0.574 | −0.467 | −0.220 | −0.153 | 0.176 |
| (0, 0.5, 0.25) | −0.362 | −0.344 | −0.166 | −0.161 | 0.179 | 0.192 | 0.194 | 0.726 |
| (0, 0.5, 0) | −0.451 | −0.332 | −0.167 | −0.162 | 0.191 | 0.286 | 0.310 | 0.647 |
| (0.5, 0.5, 0) | −0.829 | −0.768 | −0.699 | −0.546 | −0.348 | −0.294 | −0.198 | 0.165 |
| (0.4, 0.5, 0.5) | −0.791 | −0.737 | −0.538 | −0.426 | −0.346 | −0.227 | 0.167 | 0.199 |
| (0.3, 0.167, 0.25) | −0.887 | −0.865 | −0.570 | −0.522 | −0.467 | −0.258 | 0.177 | 0.275 |
| (0.5, 0, 0) | −0.808 | −0.788 | −0.631 | −0.575 | −0.346 | −0.319 | −0.184 | 0.180 |
| (0.1, 0.5, 0) | −0.346 | −0.280 | −0.247 | −0.236 | 0.180 | 0.249 | 0.275 | 0.540 |
| (−0.1, 0.167, 0) | −0.388 | −0.373 | −0.340 | −0.289 | −0.202 | −0.185 | 0.205 | 0.239 |
| (0.3, 0.167, 0) | −0.923 | −0.853 | −0.622 | −0.522 | −0.502 | −0.276 | 0.190 | 0.212 |

For the density VASP printed:

```
       N       E                     dE             d eps       ncg     rms          rms(c)
DAV:   1    -0.178249181406E+04   -0.17825E+04   -0.21754E+01 37815   0.217E+01    0.158E+02
DAV:   2    -0.178222312953E+04    0.26868E+00   -0.84993E+00 41730   0.144E+01    0.978E+01
DAV:   3    -0.178953103424E+04   -0.73079E+01   -0.29852E+01 43410   0.311E+01    0.162E+01
DAV:   4    -0.178160428991E+04    0.79267E+01   -0.22308E+01 40485   0.153E+01    0.575E+00
DAV:   5    -0.178189288183E+04   -0.28859E+00   -0.34388E+00 39105   0.547E+00    0.129E+01
DAV:   6    -0.178196610077E+04   -0.73219E-01   -0.74451E-01 40740   0.144E+00    0.145E+01
DAV:   7    -0.178199356125E+04   -0.27460E-01   -0.88417E-02 45930   0.842E-01    0.158E+01
DAV:   8    -0.178195357480E+04    0.39986E-01   -0.57835E-02 41340   0.880E-01    0.119E+01
DAV:   9    -0.178195324719E+04    0.32761E-03   -0.47440E-02 38505   0.107E+00    0.194E+01
DAV:  10    -0.178199584022E+04   -0.42593E-01   -0.11161E-01 39420   0.201E+00    0.274E+01
DAV:  11    -0.178199215353E+04    0.36867E-02   -0.23551E-02 40965   0.358E-01    0.269E+01
DAV:  12    -0.178196315863E+04    0.28995E-01   -0.16528E-02 38670   0.880E-01    0.238E+01
DAV:  13    -0.178198894762E+04   -0.25789E-01   -0.31173E-02 39210   0.222E+00    0.245E+01
DAV:  14    -0.178196671103E+04    0.22237E-01   -0.79559E-01 41070   0.870E+00    0.104E+01
DAV:  15    -0.178214515898E+04   -0.17845E+00   -0.63924E-01 40050   0.399E+00    0.220E+01
DAV:  16    -0.178210188891E+04    0.43270E-01   -0.14547E-01 38385   0.135E+00    0.201E+01
DAV:  17    -0.178208601228E+04    0.15877E-01   -0.10856E-02 44745   0.361E-01    0.192E+01
DAV:  18    -0.178209243008E+04   -0.64178E-02   -0.26650E-03 34185   0.170E-01    0.196E+01
DAV:  19    -0.178206699391E+04    0.25436E-01   -0.50430E-03 41940   0.508E-01    0.189E+01
DAV:  20    -0.178195895202E+04    0.10804E+00   -0.12705E-01 40725   0.260E+00    0.121E+01
DAV:  21    -0.178194273645E+04    0.16216E-01   -0.69071E-02 43200   0.126E+00    0.828E+00
DAV:  22    -0.178194594908E+04   -0.32126E-02   -0.14244E-02 38220   0.315E-01    0.840E+00
DAV:  23    -0.178194544778E+04    0.50130E-03   -0.90196E-04 31455   0.983E-02    0.836E+00
DAV:  24    -0.178194441576E+04    0.10320E-02   -0.13210E-03 33345   0.350E-01    0.798E+00
DAV:  25    -0.178194082216E+04    0.35936E-02   -0.15185E-03 34680   0.156E-01    0.714E+00
DAV:  26    -0.178194024160E+04    0.58056E-03   -0.13835E-04 19230   0.125E-01    0.706E+00
DAV:  27    -0.178192833015E+04    0.11911E-01   -0.13504E-02 40305   0.104E+00    0.461E+00
DAV:  28    -0.178193086285E+04   -0.25327E-02   -0.42059E-03 39090   0.218E-01    0.535E+00
DAV:  29    -0.178192979875E+04    0.10641E-02   -0.12341E-03 33465   0.287E-01    0.545E+00
DAV:  30    -0.178192513902E+04    0.46597E-02   -0.35251E-03 32790   0.280E-01    0.475E+00
DAV:  31    -0.178192339041E+04    0.17486E-02   -0.26481E-03 37455   0.321E-01    0.439E+00
DAV:  32    -0.178192134329E+04    0.20471E-02   -0.28968E-03 37395   0.339E-01    0.306E+00
DAV:  33    -0.178192033904E+04    0.10042E-02   -0.15383E-03 35835   0.284E-01    0.235E+00
DAV:  34    -0.178191996950E+04    0.36955E-03   -0.86797E-04 29040   0.200E-01    0.184E+00
DAV:  35    -0.178191973878E+04    0.23072E-03   -0.11827E-03 31635   0.147E-01    0.112E+00
DAV:  36    -0.178191967757E+04    0.61207E-04   -0.84411E-04 30945   0.157E-01    0.459E-01
DAV:  37    -0.178191972048E+04   -0.42912E-04   -0.21763E-04 19995   0.897E-02    0.225E-01
DAV:  38    -0.178191977586E+04   -0.55378E-04   -0.25218E-04 19500   0.502E-02    0.107E-01
DAV:  39    -0.178191975486E+04    0.21006E-04   -0.68869E-05 16500   0.461E-02    0.108E-01
DAV:  40    -0.178191973532E+04    0.19534E-04   -0.32243E-05 15375   0.483E-02    0.101E-01
DAV:  41    -0.178191975397E+04   -0.18647E-04   -0.43969E-05 15105   0.280E-02    0.521E-02
DAV:  42    -0.178191976114E+04   -0.71681E-05   -0.46276E-05 14880   0.183E-02
   1 F= -.17819198E+04 E0= -.17818854E+04  d E =-.687021E-01
```

### The Fermi surface

Counting the electrons on the fine mesh at 300 K puts the Fermi level +2 meV from VASP's. The sheets are:

| Band | Share of the zone filled | States per eV and cell | Speed (10⁶ m/s) | Width (eV) |
| --- | --- | --- | --- | --- |
| 371 | 0.871 | 1.70 | 0.41 | 0.69 |
| 372 | 0.754 | 3.69 | 0.29 | 0.62 |
| 373 | 0.333 | 4.09 | 0.36 | 0.73 |
| 374 | 0.042 | 0.888 | 0.41 | 0.85 |

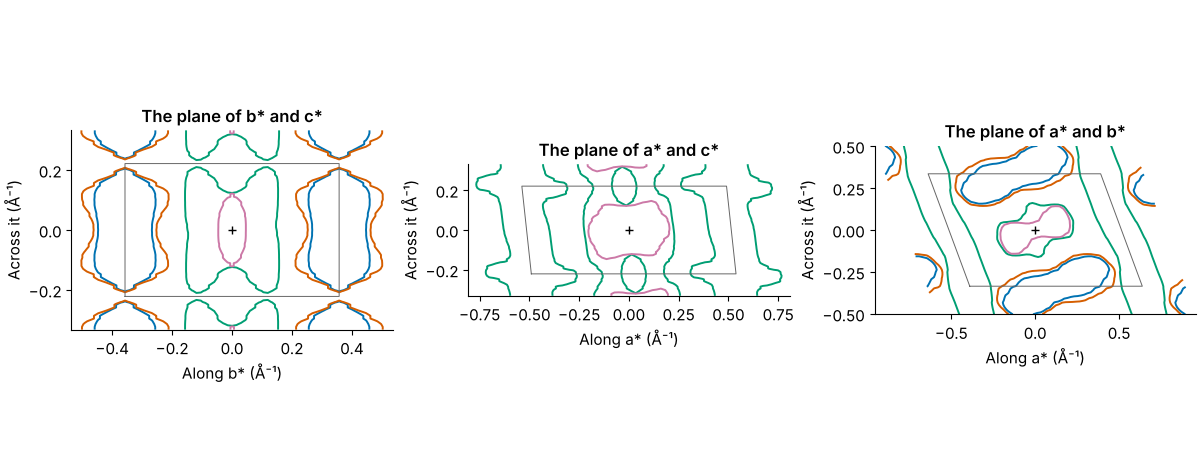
The Fermi surface of LuGa2W3 (S3), cut by three planes through Γ, which the cross marks. The grey outline is one cell of the reciprocal lattice, whose a*, b* and c* lie along the Cartesian directions (0.93, −0.35, −0.11), (0.00, 1.00, 0.00) and (0.00, 0.00, 1.00). Colours tell the bands apart.

### Conduction

With one time τ between collisions, σ/τ = e² ∑ vv (−∂f/∂E) over a unit volume. At 300 K, in 10¹⁹ S/(m s), it is:

```
    9.755     0.093    -0.144
    0.093    11.715     0.060
   -0.144     0.060     3.565
```

Each principal value gives a plasma energy ħ√(σ/τε₀). With one free path λ instead, σ/λ is the same sum with each term over its speed. In 10¹⁴ S/m² it is:

```
    2.407     0.048    -0.084
    0.048     2.989    -0.006
   -0.084    -0.006     1.155
```

4 bands cross the Fermi level, with 0.22 states per eV and atom and a root mean square speed of 0.35×10⁶ m/s. The unscreened plasma energies along the principal axes are 1.3, 2.2 and 2.4 eV. The product of the resistivity and the free path is 46×10⁻¹⁶ Ω m², the inverse of the mean σ/λ, which is for grains side by side.

| T (K) | Fermi level (meV) | States per eV and atom | σ/τ (S/(m s)) | σ/τ on the coarser mesh | S (μV/K) | S on the coarser mesh |
| --- | --- | --- | --- | --- | --- | --- |
| 300 | +2 | 0.218 | 8.34×10¹⁹ | 3.74×10¹⁹ | −3.1 | −2.1 |
| 600 | +5 | 0.226 | 7.97×10¹⁹ | 3.65×10¹⁹ | −4.8 | +4.1 |
| 900 | +11 | 0.243 | 7.75×10¹⁹ | 3.64×10¹⁹ | −3.6 | +13.5 |

### Limits

With the bands that adjoin them, those at the Fermi level span at least 2.3 eV. A large cell folds its bands, so one band's width doesn't show that the electrons are localised. Two bands touch within 0.1 eV of the Fermi level. The Fourier series rounds that crossing, which tends to make the density of states too high and the speeds too low. Spin–orbit coupling, which is strong on W, may split bands and reshape the sheets. A mesh twice as coarse, on the same density, changes the mean σ/τ by 55%, and a Fourier series smooths the places where bands cross. Spin–orbit coupling is left out. The time between collisions wasn't calculated, since that needs the coupling to phonons, so no resistivity is predicted. One time for all carriers often gives a metal's Seebeck coefficient the wrong sign.

## Electron–phonon coupling and superconductivity of LuGa2W3 in polymorph S3

Structure: S3 (P-1), 48 atoms

Phonons scatter a metal's electrons between states at the Fermi level, and the strength λ of that scattering sets their extra mass and whether they pair. It is λ = N Σ ⟨|∂H/∂q|²⟩/ω², summed over the modes of a supercell, where N is its density of states for one spin, q is a mode's mass-weighted amplitude, and the mean is over pairs of states at the Fermi level.

The modes are sorted by frequency into groups. A group's modes are displaced together, each by A/ω with a random sign, so that the mean square change ΔH of the Hamiltonian is A² times the group's sum, apart from cross terms that average out over patterns of signs. A is set so that no atom moves by more than 0.04 Å. VASP calculates each arrangement forward and reversed. Its Hamiltonian is rebuilt among the states at rest within 2 eV of the Fermi level, from its levels and the overlaps of the smooth orbitals, and ΔH is half the difference of the two.

Gaussians stand for the Fermi surface, and their width is their standard deviation. S is the weighted sum of |ΔH|² over pairs of different states, and P their weight. Pairs that lie too close in wave vector for the supercell to tell apart have the rest of the weight, n² − P, where n is the mesh's own density of states. They take D, the variance of the states' own shifts. So the mean square is [S + (n² − P) D]/n², or S/P where P exceeds n².

The modes are those of the learned potential PET-MAD. The same runs correct their stiffness: r is DFT's restoring work on a group, −Σ F·u over the atoms' forces and displacements, over the potential's, which is A² for each mode. A group's coupling is then λ = N × mean square/(A² r), and its frequency is the potential's times √r.

### The density of states

The electron density of the primitive cell of 48 atoms was converged on a mesh of 4×3×2, in r²SCAN+rVV10:

```
ENCUT = 500
EDIFF = 4.8e-06
NBANDS = 416
ISMEAR = 0
SIGMA = 0.15
METAGGA = R2SCAN
LUSE_VDW = True
BPARAM = 11.95
CPARAM = 0.0093
ISYM = -1
```

```
       N       E                     dE             d eps       ncg     rms          rms(c)
DAV:   1    -0.186113501908E+04   -0.18611E+04   -0.23005E+02 15735   0.608E+01    0.494E+01
DAV:   2    -0.206697425926E+04   -0.20584E+03   -0.28407E+03 15705   0.163E+02    0.130E+02
DAV:   3    -0.171835523191E+04    0.34862E+03   -0.13006E+03 15270   0.527E+01    0.338E+01
DAV:   4    -0.175556109938E+04   -0.37206E+02   -0.46241E+02 15105   0.245E+01    0.151E+02
DAV:   5    -0.176175919793E+04   -0.61981E+01   -0.52994E+01 14715   0.101E+01    0.161E+02
DAV:   6    -0.176300954138E+04   -0.12503E+01   -0.49120E+00 18090   0.392E+00    0.162E+02
DAV:   7    -0.176244516400E+04    0.56438E+00   -0.78081E-01 15660   0.252E+00    0.163E+02
DAV:   8    -0.176062082619E+04    0.18243E+01   -0.11208E+01 15930   0.164E+01    0.175E+02
DAV:   9    -0.176388059036E+04   -0.32598E+01   -0.37674E+01 13455   0.204E+01    0.334E+02
DAV:  10    -0.176580682014E+04   -0.19262E+01   -0.79651E+00 15105   0.817E+00    0.344E+02
DAV:  11    -0.176420481846E+04    0.16020E+01   -0.10529E+00 14640   0.307E+00    0.330E+02
DAV:  12    -0.176128578706E+04    0.29190E+01   -0.98691E-01 15090   0.510E+00    0.281E+02
DAV:  13    -0.176203564350E+04   -0.74986E+00   -0.16474E+01 14700   0.144E+01    0.155E+02
DAV:  14    -0.176237334447E+04   -0.33770E+00   -0.34928E+00 17010   0.496E+00    0.130E+02
DAV:  15    -0.176248618216E+04   -0.11284E+00   -0.54542E-01 16800   0.393E+00    0.113E+02
DAV:  16    -0.176285688632E+04   -0.37070E+00   -0.28157E-01 15045   0.442E+00    0.118E+02
DAV:  17    -0.176239192651E+04    0.46496E+00   -0.21667E-01 15390   0.269E+00    0.100E+02
DAV:  18    -0.176190689521E+04    0.48503E+00   -0.28850E-01 14730   0.216E+00    0.852E+01
DAV:  19    -0.176175895994E+04    0.14794E+00   -0.95720E-02 15045   0.854E-01    0.783E+01
DAV:  20    -0.176153674570E+04    0.22221E+00   -0.74582E-02 14535   0.108E+00    0.714E+01
DAV:  21    -0.176121607922E+04    0.32067E+00   -0.17386E-01 14775   0.168E+00    0.577E+01
DAV:  22    -0.176118171983E+04    0.34359E-01   -0.72165E-02 15765   0.109E+00    0.531E+01
DAV:  23    -0.176118761341E+04   -0.58936E-02   -0.90159E-03 15375   0.235E-01    0.528E+01
DAV:  24    -0.176118576728E+04    0.18461E-02   -0.11937E-03 17565   0.146E-01    0.529E+01
DAV:  25    -0.176117428508E+04    0.11482E-01   -0.56494E-04 13305   0.100E-01    0.523E+01
DAV:  26    -0.176091747690E+04    0.25681E+00   -0.20123E-01 14235   0.156E+00    0.377E+01
DAV:  27    -0.176086839601E+04    0.49081E-01   -0.73349E-02 16380   0.109E+00    0.305E+01
DAV:  28    -0.176084905416E+04    0.19342E-01   -0.15069E-02 16335   0.383E-01    0.278E+01
DAV:  29    -0.176080853195E+04    0.40522E-01   -0.23456E-02 14130   0.749E-01    0.221E+01
DAV:  30    -0.176075293985E+04    0.55592E-01   -0.87073E-02 14865   0.118E+00    0.115E+01
DAV:  31    -0.176074569197E+04    0.72479E-02   -0.34217E-02 15510   0.505E-01    0.712E+00
DAV:  32    -0.176074251219E+04    0.31798E-02   -0.50819E-03 15405   0.252E-01    0.521E+00
DAV:  33    -0.176074013767E+04    0.23745E-02   -0.51342E-03 15900   0.411E-01    0.329E+00
DAV:  34    -0.176074016086E+04   -0.23194E-04   -0.11204E-03 16500   0.197E-01    0.207E+00
DAV:  35    -0.176074004069E+04    0.12017E-03   -0.43752E-04 15360   0.122E-01    0.184E+00
DAV:  36    -0.176073989447E+04    0.14622E-03   -0.71658E-04 15645   0.811E-02    0.139E+00
DAV:  37    -0.176073952386E+04    0.37062E-03   -0.35665E-04 14295   0.758E-02    0.904E-01
DAV:  38    -0.176073929870E+04    0.22516E-03   -0.32532E-04 14070   0.105E-01    0.357E-01
DAV:  39    -0.176073925685E+04    0.41848E-04   -0.15490E-04 15555   0.675E-02    0.145E-01
DAV:  40    -0.176073926471E+04   -0.78664E-05   -0.37131E-05 12105   0.265E-02    0.217E-01
DAV:  41    -0.176073925428E+04    0.10430E-04   -0.10573E-05  7725   0.174E-02    0.223E-01
DAV:  42    -0.176073921903E+04    0.35254E-04   -0.64840E-06  6870   0.279E-02    0.163E-01
DAV:  43    -0.176073918694E+04    0.32091E-04   -0.52242E-06  6300   0.232E-02    0.879E-02
DAV:  44    -0.176073916960E+04    0.17335E-04   -0.84371E-06  7485   0.141E-02    0.553E-02
DAV:  45    -0.176073917030E+04   -0.70018E-06   -0.30708E-06  6135   0.787E-03
   1 F= -.17607392E+04 E0= -.17606735E+04  d E =-.131247E+00
 E-fermi :   9.0679
```

With that density and the kinetic-energy density held, the levels were found again on a mesh of 8×6×4, where the electrons fill them to 9.0793 eV. That mesh gives:

| Gaussians' width (eV) | States per eV, spin and cell at the Fermi level |
| --- | --- |
| 0.05 | 6.2205 |
| 0.1 | 5.8290 |
| 0.15 | 6.1589 |
| 0.2 | 6.5452 |
| 0.3 | 7.2323 |

With Gaussians of 0.1 eV, from −1 to +1 eV about the Fermi level in steps of 0.05 eV, it is:

```
16.817 16.337 15.386 14.172 13.027 12.189 11.650 11.254 10.919 10.683 10.579 10.571 10.580 10.480 10.099 9.339 8.304 7.268 6.492 6.050 5.829 5.699 5.629 5.645 5.746 5.886 6.033 6.193 6.408 6.752 7.310 8.122 9.147 10.275 11.363 12.267 12.879 13.187 13.309 13.417 13.599
```

λ and the Sommerfeld coefficient take the density of states at 0.15 eV, 0.257 per eV and atom. The carriers' calculation, which interpolates the bands, has 0.218 at 300 K, a difference that isn't counted in the bars.

### The main supercell, of 48 atoms

Its vectors are 6.57, 9.40 and 14.29 Å long. The potential's phonons, in THz, are:

```
1.59 1.61 1.70 1.77 1.92 1.95 2.00 2.12 2.18 2.20 2.21 2.30 2.37 2.46 2.58 2.61
2.65 2.72 2.72 2.73 2.75 2.81 2.85 2.89 2.94 2.95 3.00 3.05 3.06 3.18 3.24 3.26
3.31 3.35 3.38 3.40 3.46 3.50 3.54 3.56 3.58 3.59 3.61 3.61 3.69 3.70 3.70 3.71
3.73 3.75 3.76 3.80 3.81 3.82 3.83 3.91 3.93 3.94 3.95 3.96 3.97 3.98 4.01 4.03
4.05 4.07 4.10 4.12 4.14 4.20 4.21 4.23 4.24 4.25 4.33 4.36 4.38 4.39 4.41 4.43
4.45 4.47 4.49 4.51 4.55 4.61 4.79 4.79 4.80 4.86 4.87 4.90 4.91 4.99 4.99 5.22
5.23 5.26 5.26 5.29 5.30 5.41 5.41 5.43 5.44 5.45 5.46 5.48 5.51 5.53 5.56 5.58
5.63 5.66 5.74 5.77 5.82 5.83 5.84 5.91 5.97 5.97 6.00 6.12 6.37 6.40 6.64 6.66
6.67 6.69 6.99 7.05 7.19 7.86 7.88 7.91 7.92 7.93 7.94 8.01 8.02
```

| Group | Modes | From (THz) | To (THz) | Geometric mean (THz) | Share on Ga | Share on Lu | Share on W |
| --- | --- | --- | --- | --- | --- | --- | --- |
| 1 | 13 | 1.59 | 2.37 | 1.98 | 0.44 | 0.42 | 0.14 |
| 2 | 23 | 2.46 | 3.40 | 2.94 | 0.23 | 0.41 | 0.36 |
| 3 | 50 | 3.46 | 4.61 | 4.00 | 0.18 | 0.12 | 0.69 |
| 4 | 38 | 4.79 | 6.12 | 5.41 | 0.35 | 0.05 | 0.60 |
| 5 | 17 | 6.37 | 8.02 | 7.27 | 0.83 | 0.02 | 0.15 |

At rest, on a 4×3×2 mesh of 12 distinct wave vectors, VASP gave the lines below. Each batch of displaced runs had its own run at rest, so n and P can differ in their last digits from those shown.

```
       N       E                     dE             d eps       ncg     rms          rms(c)
DAV:   1    -0.184399485784E+04   -0.18440E+04   -0.19970E+02 15630   0.583E+01    0.490E+01
DAV:   2    -0.203885428381E+04   -0.19486E+03   -0.23779E+03 15855   0.149E+02    0.125E+02
DAV:   3    -0.172708499102E+04    0.31177E+03   -0.10691E+03 15420   0.489E+01    0.341E+01
DAV:   4    -0.175635212495E+04   -0.29267E+02   -0.35261E+02 15405   0.248E+01    0.145E+02
DAV:   5    -0.176151441334E+04   -0.51623E+01   -0.43265E+01 13950   0.109E+01    0.160E+02
DAV:   6    -0.176221662122E+04   -0.70221E+00   -0.43593E+00 18195   0.325E+00    0.161E+02
DAV:   7    -0.176224754452E+04   -0.30923E-01   -0.47320E-01 16830   0.173E+00    0.159E+02
DAV:   8    -0.176163542666E+04    0.61212E+00   -0.44691E+00 15735   0.110E+01    0.129E+02
DAV:   9    -0.176137317920E+04    0.26225E+00   -0.88709E+00 16800   0.104E+01    0.115E+02
DAV:  10    -0.176159934653E+04   -0.22617E+00   -0.32708E+00 15270   0.942E+00    0.111E+02
DAV:  11    -0.176177905277E+04   -0.17971E+00   -0.94177E-01 15120   0.252E+00    0.109E+02
DAV:  12    -0.176182812681E+04   -0.49074E-01   -0.18745E-01 16020   0.194E+00    0.103E+02
DAV:  13    -0.176192203823E+04   -0.93911E-01   -0.88214E-02 16335   0.106E+00    0.986E+01
DAV:  14    -0.176197395121E+04   -0.51913E-01   -0.56240E-02 15990   0.109E+00    0.919E+01
DAV:  15    -0.176192383593E+04    0.50115E-01   -0.55208E-02 16230   0.176E+00    0.842E+01
DAV:  16    -0.176178903938E+04    0.13480E+00   -0.64345E-02 16350   0.194E+00    0.751E+01
DAV:  17    -0.176131405575E+04    0.47498E+00   -0.28160E-01 15930   0.275E+00    0.578E+01
DAV:  18    -0.176126287384E+04    0.51182E-01   -0.36933E-01 16830   0.409E+00    0.547E+01
DAV:  19    -0.176132964185E+04   -0.66768E-01   -0.10189E-01 15780   0.716E-01    0.546E+01
DAV:  20    -0.176133078687E+04   -0.11450E-02   -0.10565E-02 17850   0.178E-01    0.549E+01
DAV:  21    -0.176135197160E+04   -0.21185E-01   -0.52804E-03 15690   0.357E-01    0.569E+01
DAV:  22    -0.176121457409E+04    0.13740E+00   -0.64341E-02 14100   0.131E+00    0.538E+01
DAV:  23    -0.176124781675E+04   -0.33243E-01   -0.53003E-02 16500   0.112E+00    0.535E+01
DAV:  24    -0.176119692596E+04    0.50891E-01   -0.10538E-02 15840   0.484E-01    0.509E+01
DAV:  25    -0.176100509192E+04    0.19183E+00   -0.11199E-01 15540   0.118E+00    0.417E+01
DAV:  26    -0.176092517419E+04    0.79918E-01   -0.72379E-02 15570   0.757E-01    0.337E+01
DAV:  27    -0.176079235530E+04    0.13282E+00   -0.18417E-01 14475   0.150E+00    0.211E+01
DAV:  28    -0.176077179422E+04    0.20561E-01   -0.71935E-02 15120   0.104E+00    0.164E+01
DAV:  29    -0.176076526306E+04    0.65312E-02   -0.11339E-02 16830   0.358E-01    0.153E+01
DAV:  30    -0.176076313771E+04    0.21253E-02   -0.32781E-03 14925   0.156E-01    0.146E+01
DAV:  31    -0.176076012116E+04    0.30166E-02   -0.28658E-03 14895   0.407E-01    0.144E+01
DAV:  32    -0.176075726541E+04    0.28557E-02   -0.22265E-03 16755   0.187E-01    0.143E+01
DAV:  33    -0.176075805935E+04   -0.79395E-03   -0.31636E-03 15855   0.237E-01    0.132E+01
DAV:  34    -0.176075377547E+04    0.42839E-02   -0.77996E-03 16020   0.364E-01    0.138E+01
DAV:  35    -0.176075729245E+04   -0.35170E-02   -0.37544E-03 15810   0.245E-01    0.131E+01
DAV:  36    -0.176075634852E+04    0.94393E-03   -0.57273E-04 14325   0.109E-01    0.133E+01
DAV:  37    -0.176075645331E+04   -0.10479E-03   -0.62098E-04 16485   0.928E-02    0.134E+01
DAV:  38    -0.176075441336E+04    0.20399E-02   -0.22004E-03 15870   0.328E-01    0.131E+01
DAV:  39    -0.176074571672E+04    0.86966E-02   -0.27451E-02 15825   0.105E+00    0.792E+00
DAV:  40    -0.176074225195E+04    0.34648E-02   -0.30174E-02 16440   0.724E-01    0.603E+00
DAV:  41    -0.176074156403E+04    0.68792E-03   -0.44650E-03 14760   0.267E-01    0.543E+00
DAV:  42    -0.176074158552E+04   -0.21485E-04   -0.47873E-04 15810   0.471E-02    0.532E+00
DAV:  43    -0.176074164681E+04   -0.61288E-04   -0.40222E-05 12180   0.252E-02    0.534E+00
DAV:  44    -0.176074143635E+04    0.21046E-03   -0.48316E-05  9960   0.608E-02    0.526E+00
DAV:  45    -0.176074111630E+04    0.32005E-03   -0.45459E-04 14985   0.193E-01    0.522E+00
DAV:  46    -0.176074090646E+04    0.20984E-03   -0.15658E-03 15090   0.400E-01    0.523E+00
DAV:  47    -0.176074039193E+04    0.51453E-03   -0.38573E-03 15795   0.402E-01    0.332E+00
DAV:  48    -0.176074046815E+04   -0.76225E-04   -0.17069E-03 16695   0.213E-01    0.288E+00
DAV:  49    -0.176074150350E+04   -0.10353E-02   -0.14354E-03 16200   0.191E-01    0.332E+00
DAV:  50    -0.176074200091E+04   -0.49741E-03   -0.55480E-04 16230   0.187E-01    0.352E+00
DAV:  51    -0.176074032548E+04    0.16754E-02   -0.10699E-03 14775   0.433E-01    0.214E+00
DAV:  52    -0.176074002364E+04    0.30184E-03   -0.89475E-04 15870   0.301E-01    0.163E+00
DAV:  53    -0.176074000157E+04    0.22067E-04   -0.42537E-04 14850   0.738E-02    0.153E+00
DAV:  54    -0.176073996286E+04    0.38711E-04   -0.80855E-05 13050   0.389E-02    0.140E+00
DAV:  55    -0.176073974329E+04    0.21958E-03   -0.20513E-04 15030   0.221E-01    0.101E+00
DAV:  56    -0.176073963044E+04    0.11285E-03   -0.12648E-04 15930   0.118E-01    0.729E-01
DAV:  57    -0.176073945204E+04    0.17840E-03   -0.19835E-04 13665   0.172E-01    0.316E-01
DAV:  58    -0.176073948043E+04   -0.28391E-04   -0.13921E-04 14865   0.983E-02    0.366E-01
DAV:  59    -0.176073928974E+04    0.19069E-03   -0.64269E-05 13050   0.802E-02    0.142E-01
DAV:  60    -0.176073921629E+04    0.73447E-04   -0.48040E-05 12855   0.828E-02    0.184E-01
DAV:  61    -0.176073917236E+04    0.43930E-04   -0.25863E-05 12105   0.408E-02    0.243E-01
DAV:  62    -0.176073916228E+04    0.10085E-04   -0.34521E-05 10575   0.106E-01    0.109E-01
DAV:  63    -0.176073917754E+04   -0.15267E-04   -0.40988E-05 12570   0.392E-02    0.763E-02
DAV:  64    -0.176073918836E+04   -0.10820E-04   -0.15131E-05  8235   0.356E-02    0.228E-02
DAV:  65    -0.176073918830E+04    0.69529E-07   -0.55889E-06  6270   0.104E-02
   1 F= -.17607392E+04 E0= -.17606736E+04  d E =-.131244E+00
 E-fermi :   9.0679
```

The root mean square force is 0.025 eV/Å. The levels within 0.45 eV of the Fermi level, measured from it, are:

```
(0.125, −0.333, −0.25): −0.371 −0.313 −0.286 −0.237 −0.217 0.052 0.062 0.081
(0.125, −0.333, 0.25): −0.314 −0.252 −0.236 0.094 0.101 0.410
(0.125, 0, −0.25): −0.393 −0.287 −0.267 −0.219 −0.175 −0.016
(0.125, 0, 0.25): −0.406 −0.290 −0.283 −0.225 −0.209 −0.067
(0.125, 0.333, −0.25): −0.379 −0.358 −0.229 −0.158 −0.151 −0.014 0.172 0.258 0.433
(0.125, 0.333, 0.25): −0.436 −0.378 −0.348 −0.196 −0.165 −0.058 0.284 0.379
(0.375, −0.333, −0.25): −0.436 −0.187 −0.147 0.025 0.137 0.247
(0.375, −0.333, 0.25): −0.259 −0.095 −0.039 0.168 0.222 0.440
(0.375, 0, −0.25): −0.417 −0.255 −0.237 0.056 0.295 0.371
(0.375, 0, 0.25): −0.404 −0.292 0.024 0.343 0.413
(0.375, 0.333, −0.25): −0.231 −0.205 −0.042 0.271 0.324
(0.375, 0.333, 0.25): −0.371 −0.298 0.021 0.356 0.374
```

With Gaussians of 0.15 eV this mesh has n = 6.1881 states per eV and spin, and its pairs of different states have the weight P = 31.2537 per eV².

As an example of the elements, these are the sizes in meV of pattern 1's ΔH among the levels nearest the Fermi level at (0.125, −0.333, −0.25), which lie at −0.286, −0.237, −0.217, 0.052, 0.062 and 0.081 eV:

```
Group 1
   1.05    0.37    2.17    1.27    1.60    4.89
   0.37    1.91    1.69    1.57    3.34    4.00
   2.17    1.69    1.45    0.92    1.27    1.15
   1.27    1.57    0.92    0.71    0.96    0.61
   1.60    3.34    1.27    0.96    0.92    1.34
   4.89    4.00    1.15    0.61    1.34    1.52
Group 2
   1.37    0.97    0.41    1.52    2.59    5.99
   0.97    4.76    2.81    2.90    5.61    1.04
   0.41    2.81    3.20    2.54    2.53    2.04
   1.52    2.90    2.54    1.28    7.24    6.17
   2.59    5.61    2.53    7.24    0.29    0.87
   5.99    1.04    2.04    6.17    0.87    1.13
Group 3
   2.65    6.39    2.11    4.61    2.55    2.70
   6.39    0.98    4.20    2.54    8.53    3.65
   2.11    4.20    3.04    1.54    6.80    3.25
   4.61    2.54    1.54    1.83    5.91    8.01
   2.55    8.53    6.80    5.91    3.11    9.38
   2.70    3.65    3.25    8.01    9.38    2.84
Group 4
   3.75    3.33    3.25    3.83    6.96    5.93
   3.33    9.90    3.48    6.34    7.90    3.91
   3.25    3.48    2.97    5.36    6.89   12.21
   3.83    6.34    5.36    1.75    3.47    7.03
   6.96    7.90    6.89    3.47    5.67    7.93
   5.93    3.91   12.21    7.03    7.93    4.98
Group 5
   2.20    3.88    2.09    4.24    1.81    3.60
   3.88    0.48    3.76    2.70    7.97    2.03
   2.09    3.76    1.57    3.57    1.70    3.99
   4.24    2.70    3.57    4.47    4.13    2.50
   1.81    7.97    1.70    4.13    4.35    0.09
   3.60    2.03    3.99    2.50    0.09    7.83
```

Pattern 1. VASP's last line for each group, forward and then reversed:

```
   1 F= -.17607297E+04 E0= -.17606639E+04  d E =-.131527E+00
   1 F= -.17607299E+04 E0= -.17606643E+04  d E =-.131049E+00
   1 F= -.17607036E+04 E0= -.17606374E+04  d E =-.132334E+00
   1 F= -.17607083E+04 E0= -.17606431E+04  d E =-.130328E+00
   1 F= -.17606296E+04 E0= -.17605641E+04  d E =-.131027E+00
   1 F= -.17606320E+04 E0= -.17605656E+04  d E =-.132818E+00
   1 F= -.17606040E+04 E0= -.17605387E+04  d E =-.130617E+00
   1 F= -.17606028E+04 E0= -.17605364E+04  d E =-.132751E+00
   1 F= -.17606540E+04 E0= -.17605882E+04  d E =-.131559E+00
   1 F= -.17606639E+04 E0= -.17605983E+04  d E =-.131166E+00
```

| Group | A² (meV) | DFT's work (meV) | S (meV²/eV²) | D (meV²) | Mean square (meV²) | Its λ |
| --- | --- | --- | --- | --- | --- | --- |
| 1 | 1.0721 | 17.78 | 231.649 | 5.982 | 7.149 | 0.0347 |
| 2 | 2.5194 | 66.45 | 606.300 | 26.775 | 20.755 | 0.0443 |
| 3 | 3.5627 | 216.59 | 1289.212 | 39.096 | 40.853 | 0.0588 |
| 4 | 6.1288 | 271.91 | 1215.204 | 27.208 | 36.736 | 0.0312 |
| 5 | 8.8989 | 157.18 | 504.322 | 22.198 | 17.250 | 0.0112 |

Pattern 2. VASP's last line for each group, forward and then reversed:

```
   1 F= -.17607297E+04 E0= -.17606643E+04  d E =-.130834E+00
   1 F= -.17607280E+04 E0= -.17606622E+04  d E =-.131655E+00
   1 F= -.17607052E+04 E0= -.17606389E+04  d E =-.132617E+00
   1 F= -.17607062E+04 E0= -.17606412E+04  d E =-.129974E+00
   1 F= -.17606009E+04 E0= -.17605354E+04  d E =-.130994E+00
   1 F= -.17606015E+04 E0= -.17605349E+04  d E =-.133201E+00
   1 F= -.17606420E+04 E0= -.17605767E+04  d E =-.130666E+00
   1 F= -.17606458E+04 E0= -.17605795E+04  d E =-.132547E+00
   1 F= -.17606615E+04 E0= -.17605960E+04  d E =-.131139E+00
   1 F= -.17606571E+04 E0= -.17605913E+04  d E =-.131603E+00
```

| Group | A² (meV) | DFT's work (meV) | S (meV²/eV²) | D (meV²) | Mean square (meV²) | Its λ |
| --- | --- | --- | --- | --- | --- | --- |
| 1 | 1.2966 | 18.27 | 236.917 | 20.187 | 9.897 | 0.0397 |
| 2 | 2.5714 | 68.83 | 858.580 | 96.738 | 40.199 | 0.0841 |
| 3 | 4.5987 | 275.71 | 2471.041 | 82.840 | 79.757 | 0.0889 |
| 4 | 4.2588 | 191.19 | 1007.013 | 42.294 | 34.073 | 0.0416 |
| 5 | 8.7235 | 159.25 | 488.631 | 10.006 | 14.600 | 0.0097 |

Pattern 3. VASP's last line for each group, forward and then reversed:

```
   1 F= -.17607334E+04 E0= -.17606678E+04  d E =-.131138E+00
   1 F= -.17607325E+04 E0= -.17606668E+04  d E =-.131376E+00
   1 F= -.17607033E+04 E0= -.17606373E+04  d E =-.132025E+00
   1 F= -.17607023E+04 E0= -.17606368E+04  d E =-.131000E+00
   1 F= -.17606371E+04 E0= -.17605713E+04  d E =-.131684E+00
   1 F= -.17606250E+04 E0= -.17605587E+04  d E =-.132573E+00
   1 F= -.17606418E+04 E0= -.17605761E+04  d E =-.131402E+00
   1 F= -.17606497E+04 E0= -.17605837E+04  d E =-.131991E+00
   1 F= -.17606664E+04 E0= -.17606012E+04  d E =-.130444E+00
   1 F= -.17606679E+04 E0= -.17606017E+04  d E =-.132301E+00
```

| Group | A² (meV) | DFT's work (meV) | S (meV²/eV²) | D (meV²) | Mean square (meV²) | Its λ |
| --- | --- | --- | --- | --- | --- | --- |
| 1 | 0.7371 | 11.42 | 156.765 | 5.150 | 5.040 | 0.0356 |
| 2 | 2.8100 | 72.72 | 783.922 | 25.249 | 25.111 | 0.0481 |
| 3 | 3.6480 | 216.99 | 1515.026 | 64.930 | 51.495 | 0.0724 |
| 4 | 4.0820 | 186.37 | 1118.987 | 42.059 | 36.949 | 0.0471 |
| 5 | 7.7964 | 143.50 | 402.754 | 13.753 | 13.045 | 0.0097 |

Here N = 1 × 6.1589 = 6.1589 per eV, which is kept at every width. Averaged over the patterns:

| Group | r | Frequency times √r (THz) | λ at 0.05 eV | λ at 0.1 eV | λ at 0.15 eV | λ at 0.2 eV | λ at 0.3 eV |
| --- | --- | --- | --- | --- | --- | --- | --- |
| 1 | 1.184 | 2.15 | 0.0532 | 0.0395 | 0.0367 | 0.0351 | 0.0316 |
| 2 | 1.145 | 3.14 | 0.1122 | 0.0743 | 0.0588 | 0.0530 | 0.0460 |
| 3 | 1.202 | 4.38 | 0.0895 | 0.0725 | 0.0733 | 0.0782 | 0.0863 |
| 4 | 1.183 | 5.88 | 0.0470 | 0.0412 | 0.0400 | 0.0397 | 0.0407 |
| 5 | 1.065 | 7.51 | 0.0111 | 0.0106 | 0.0102 | 0.0100 | 0.0100 |
| Sum |  |  | 0.3129 | 0.2381 | 0.2190 | 0.2159 | 0.2146 |

### The coupling and the temperature

| Gaussians' width (eV) | States per eV and atom at the Fermi level | λ in 48 atoms, at a fixed density of states |
| --- | --- | --- |
| 0.05 | 0.2592 | 0.313 |
| 0.1 | 0.2429 | 0.238 |
| 0.15 | 0.2566 | 0.219 |
| 0.2 | 0.2727 | 0.216 |
| 0.3 | 0.3013 | 0.215 |

The main supercell's patterns give 0.180, 0.264 and 0.213 at 0.15 eV, and their mean is λ = 0.219. Each group's standard deviation over the patterns, as a share of its mean, is 0.07, 0.37, 0.21, 0.20 and 0.09. Times its part of λ and over √3, these give 0.0015, 0.0127, 0.0087, 0.0047 and 0.0005, which in quadrature are the sampling error. The other errors are the average's largest change over the widths at which its mesh keeps half its density of states, and the density of states' largest change with the width:

| Sampling | Difference from the smaller cell, its sampling included | Gaussians' width in the average | In the density of states | In quadrature |
| --- | --- | --- | --- | --- |
| 0.016 | not tested | 0.094 | 0.038 | 0.103 |

At 47.99 K for each THz the groups' frequencies are 103, 151, 210, 282 and 360 K. Weighted by their parts of λ, their logarithmic mean is ω_log = 185 K and their root mean square is ω₂ = 208 K.

Allen and Dynes's formula is Tc = f₁ f₂ (ω_log/1.2) exp[−1.04 (1 + λ)/(λ − μ* (1 + 0.62 λ))], with f₁ = [1 + (λ/(2.46 (1 + 3.8 μ*)))^(3/2)]^(1/3) and f₂ = 1 + (ω₂/ω_log − 1) λ²/(λ² + (1.82 (1 + 6.3 μ*) ω₂/ω_log)²). It is zero where the denominator isn't positive. For μ* = 0.1 the denominator is 0.105, f₁ = 1.005 and f₂ = 1.001. In K, at λ and at the two ends of its bar:

| Coulomb repulsion μ*, a setting | At λ = 0.22 | At λ = 0.12 | At λ = 0.32 |
| --- | --- | --- | --- |
| 0 | 0.48 | under 0.01 | 2.2 |
| 0.1 | under 0.01 | under 0.01 | 0.17 |
| 0.13 | under 0.01 | under 0.01 | 0.04 |
| 0.16 | under 0.01 | under 0.01 | under 0.01 |

The electrons' heat capacity is γT, with γ = (π²k²/3) × 0.2566 per eV and atom × (1 + λ) = 0.737 mJ/K² for a mole of atoms.

The density's relative error, 0.174, moves both factors, and λ's other errors come to 0.095, so γ's bar is 0.605 × √(0.095² + [0.174 × (1 + 2λ)]²) = 0.162 mJ/K².

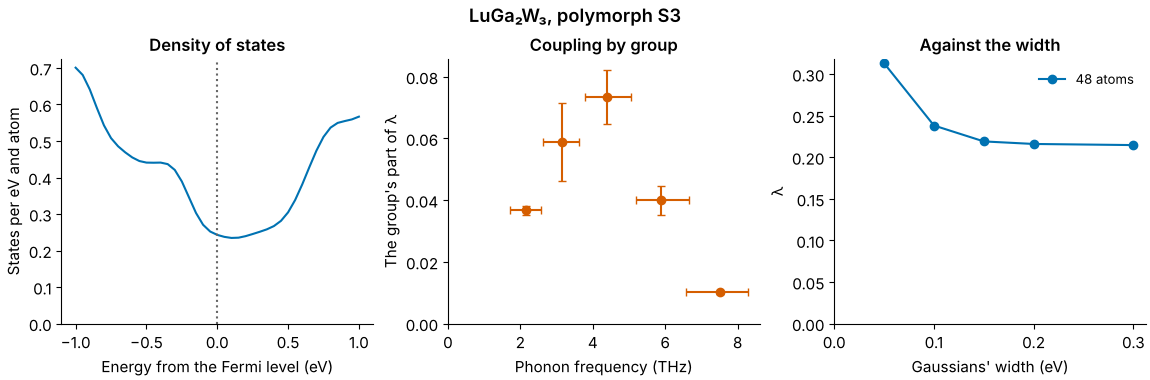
The density of states of both spins, with Gaussians of 0.1 eV (left). Each group of phonons' part of the coupling λ in the main supercell, with its range of frequencies and its sampling error (middle). The whole of λ against the width of the Gaussians that stand for the Fermi surface, at a fixed density of states (right).

### Limits

λ changes by over a quarter among the Gaussians' widths that were tried, on a mesh of 12 wave vectors. Its bar holds that change, and no finer mesh was tried.

The supercell is the primitive cell, so only the phonons at Γ are sampled, and no acoustic ones. No bar covers that, and it may be the largest error.

A supercell of 144 atoms wasn't run, so λ's change with the cell's size is untested.

The Coulomb repulsion μ* wasn't calculated, so the temperature is given for several settings, and always with the same mean phonon.

Every mode takes its group's mean correction to the stiffness, though the coupling itself softens the modes that couple most. Using the mean therefore tends to underestimate λ, which no bar covers.

The theory is isotropic and harmonic. Spin polarisation, spin fluctuations and spin–orbit coupling are left out, and no bar covers those or the functional's error.

### Wall time and hardware

Phonons by finite displacements in PET-MAD, supercells of 144 and 48 atoms: 101 s of wall time on 16 virtual x86-64 CPUs (AMD EPYC), loading included

## Field gradients at the nuclei of LuGa2W3, polymorph S3

A nucleus with a spin above 1/2 isn't spherical, so its energy depends on its direction in the gradient of the electric field at its site. That gradient is a traceless tensor, zero at a cubic site, and comes mostly from the atom's own p and d electrons close to the nucleus. It is therefore a sensitive mark of how a site is bonded. Its principal values are ordered so that |Vxx| ≤ |Vyy| ≤ |Vzz|, and it is described by Vzz and the asymmetry η = |Vxx − Vyy|/|Vzz|. The sign of Vzz means little where η is near 1.

VASP finds the tensor from the all-electron density that the PAW method rebuilds inside each atom. The structures are held as they were relaxed in r²SCAN+rVV10, and the dispersion term, which hardly touches the density, is left out here. Each run is made in r²SCAN and again in LAK, a meta-GGA of another design, and the difference is the error bar. Each functional has its own zero of total energy, so the two energies can't be compared. The bar shows how far a value hangs on the functional, and leaves out the error of the structure, vibrations and spin–orbit coupling. Like atoms' values are averaged. A gradient under 0.005×10²¹ V/m² is within the numerical noise, and gets no η or coupling.

The coupling C_Q = eQVzz/h sets the levels of H = h C_Q [3Iz² − I(I + 1) + η(Ix² − Iy²)]/(4I(2I − 1)), whose transitions in no magnetic field are the lines of quadrupole resonance. Nuclear constants, which are inputs: ⁶⁹Ga, spin 3/2, Q = 171 mb; ¹⁷⁵Lu, spin 7/2, Q = 3490 mb. The usual NMR nuclei of W have no quadrupole moment, so their gradients split no NMR line.

Polymorph S3 has the space group P-1 and 48 atoms in its cell. Taken as metals: LuGa2W3, LuGa2, W.

For reference, LuGa2 and W are relaxed in the same way and put through the same calculation. They made up the lowest mixture of competing phases at 0 K in the learned potential of the structure search. DFT may favour another mixture, so a sample that split could hold other phases, with other spectra.

### LuGa2W3, polymorph S3

Within 0.02 Å its space group is P-1, and its cell of 48 atoms has these vectors in Å, which fix x, y and z: a₁ = (6.5675, 0.0000, 0.0000); a₂ = (3.2832, 8.8038, 0.0000); a₃ = (1.6385, 0.0043, 14.1925). Each atom's number in VASP's tables for this cell (a supercell has its own), its site and its fractional coordinates are:

```
  1 Ga1   0.63270 0.12469 0.21297
  2 Ga2   0.29549 0.87293 0.96084
  3 Ga3   0.11467 0.37418 0.78787
  4 Ga2   0.70451 0.12707 0.03916
  5 Ga4   0.38277 0.62572 0.21206
  6 Ga5   0.88514 0.62364 0.03807
  7 Ga5   0.11486 0.37636 0.96193
  8 Ga6   0.47178 0.62363 0.03810
  9 Ga7   0.13618 0.12469 0.21302
 10 Ga8   0.85078 0.87290 0.96090
 11 Ga4   0.61723 0.37428 0.78794
 12 Ga8   0.14922 0.12710 0.03910
 13 Ga3   0.88533 0.62582 0.21213
 14 Ga6   0.52822 0.37637 0.96190
 15 Ga1   0.36730 0.87531 0.78703
 16 Ga7   0.86382 0.87531 0.78698
 17 Lu1   0.27571 0.37450 0.14853
 18 Lu2   0.47541 0.12028 0.85676
 19 Lu3   0.02626 0.87380 0.14802
 20 Lu4   0.22328 0.62646 0.85244
 21 Lu4   0.77672 0.37354 0.14756
 22 Lu3   0.97374 0.12620 0.85198
 23 Lu2   0.52459 0.87972 0.14324
 24 Lu1   0.72429 0.62550 0.85147
 25 W1    0.18796 0.37509 0.49849
 26 W2    0.47754 0.37501 0.33936
 27 W3    0.27276 0.12483 0.66087
 28 W4    0.56217 0.12505 0.50177
 29 W5    0.34983 0.12529 0.35094
 30 W6    0.40011 0.37502 0.64996
 31 W7    0.93812 0.87488 0.49827
 32 W8    0.22802 0.87508 0.33912
 33 W9    0.02225 0.62500 0.66069
 34 W10   0.31236 0.62494 0.50139
 35 W11   0.10008 0.62514 0.35030
 36 W12   0.15003 0.87509 0.64945
 37 W10   0.68764 0.37506 0.49861
 38 W9    0.97775 0.37500 0.33931
 39 W8    0.77198 0.12492 0.66088
 40 W7    0.06188 0.12512 0.50173
 41 W12   0.84997 0.12491 0.35055
 42 W11   0.89992 0.37486 0.64970
 43 W4    0.43783 0.87495 0.49823
 44 W3    0.72724 0.87517 0.33913
 45 W2    0.52247 0.62499 0.66064
 46 W1    0.81204 0.62491 0.50151
 47 W6    0.59989 0.62497 0.35004
 48 W5    0.65017 0.87471 0.64906
```

| Site | Atoms in the cell | Neighbours (within 1.2 times either atom's nearest, as they are or scaled by covalent radii, with no atom but hydrogen between; a cation among anions lists only those) |
| --- | --- | --- |
| Ga1 | 2 | 1 Ga at 2.47 Å; 4 W at 2.55–2.84 Å; 4 Lu at 2.88–2.91 Å |
| Ga2 | 2 | 3 Ga at 2.47–2.50 Å; 1 Ga at 2.92 Å; 6 Lu at 3.03–3.24 Å |
| Ga3 | 2 | 1 Ga at 2.49 Å; 4 W at 2.55–2.85 Å; 4 Lu at 2.87–2.94 Å |
| Ga4 | 2 | 1 Ga at 2.49 Å; 4 W at 2.55–2.85 Å; 4 Lu at 2.87–2.95 Å |
| Ga5 | 2 | 4 Ga at 2.49–2.71 Å; 6 Lu at 2.98–3.32 Å |
| Ga6 | 2 | 4 Ga at 2.49–2.71 Å; 6 Lu at 2.98–3.32 Å |
| Ga7 | 2 | 1 Ga at 2.48 Å; 4 W at 2.55–2.84 Å; 4 Lu at 2.88–2.91 Å |
| Ga8 | 2 | 3 Ga at 2.48–2.50 Å; 1 Ga at 2.92 Å; 6 Lu at 3.03–3.24 Å |
| Lu1 | 2 | 10 Ga at 2.89–3.31 Å; 2 W at 3.17 Å; 2 Lu at 3.28 Å; 2 W at 3.61 Å |
| Lu2 | 2 | 10 Ga at 2.88–3.20 Å; 2 W at 3.23 Å; 2 Lu at 3.28 Å; 1 W at 3.66 Å |
| Lu3 | 2 | 10 Ga at 2.87–3.32 Å; 2 W at 3.17 Å; 2 Lu at 3.28 Å; 2 W at 3.61–3.63 Å |
| Lu4 | 2 | 10 Ga at 2.90–3.26 Å; 2 W at 3.18 Å; 2 Lu at 3.28 Å; 2 W at 3.62–3.63 Å |
| W1 | 2 | 12 W at 2.70–3.19 Å |
| W2 | 2 | 6 W at 2.75–2.79 Å; 2 Ga at 2.84–2.85 Å; 2 Lu at 3.17–3.18 Å; 4 W at 3.18–3.29 Å |
| W3 | 2 | 6 W at 2.75–2.79 Å; 2 Ga at 2.83–2.84 Å; 2 Lu at 3.17–3.23 Å; 4 W at 3.19–3.29 Å |
| W4 | 2 | 12 W at 2.70–3.19 Å |
| W5 | 2 | 2 Ga at 2.55 Å; 8 W at 2.70–3.04 Å; 2 Lu at 3.61–3.66 Å |
| W6 | 2 | 2 Ga at 2.56 Å; 8 W at 2.70–3.05 Å; 1 Lu at 3.63 Å |
| W7 | 2 | 12 W at 2.70–3.19 Å |
| W8 | 2 | 6 W at 2.75–2.79 Å; 2 Ga at 2.83–2.84 Å; 2 Lu at 3.17–3.23 Å; 4 W at 3.19–3.29 Å |
| W9 | 2 | 6 W at 2.75–2.80 Å; 2 Ga at 2.84–2.85 Å; 2 Lu at 3.17–3.18 Å; 4 W at 3.18–3.29 Å |
| W10 | 2 | 12 W at 2.70–3.19 Å |
| W11 | 2 | 2 Ga at 2.55 Å; 8 W at 2.70–3.04 Å; 2 Lu at 3.61–3.62 Å |
| W12 | 2 | 2 Ga at 2.56 Å; 8 W at 2.70–3.04 Å; 2 Lu at 3.62–3.63 Å |

The main run is in r²SCAN, on a 7×5×3 mesh of k-points. Its settings, its last cycles and its gradients are:

```
ENCUT = 600
LASPH = True
EDIFF = 9.6e-06
ISMEAR = 0
SIGMA = 0.1
METAGGA = R2SCAN
LEFG = True

       N       E                     dE             d eps       ncg     rms          rms(c)
DAV:  24    -0.178225679861E+04    0.23907E-03   -0.16037E-04 58384   0.147E-01    0.692E-01
DAV:  25    -0.178225676577E+04    0.32844E-04   -0.39521E-05 38496   0.419E-02    0.600E-01
DAV:  26    -0.178225676957E+04   -0.38067E-05   -0.35535E-05 31120   0.165E-02
   1 F= -.17822568E+04 E0= -.17822315E+04  d E =-.506162E-01

Electric field gradients (V/A^2)
---------------------------------------------------------------------
 ion       V_xx      V_yy      V_zz      V_xy      V_xz      V_yz
---------------------------------------------------------------------
   1      25.910   -16.184    -9.726     0.281     0.706     0.368
   2      44.017    -9.436   -34.581     1.240    -1.486     1.030
   3      27.508   -16.157   -11.351    -1.416    -0.693    -0.785
   4      44.017    -9.436   -34.581     1.240    -1.486     1.030
   5      25.951   -14.860   -11.091     1.531     0.937    -0.902
   6      38.581    -7.171   -31.410     1.559     1.220    -0.169
   7      38.581    -7.171   -31.410     1.559     1.220    -0.169
   8      38.430    -7.062   -31.368    -1.617    -1.094    -0.260
   9      26.427   -16.724    -9.702    -0.152    -0.450     0.385
  10      43.640    -9.275   -34.365    -1.023     1.864     0.613
  11      25.951   -14.860   -11.091     1.531     0.937    -0.902
  12      43.640    -9.275   -34.365    -1.023     1.864     0.613
  13      27.508   -16.157   -11.351    -1.416    -0.693    -0.785
  14      38.430    -7.062   -31.368    -1.617    -1.094    -0.260
  15      25.910   -16.184    -9.726     0.281     0.706     0.368
  16      26.427   -16.724    -9.702    -0.152    -0.450     0.385
  17     -88.754    97.713    -8.958    -0.460     0.183    -5.801
  18     -88.462    71.848    16.614    -0.170    -0.317   -14.635
  19     -93.661    93.258     0.403    -0.243     0.052    22.144
  20     -91.365    59.817    31.548     0.285    -1.045    -3.727
  21     -91.365    59.817    31.548     0.285    -1.045    -3.727
  22     -93.661    93.258     0.403    -0.243     0.052    22.144
  23     -88.462    71.848    16.614    -0.170    -0.317   -14.635
  24     -88.754    97.713    -8.958    -0.460     0.183    -5.801
  25      76.138    -9.600   -66.538     1.290     2.707    -3.079
  26     -71.164   -84.929   156.094     1.470    -0.418    -1.850
  27     -70.567   -87.726   158.293     5.788     2.656    -0.491
  28      75.912    -7.513   -68.399     1.216    -2.126    -0.048
  29      76.172  -123.991    47.818    -0.961     0.002     7.712
  30      76.190  -120.597    44.407    -0.932     0.509    -4.380
  31      74.386    -7.769   -66.617    -0.475     1.727     4.496
  32     -70.159   -88.019   158.178    -6.822    -2.991     1.982
  33     -71.086   -83.949   155.036    -2.760     0.226    -0.805
  34      75.825    -8.631   -67.194    -0.301    -2.805    -1.334
  35      78.199  -128.164    49.965    -1.123    -0.249    -1.125
  36      81.992  -121.129    39.137    -1.213    -0.072    -2.540
  37      75.825    -8.631   -67.194    -0.301    -2.805    -1.334
  38     -71.086   -83.949   155.036    -2.760     0.226    -0.805
  39     -70.159   -88.019   158.178    -6.822    -2.991     1.982
  40      74.386    -7.769   -66.617    -0.475     1.727     4.496
  41      81.992  -121.129    39.137    -1.213    -0.072    -2.540
  42      78.199  -128.164    49.965    -1.123    -0.249    -1.125
  43      75.912    -7.513   -68.399     1.216    -2.126    -0.048
  44     -70.567   -87.726   158.293     5.788     2.656    -0.491
  45     -71.164   -84.929   156.094     1.470    -0.418    -1.850
  46      76.138    -9.600   -66.538     1.290     2.707    -3.079
  47      76.190  -120.597    44.407    -0.932     0.509    -4.380
  48      76.172  -123.991    47.818    -0.961     0.002     7.712
```

The run in LAK gave nothing, since it ran out of memory.

At Lu3, atom 19 of the table, the tensor's principal values are -4.61, -93.66 and 98.27 V/Å². As 1 V/Å² is 10²⁰ V/m², Vzz = 9.827×10²¹ V/m², and η = |-0.461 − (-9.366)|/9.827 = 0.91. Its coupling is C_Q = eQVzz/h = 0.02418 × (3490) × (9.827) = 829.269 MHz.

| Site | Atoms | Vzz (10²¹ V/m²) | η |
| --- | --- | --- | --- |
| Ga1 | 2 | +2.593 | 0.25 |
| Ga2 | 2 | +4.407 | 0.57 |
| Ga3 | 2 | +2.757 | 0.19 |
| Ga4 | 2 | +2.603 | 0.16 |
| Ga5 | 2 | +3.866 | 0.63 |
| Ga6 | 2 | +3.850 | 0.63 |
| Ga7 | 2 | +2.643 | 0.27 |
| Ga8 | 2 | +4.370 | 0.58 |
| Lu1 | 2 | +9.803 | 0.81 |
| Lu2 | 2 | -8.846 | 0.71 |
| Lu3 | 2 | +9.827 | 0.91 |
| Lu4 | 2 | -9.137 | 0.32 |
| W1 | 2 | +7.621 | 0.75 |
| W2 | 2 | +15.611 | 0.09 |
| W3 | 2 | +15.832 | 0.13 |
| W4 | 2 | +7.596 | 0.80 |
| W5 | 2 | -12.434 | 0.23 |
| W6 | 2 | -12.072 | 0.26 |
| W7 | 2 | +7.441 | 0.80 |
| W8 | 2 | +15.823 | 0.14 |
| W9 | 2 | +15.504 | 0.09 |
| W10 | 2 | +7.588 | 0.77 |
| W11 | 2 | -12.818 | 0.22 |
| W12 | 2 | -12.118 | 0.35 |

| Site | Nucleus | C_Q (MHz) | Lines with no applied or hyperfine field (MHz) |
| --- | --- | --- | --- |
| Ga1 | ⁶⁹Ga | +10.72 | 5.42 |
| Ga2 | ⁶⁹Ga | +18.22 | 9.60 |
| Ga3 | ⁶⁹Ga | +11.40 | 5.73 |
| Ga4 | ⁶⁹Ga | +10.76 | 5.41 |
| Ga5 | ⁶⁹Ga | +15.98 | 8.50 |
| Ga6 | ⁶⁹Ga | +15.92 | 8.47 |
| Ga7 | ⁶⁹Ga | +10.93 | 5.53 |
| Ga8 | ⁶⁹Ga | +18.07 | 9.52 |
| Lu1 | ¹⁷⁵Lu | +827.2 | 135.6, 107.9, 164.8 |
| Lu2 | ¹⁷⁵Lu | -746.5 | 110.9, 96.9, 151.5 |
| Lu3 | ¹⁷⁵Lu | +829.3 | 147.5, 109.5, 162.0 |
| Lu4 | ¹⁷⁵Lu | -771.1 | 72.4, 105.4, 163.5 |

### LuGa2, a competing phase

Within 0.02 Å its space group is Imma, and its cell of 6 atoms has these vectors in Å, which fix x, y and z: a₁ = (4.1689, 0.0000, 0.0000); a₂ = (-2.0844, 3.3909, 3.9805); a₃ = (2.0844, -3.3909, 3.9805). Each atom's number in VASP's tables for this cell (a supercell has its own), its site and its fractional coordinates are:

```
  1 Ga1   0.45038 0.28971 0.38895
  2 Ga1   0.54962 0.71029 0.61105
  3 Ga1   0.95038 0.11105 0.21028
  4 Ga1   0.04962 0.88895 0.78972
  5 Lu1   0.25000 0.69168 0.19168
  6 Lu1   0.75000 0.30832 0.80832
```

| Site | Atoms in the cell | Neighbours (within 1.2 times either atom's nearest, as they are or scaled by covalent radii, with no atom but hydrogen between; a cation among anions lists only those) |
| --- | --- | --- |
| Ga1 | 4 | 4 Ga at 2.52–2.72 Å; 5 Lu at 3.02–3.04 Å; 1 Lu at 3.45 Å |
| Lu1 | 2 | 10 Ga at 3.02–3.04 Å; 2 Ga at 3.45 Å; 4 Lu at 3.52–3.70 Å; 2 Lu at 4.17 Å |

The main run is in r²SCAN, on a 12×8×8 mesh of k-points. Its settings, its last cycles and its gradients are:

```
ENCUT = 600
LASPH = True
EDIFF = 1.2e-06
ISMEAR = 0
SIGMA = 0.1
METAGGA = R2SCAN
LEFG = True

       N       E                     dE             d eps       ncg     rms          rms(c)
DAV:  13    -0.125750717798E+03    0.12867E-05   -0.27042E-07 15864   0.469E-03    0.436E-03
DAV:  14    -0.125750716259E+03    0.15386E-05   -0.15920E-07 13886   0.319E-03    0.934E-04
DAV:  15    -0.125750715868E+03    0.39080E-06   -0.12233E-07 13168   0.282E-03
   1 F= -.12575072E+03 E0= -.12574422E+03  d E =-.129881E-01

Electric field gradients (V/A^2)
---------------------------------------------------------------------
 ion       V_xx      V_yy      V_zz      V_xy      V_xz      V_yz
---------------------------------------------------------------------
   1     -22.964     3.080    19.884    -0.001    -0.001    30.812
   2     -22.964     3.080    19.884    -0.001    -0.001    30.812
   3     -22.964     3.080    19.884    -0.001    -0.000   -30.810
   4     -22.964     3.080    19.884    -0.001    -0.000   -30.810
   5      19.229   -29.115     9.886     0.000    -0.000     0.000
   6      19.229   -29.115     9.886     0.000    -0.000     0.000
```

For an error bar it is repeated in LAK, on a 12×8×8 mesh of k-points. Its settings, its last cycles and its gradients are:

```
ENCUT = 600
LASPH = True
EDIFF = 1.2e-06
ISMEAR = 0
SIGMA = 0.1
METAGGA = LAK
LEFG = True

       N       E                     dE             d eps       ncg     rms          rms(c)
DAV:  17     0.159183424365E+03   -0.38564E-05   -0.50016E-08 12828   0.173E-03    0.182E-04
DAV:  18     0.159183428587E+03    0.42223E-05   -0.40774E-08 12742   0.132E-03    0.146E-04
DAV:  19     0.159183428485E+03   -0.10241E-06   -0.34231E-08 12674   0.134E-03
   1 F= 0.15918343E+03 E0= 0.15918989E+03  d E =-.129225E-01

Electric field gradients (V/A^2)
---------------------------------------------------------------------
 ion       V_xx      V_yy      V_zz      V_xy      V_xz      V_yz
---------------------------------------------------------------------
   1     -22.593     4.658    17.935    -0.001    -0.001    30.410
   2     -22.593     4.658    17.935    -0.001    -0.001    30.410
   3     -22.593     4.658    17.935    -0.001    -0.000   -30.408
   4     -22.593     4.658    17.935    -0.001    -0.000   -30.408
   5      24.391   -38.737    14.345     0.000     0.000    -0.000
   6      24.391   -38.737    14.345     0.000     0.000    -0.000
```

At Lu1, atom 5 of the table, the tensor's principal values are 9.89, 19.23 and -29.11 V/Å². As 1 V/Å² is 10²⁰ V/m², Vzz = -2.911×10²¹ V/m², and η = |0.989 − (1.923)|/2.911 = 0.32. Its coupling is C_Q = eQVzz/h = 0.02418 × (3490) × (-2.911) = -245.695 MHz.

| Site | Atoms | Vzz (10²¹ V/m²) | η |
| --- | --- | --- | --- |
| Ga1 | 4 | +4.342 ± 0.100 | 0.06 ± 0.01 |
| Lu1 | 2 | -2.911 ± 0.962 | 0.32 ± 0.06 |

| Site | Nucleus | C_Q (MHz) | Lines with no applied or hyperfine field (MHz) |
| --- | --- | --- | --- |
| Ga1 | ⁶⁹Ga | +17.95 ± 0.41 | 8.98 |
| Lu1 | ¹⁷⁵Lu | -245.7 ± 81.2 | 23.1, 33.6, 52.1 |

### W, a competing phase

Within 0.02 Å its space group is Im-3m, and its cell of 1 atom has these vectors in Å, which fix x, y and z: a₁ = (-1.5802, 1.5802, 1.5802); a₂ = (1.5802, -1.5802, 1.5802); a₃ = (1.5802, 1.5802, -1.5802). Each atom's number in VASP's tables for this cell (a supercell has its own), its site and its fractional coordinates are:

```
  1 W1    0.00000 0.00000 0.00000
```

| Site | Atoms in the cell | Neighbours (within 1.2 times either atom's nearest, as they are or scaled by covalent radii, with no atom but hydrogen between; a cation among anions lists only those) |
| --- | --- | --- |
| W1 | 1 | 8 W at 2.74 Å; 6 W at 3.16 Å |

The main run is in r²SCAN, on a 18×18×18 mesh of k-points. Its settings, its last cycles and its gradients are:

```
ENCUT = 600
LASPH = True
EDIFF = 2e-07
ISMEAR = 0
SIGMA = 0.1
METAGGA = R2SCAN
LEFG = True

       N       E                     dE             d eps       ncg     rms          rms(c)
DAV:   6    -0.534778203687E+02    0.36790E-05   -0.11164E-06  5970   0.112E-02    0.498E-02
DAV:   7    -0.534778210139E+02   -0.64527E-06   -0.26984E-08  3168   0.175E-03    0.196E-03
DAV:   8    -0.534778209910E+02    0.22980E-07   -0.33387E-09  2922   0.613E-04
   1 F= -.53477821E+02 E0= -.53476046E+02  d E =-.354982E-02

Electric field gradients (V/A^2)
---------------------------------------------------------------------
 ion       V_xx      V_yy      V_zz      V_xy      V_xz      V_yz
---------------------------------------------------------------------
   1       0.000     0.000    -0.001     0.020     0.001     0.001
```

For an error bar it is repeated in LAK, on a 18×18×18 mesh of k-points. Its settings, its last cycles and its gradients are:

```
ENCUT = 600
LASPH = True
EDIFF = 2e-07
ISMEAR = 0
SIGMA = 0.1
METAGGA = LAK
LEFG = True

       N       E                     dE             d eps       ncg     rms          rms(c)
DAV:   7     0.445887022059E+02   -0.16603E-05   -0.13180E-06  6252   0.129E-02    0.165E-02
DAV:   8     0.445887019309E+02   -0.27500E-06   -0.25394E-07  4144   0.503E-03    0.100E-02
DAV:   9     0.445887019348E+02    0.38212E-08   -0.37392E-08  2892   0.217E-03
   1 F= 0.44588702E+02 E0= 0.44590304E+02  d E =-.320468E-02

Electric field gradients (V/A^2)
---------------------------------------------------------------------
 ion       V_xx      V_yy      V_zz      V_xy      V_xz      V_yz
---------------------------------------------------------------------
   1       0.000     0.000    -0.000     0.010     0.001     0.001
```

Every gradient is under 0.005×10²¹ V/m², which is the numerical noise.

| Site | Atoms | Vzz (10²¹ V/m²) | η |
| --- | --- | --- | --- |
| W1 | 1 | +0.002 ± 0.001 | none |

### Pictures

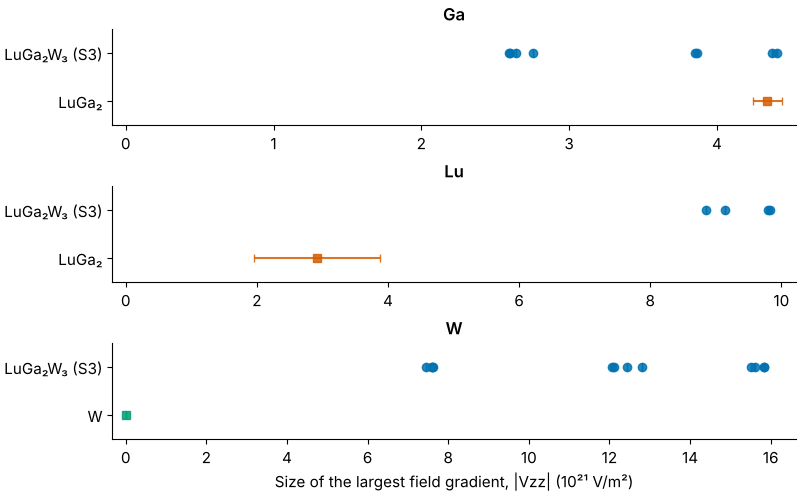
The size of the largest principal field gradient, |Vzz|, at each site of LuGa2W3 (S3), as circles, and of its competing phases, as squares, in VASP's r²SCAN. A bar is the change to LAK. Each element has its own scale.


Each is the whole time from the start to the converged result. Like runs can differ several times over from one machine to another.

```
```

Further known sources of error: the PAW files or their frozen cores.

## Core-level photoemission of LuGa2W3, polymorph S3

A core electron's binding energy is the cost of taking it out, and has two parts. The first is the depth of its level in the ground state, which follows the electrostatic potential at the atom. The second is the energy that the other electrons gain as they screen the hole. The second's change between crystals can outweigh the first's, so both are calculated. What the hole adds to the depth is E(hole) − E(ground) + the level in that supercell + the images' correction, or in a metal less the Fermi level in place of that correction. Softer PAW files move the zero of all levels, so a supercell's level differs from that in the crystal's own cell.

The depths come from the crystal's own cell, in r²SCAN at a cutoff of 500 eV, on the structure that r²SCAN+rVV10 relaxed. They are repeated in LAK, a meta-GGA of another design, for an error bar. A level includes exchange and correlation, and feels the potential over its own shell, so its shifts differ from shell to shell, and from those of the electrostatic potential at the core. The holes are made one at a time in supercells, in the same functional at 450 eV with the atoms held, and with softer PAW files for the atoms that only screen. They are made on sites that are picked to differ in depth and in neighbours, and each other site takes the screening of the one that is most like it in both.

Every energy with a hole holds a constant of that atom's PAW file, so the sums below aren't binding energies, and only their differences between crystals or sites have meaning. Each crystal's energies are counted from its own valence top, or from its Fermi level if it has no gap. A spectrometer counts from the Fermi level, whose place in a gap depends on the sample, so a measurement would shift all of one insulator's lines together, and their spacings are the safer test. Spin–orbit partners, multiplets and satellites aren't calculated.

Polymorph S3 has the space group P-1 and 48 atoms in its cell. Taken as metals: LuGa2W3, LuGa2, W.

For reference, LuGa2 and W are relaxed in the same way and put through the same calculation. They made up the lowest mixture of competing phases at 0 K in the learned potential of the structure search. DFT may favour another mixture, so a sample that split could hold other phases, with other spectra.

### LuGa2W3, polymorph S3

Within 0.02 Å its space group is P-1, and its cell of 48 atoms has these vectors in Å, which fix x, y and z: a₁ = (6.5675, 0.0000, 0.0000); a₂ = (3.2832, 8.8038, 0.0000); a₃ = (1.6385, 0.0043, 14.1925). Each atom's number in VASP's tables for this cell (a supercell has its own), its site and its fractional coordinates are:

(This output is printed above, under “Field gradients at the nuclei of LuGa2W3, polymorph S3”.)

(This table is printed above, under “Field gradients at the nuclei of LuGa2W3, polymorph S3”.)

The ground state in r²SCAN, on a 6×4×3 mesh, where the Fermi level is at 8.4614 eV. Its core levels, by atom, are:

```
       N       E                     dE             d eps       ncg     rms          rms(c)
DAV:   6    -0.178220779677E+04    0.92165E-05   -0.15390E-05 23160   0.102E-02
   1 F= -.17822078E+04 E0= -.17821781E+04  d E =-.594544E-01

the core state eigenenergies are
   1-  1s -10282.4602  2s  -1271.0891  2p  -1108.8810  3s   -144.0606  3p    -94.0002
   2-  1s -10283.0155  2s  -1271.5843  2p  -1109.3813  3s   -144.5587  3p    -94.4970
   3-  1s -10282.4761  2s  -1271.1008  2p  -1108.8931  3s   -144.0713  3p    -94.0108
   4-  1s -10283.0155  2s  -1271.5843  2p  -1109.3813  3s   -144.5587  3p    -94.4970
   5-  1s -10282.4757  2s  -1271.1009  2p  -1108.8931  3s   -144.0704  3p    -94.0098
   6-  1s -10283.0702  2s  -1271.6446  2p  -1109.4413  3s   -144.6128  3p    -94.5510
   7-  1s -10283.0702  2s  -1271.6446  2p  -1109.4413  3s   -144.6128  3p    -94.5510
   8-  1s -10283.0679  2s  -1271.6421  2p  -1109.4388  3s   -144.6108  3p    -94.5489
   9-  1s -10282.4598  2s  -1271.0885  2p  -1108.8803  3s   -144.0606  3p    -94.0002
  10-  1s -10283.0149  2s  -1271.5838  2p  -1109.3808  3s   -144.5579  3p    -94.4962
  11-  1s -10282.4757  2s  -1271.1009  2p  -1108.8931  3s   -144.0704  3p    -94.0098
  12-  1s -10283.0149  2s  -1271.5838  2p  -1109.3808  3s   -144.5579  3p    -94.4962
  13-  1s -10282.4761  2s  -1271.1008  2p  -1108.8931  3s   -144.0713  3p    -94.0108
  14-  1s -10283.0679  2s  -1271.6421  2p  -1109.4388  3s   -144.6108  3p    -94.5489
  15-  1s -10282.4602  2s  -1271.0891  2p  -1108.8810  3s   -144.0606  3p    -94.0002
  16-  1s -10282.4598  2s  -1271.0885  2p  -1108.8803  3s   -144.0606  3p    -94.0002
  17-  1s -63391.7418  2s -10818.3700  2p  -9523.8664  3s  -2459.0272  3p  -2069.2226
       3d  -1602.4589  4s   -489.4142  4p   -360.6445  4d   -192.1765
  18-  1s -63391.7972  2s -10818.4229  2p  -9523.9197  3s  -2459.0778  3p  -2069.2732
       3d  -1602.5095  4s   -489.4735  4p   -360.7051  4d   -192.2387
  19-  1s -63391.7549  2s -10818.3843  2p  -9523.8807  3s  -2459.0424  3p  -2069.2378
       3d  -1602.4741  4s   -489.4290  4p   -360.6592  4d   -192.1912
  20-  1s -63391.7621  2s -10818.3920  2p  -9523.8883  3s  -2459.0503  3p  -2069.2456
       3d  -1602.4820  4s   -489.4353  4p   -360.6653  4d   -192.1971
  21-  1s -63391.7621  2s -10818.3920  2p  -9523.8883  3s  -2459.0503  3p  -2069.2456
       3d  -1602.4820  4s   -489.4353  4p   -360.6653  4d   -192.1971
  22-  1s -63391.7549  2s -10818.3843  2p  -9523.8807  3s  -2459.0424  3p  -2069.2378
       3d  -1602.4741  4s   -489.4290  4p   -360.6592  4d   -192.1912
  23-  1s -63391.7972  2s -10818.4229  2p  -9523.9197  3s  -2459.0778  3p  -2069.2732
       3d  -1602.5095  4s   -489.4735  4p   -360.7051  4d   -192.2387
  24-  1s -63391.7418  2s -10818.3700  2p  -9523.8664  3s  -2459.0272  3p  -2069.2226
       3d  -1602.4589  4s   -489.4142  4p   -360.6445  4d   -192.1765
  25-  1s -69648.9308  2s -12050.3119  2p -10545.2105  3s  -2783.4183  3p  -2336.2799
       3d  -1823.3488  4s   -574.7658  4p   -427.1873  4d   -239.6803  4f    -30.9852
  26-  1s -69649.0170  2s -12050.3725  2p -10545.2728  3s  -2783.4587  3p  -2336.3201
       3d  -1823.3908  4s   -574.7705  4p   -427.1878  4d   -239.6754  4f    -30.9669
  27-  1s -69649.0307  2s -12050.3860  2p -10545.2863  3s  -2783.4717  3p  -2336.3331
       3d  -1823.4038  4s   -574.7825  4p   -427.1997  4d   -239.6872  4f    -30.9783
  28-  1s -69648.9267  2s -12050.3080  2p -10545.2065  3s  -2783.4147  3p  -2336.2763
       3d  -1823.3451  4s   -574.7628  4p   -427.1844  4d   -239.6775  4f    -30.9826
  29-  1s -69648.7882  2s -12050.1596  2p -10545.0582  3s  -2783.2696  3p  -2336.1311
       3d  -1823.1989  4s   -574.6221  4p   -427.0438  4d   -239.5367  4f    -30.8453
  30-  1s -69648.8089  2s -12050.1793  2p -10545.0780  3s  -2783.2873  3p  -2336.1488
       3d  -1823.2168  4s   -574.6363  4p   -427.0576  4d   -239.5500  4f    -30.8572
  31-  1s -69648.9265  2s -12050.3078  2p -10545.2063  3s  -2783.4144  3p  -2336.2759
       3d  -1823.3448  4s   -574.7622  4p   -427.1838  4d   -239.6769  4f    -30.9819
  32-  1s -69649.0312  2s -12050.3866  2p -10545.2869  3s  -2783.4723  3p  -2336.3337
       3d  -1823.4045  4s   -574.7833  4p   -427.2005  4d   -239.6881  4f    -30.9792
  33-  1s -69649.0163  2s -12050.3715  2p -10545.2718  3s  -2783.4575  3p  -2336.3189
       3d  -1823.3896  4s   -574.7688  4p   -427.1860  4d   -239.6736  4f    -30.9649
  34-  1s -69648.9303  2s -12050.3113  2p -10545.2099  3s  -2783.4178  3p  -2336.2793
       3d  -1823.3482  4s   -574.7654  4p   -427.1869  4d   -239.6799  4f    -30.9849
  35-  1s -69648.8163  2s -12050.1875  2p -10545.0862  3s  -2783.2962  3p  -2336.1578
       3d  -1823.2257  4s   -574.6466  4p   -427.0680  4d   -239.5607  4f    -30.8684
  36-  1s -69648.7967  2s -12050.1677  2p -10545.0664  3s  -2783.2764  3p  -2336.1380
       3d  -1823.2059  4s   -574.6267  4p   -427.0481  4d   -239.5407  4f    -30.8483
  37-  1s -69648.9303  2s -12050.3113  2p -10545.2099  3s  -2783.4178  3p  -2336.2793
       3d  -1823.3482  4s   -574.7654  4p   -427.1869  4d   -239.6799  4f    -30.9849
  38-  1s -69649.0163  2s -12050.3715  2p -10545.2718  3s  -2783.4575  3p  -2336.3189
       3d  -1823.3896  4s   -574.7688  4p   -427.1860  4d   -239.6736  4f    -30.9649
  39-  1s -69649.0312  2s -12050.3866  2p -10545.2869  3s  -2783.4723  3p  -2336.3337
       3d  -1823.4045  4s   -574.7833  4p   -427.2005  4d   -239.6881  4f    -30.9792
  40-  1s -69648.9265  2s -12050.3078  2p -10545.2063  3s  -2783.4144  3p  -2336.2759
       3d  -1823.3448  4s   -574.7622  4p   -427.1838  4d   -239.6769  4f    -30.9819
  41-  1s -69648.7967  2s -12050.1677  2p -10545.0664  3s  -2783.2764  3p  -2336.1380
       3d  -1823.2059  4s   -574.6267  4p   -427.0481  4d   -239.5407  4f    -30.8483
  42-  1s -69648.8163  2s -12050.1875  2p -10545.0862  3s  -2783.2962  3p  -2336.1578
       3d  -1823.2257  4s   -574.6466  4p   -427.0680  4d   -239.5607  4f    -30.8684
  43-  1s -69648.9267  2s -12050.3080  2p -10545.2065  3s  -2783.4147  3p  -2336.2763
       3d  -1823.3451  4s   -574.7628  4p   -427.1844  4d   -239.6775  4f    -30.9826
  44-  1s -69649.0307  2s -12050.3860  2p -10545.2863  3s  -2783.4717  3p  -2336.3331
       3d  -1823.4038  4s   -574.7825  4p   -427.1997  4d   -239.6872  4f    -30.9783
  45-  1s -69649.0170  2s -12050.3725  2p -10545.2728  3s  -2783.4587  3p  -2336.3201
       3d  -1823.3908  4s   -574.7705  4p   -427.1878  4d   -239.6754  4f    -30.9669
  46-  1s -69648.9308  2s -12050.3119  2p -10545.2105  3s  -2783.4183  3p  -2336.2799
       3d  -1823.3488  4s   -574.7658  4p   -427.1873  4d   -239.6803  4f    -30.9852
  47-  1s -69648.8089  2s -12050.1793  2p -10545.0780  3s  -2783.2873  3p  -2336.1488
       3d  -1823.2168  4s   -574.6363  4p   -427.0576  4d   -239.5500  4f    -30.8572
  48-  1s -69648.7882  2s -12050.1596  2p -10545.0582  3s  -2783.2696  3p  -2336.1311
       3d  -1823.1989  4s   -574.6221  4p   -427.0438  4d   -239.5367  4f    -30.8453
```

The ground state in LAK, on a 6×4×3 mesh, where the Fermi level is at 8.7286 eV. Its core levels, by atom, are:

```
       N       E                     dE             d eps       ncg     rms          rms(c)
DAV:  41     0.171007336177E+04   -0.66217E-05   -0.14304E-06 18152   0.978E-03
   1 F= 0.17100734E+04 E0= 0.17101010E+04  d E =-.552317E-01

the core state eigenenergies are
   1-  1s -10294.2930  2s  -1276.5812  2p  -1115.1089  3s   -146.6445  3p    -96.2386
   2-  1s -10294.9219  2s  -1277.1514  2p  -1115.6842  3s   -147.1790  3p    -96.7711
   3-  1s -10294.3140  2s  -1276.5981  2p  -1115.1262  3s   -146.6584  3p    -96.2523
   4-  1s -10294.9219  2s  -1277.1514  2p  -1115.6842  3s   -147.1790  3p    -96.7711
   5-  1s -10294.3138  2s  -1276.5983  2p  -1115.1264  3s   -146.6576  3p    -96.2515
   6-  1s -10294.9788  2s  -1277.2142  2p  -1115.7469  3s   -147.2366  3p    -96.8287
   7-  1s -10294.9788  2s  -1277.2142  2p  -1115.7469  3s   -147.2366  3p    -96.8287
   8-  1s -10294.9764  2s  -1277.2117  2p  -1115.7443  3s   -147.2345  3p    -96.8265
   9-  1s -10294.2926  2s  -1276.5806  2p  -1115.1083  3s   -146.6446  3p    -96.2387
  10-  1s -10294.9207  2s  -1277.1503  2p  -1115.6832  3s   -147.1777  3p    -96.7698
  11-  1s -10294.3138  2s  -1276.5983  2p  -1115.1264  3s   -146.6576  3p    -96.2515
  12-  1s -10294.9207  2s  -1277.1503  2p  -1115.6832  3s   -147.1777  3p    -96.7698
  13-  1s -10294.3140  2s  -1276.5981  2p  -1115.1262  3s   -146.6584  3p    -96.2523
  14-  1s -10294.9764  2s  -1277.2117  2p  -1115.7443  3s   -147.2345  3p    -96.8265
  15-  1s -10294.2930  2s  -1276.5812  2p  -1115.1089  3s   -146.6445  3p    -96.2386
  16-  1s -10294.2926  2s  -1276.5806  2p  -1115.1083  3s   -146.6446  3p    -96.2387
  17-  1s -63423.5757  2s -10837.3231  2p  -9544.5564  3s  -2466.9470  3p  -2077.5905
       3d  -1612.1146  4s   -493.0853  4p   -364.2907  4d   -195.7357
  18-  1s -63423.6381  2s -10837.3828  2p  -9544.6164  3s  -2467.0032  3p  -2077.6469
       3d  -1612.1710  4s   -493.1462  4p   -364.3524  4d   -195.7984
  19-  1s -63423.5862  2s -10837.3349  2p  -9544.5680  3s  -2466.9597  3p  -2077.6033
       3d  -1612.1273  4s   -493.0988  4p   -364.3041  4d   -195.7493
  20-  1s -63423.5865  2s -10837.3358  2p  -9544.5688  3s  -2466.9611  3p  -2077.6047
       3d  -1612.1286  4s   -493.0995  4p   -364.3047  4d   -195.7498
  21-  1s -63423.5865  2s -10837.3358  2p  -9544.5688  3s  -2466.9611  3p  -2077.6047
       3d  -1612.1286  4s   -493.0995  4p   -364.3047  4d   -195.7498
  22-  1s -63423.5862  2s -10837.3349  2p  -9544.5680  3s  -2466.9597  3p  -2077.6033
       3d  -1612.1273  4s   -493.0988  4p   -364.3041  4d   -195.7493
  23-  1s -63423.6381  2s -10837.3828  2p  -9544.6164  3s  -2467.0032  3p  -2077.6469
       3d  -1612.1710  4s   -493.1462  4p   -364.3524  4d   -195.7984
  24-  1s -63423.5757  2s -10837.3231  2p  -9544.5564  3s  -2466.9470  3p  -2077.5905
       3d  -1612.1146  4s   -493.0853  4p   -364.2907  4d   -195.7357
  25-  1s -69682.0134  2s -12070.4701  2p -10567.2258  3s  -2792.2086  3p  -2345.5610
       3d  -1833.9508  4s   -578.9577  4p   -431.3498  4d   -243.8154  4f    -34.1843
  26-  1s -69682.1241  2s -12070.5513  2p -10567.3089  3s  -2792.2672  3p  -2345.6194
       3d  -1834.0113  4s   -578.9773  4p   -431.3647  4d   -243.8242  4f    -34.1788
  27-  1s -69682.1399  2s -12070.5669  2p -10567.3245  3s  -2792.2822  3p  -2345.6344
       3d  -1834.0264  4s   -578.9913  4p   -431.3786  4d   -243.8380  4f    -34.1921
  28-  1s -69682.0098  2s -12070.4668  2p -10567.2224  3s  -2792.2056  3p  -2345.5579
       3d  -1833.9477  4s   -578.9553  4p   -431.3475  4d   -243.8132  4f    -34.1824
  29-  1s -69681.8948  2s -12070.3398  2p -10567.0956  3s  -2792.0804  3p  -2345.4328
       3d  -1833.8216  4s   -578.8323  4p   -431.2241  4d   -243.6889  4f    -34.0601
  30-  1s -69681.9166  2s -12070.3603  2p -10567.1163  3s  -2792.0989  3p  -2345.4513
       3d  -1833.8404  4s   -578.8472  4p   -431.2387  4d   -243.7030  4f    -34.0726
  31-  1s -69682.0092  2s -12070.4660  2p -10567.2217  3s  -2792.2048  3p  -2345.5571
       3d  -1833.9468  4s   -578.9542  4p   -431.3464  4d   -243.8121  4f    -34.1812
  32-  1s -69682.1402  2s -12070.5672  2p -10567.3248  3s  -2792.2827  3p  -2345.6349
       3d  -1834.0268  4s   -578.9919  4p   -431.3792  4d   -243.8387  4f    -34.1928
  33-  1s -69682.1241  2s -12070.5509  2p -10567.3085  3s  -2792.2665  3p  -2345.6187
       3d  -1834.0107  4s   -578.9762  4p   -431.3635  4d   -243.8230  4f    -34.1774
  34-  1s -69682.0130  2s -12070.4698  2p -10567.2254  3s  -2792.2083  3p  -2345.5607
       3d  -1833.9504  4s   -578.9575  4p   -431.3497  4d   -243.8153  4f    -34.1843
  35-  1s -69681.9240  2s -12070.3687  2p -10567.1246  3s  -2792.1081  3p  -2345.4604
       3d  -1833.8495  4s   -578.8579  4p   -431.2494  4d   -243.7140  4f    -34.0841
  36-  1s -69681.9039  2s -12070.3484  2p -10567.1043  3s  -2792.0877  3p  -2345.4401
       3d  -1833.8292  4s   -578.8373  4p   -431.2289  4d   -243.6934  4f    -34.0635
  37-  1s -69682.0130  2s -12070.4698  2p -10567.2254  3s  -2792.2083  3p  -2345.5607
       3d  -1833.9504  4s   -578.9575  4p   -431.3497  4d   -243.8153  4f    -34.1843
  38-  1s -69682.1241  2s -12070.5509  2p -10567.3085  3s  -2792.2665  3p  -2345.6187
       3d  -1834.0107  4s   -578.9762  4p   -431.3635  4d   -243.8230  4f    -34.1774
  39-  1s -69682.1402  2s -12070.5672  2p -10567.3248  3s  -2792.2827  3p  -2345.6349
       3d  -1834.0268  4s   -578.9919  4p   -431.3792  4d   -243.8387  4f    -34.1928
  40-  1s -69682.0092  2s -12070.4660  2p -10567.2217  3s  -2792.2048  3p  -2345.5571
       3d  -1833.9468  4s   -578.9542  4p   -431.3464  4d   -243.8121  4f    -34.1812
  41-  1s -69681.9039  2s -12070.3484  2p -10567.1043  3s  -2792.0877  3p  -2345.4401
       3d  -1833.8292  4s   -578.8373  4p   -431.2289  4d   -243.6934  4f    -34.0635
  42-  1s -69681.9240  2s -12070.3687  2p -10567.1246  3s  -2792.1081  3p  -2345.4604
       3d  -1833.8495  4s   -578.8579  4p   -431.2494  4d   -243.7140  4f    -34.0841
  43-  1s -69682.0098  2s -12070.4668  2p -10567.2224  3s  -2792.2056  3p  -2345.5579
       3d  -1833.9477  4s   -578.9553  4p   -431.3475  4d   -243.8132  4f    -34.1824
  44-  1s -69682.1399  2s -12070.5669  2p -10567.3245  3s  -2792.2822  3p  -2345.6344
       3d  -1834.0264  4s   -578.9913  4p   -431.3786  4d   -243.8380  4f    -34.1921
  45-  1s -69682.1241  2s -12070.5513  2p -10567.3089  3s  -2792.2672  3p  -2345.6194
       3d  -1834.0113  4s   -578.9773  4p   -431.3647  4d   -243.8242  4f    -34.1788
  46-  1s -69682.0134  2s -12070.4701  2p -10567.2258  3s  -2792.2086  3p  -2345.5610
       3d  -1833.9508  4s   -578.9577  4p   -431.3498  4d   -243.8154  4f    -34.1843
  47-  1s -69681.9166  2s -12070.3603  2p -10567.1163  3s  -2792.0989  3p  -2345.4513
       3d  -1833.8404  4s   -578.8472  4p   -431.2387  4d   -243.7030  4f    -34.0726
  48-  1s -69681.8948  2s -12070.3398  2p -10567.0956  3s  -2792.0804  3p  -2345.4328
       3d  -1833.8216  4s   -578.8323  4p   -431.2241  4d   -243.6889  4f    -34.0601
```

A level's depth is the Fermi level less its own energy:

| Site | Shell | Depth in r²SCAN (eV) | Depth in LAK (eV) |
| --- | --- | --- | --- |
| Ga1 | 2p | 1117.342 | 1123.837 |
| Ga2 | 2p | 1117.843 | 1124.413 |
| Ga3 | 2p | 1117.355 | 1123.855 |
| Ga4 | 2p | 1117.355 | 1123.855 |
| Ga5 | 2p | 1117.903 | 1124.475 |
| Ga6 | 2p | 1117.900 | 1124.473 |
| Ga7 | 2p | 1117.342 | 1123.837 |
| Ga8 | 2p | 1117.842 | 1124.412 |
| Lu1 | 3d | 1610.920 | 1620.843 |
| Lu2 | 3d | 1610.971 | 1620.900 |
| Lu3 | 3d | 1610.936 | 1620.856 |
| Lu4 | 3d | 1610.943 | 1620.857 |
| W1 | 4f | 39.447 | 42.913 |
| W2 | 4f | 39.428 | 42.907 |
| W3 | 4f | 39.440 | 42.921 |
| W4 | 4f | 39.444 | 42.911 |
| W5 | 4f | 39.307 | 42.789 |
| W6 | 4f | 39.319 | 42.801 |
| W7 | 4f | 39.443 | 42.910 |
| W8 | 4f | 39.441 | 42.921 |
| W9 | 4f | 39.426 | 42.906 |
| W10 | 4f | 39.446 | 42.913 |
| W11 | 4f | 39.330 | 42.813 |
| W12 | 4f | 39.310 | 42.792 |

Its holes are made in a supercell of 96 atoms, in which a hole's images lie at least 9.4 Å away. It has no gap, so the electron stays in the cell, at the Fermi level.

A hole in Ga3's 2p shell, on a 4×3×3 mesh. The settings with the hole are below, and then the last cycles without it and with it.

```
ENCUT = 450
LREAL = Auto
NBANDS = 633
ISMEAR = 0
SIGMA = 0.1
NELECT = 1179.0
METAGGA = R2SCAN
ICORELEVEL = 2
CLNT = 1
CLN = 2
CLL = 1
CLZ = 1

       N       E                     dE             d eps       ncg     rms          rms(c)
DAV:  13    -0.346195436027E+04    0.13973E-03   -0.16881E-03 22832   0.163E-01    0.460E-02
DAV:  14    -0.346195431497E+04    0.45298E-04   -0.49621E-04 16912   0.171E-01
   1 F= -.34619543E+04 E0= -.34618950E+04  d E =-.118587E+00
the core state eigenenergies are
   1-  1s -10283.9609  2s  -1272.5851  2p  -1110.3775  3s   -145.5514  3p    -95.4908

       N       E                     dE             d eps       ncg     rms          rms(c)
DAV:  11    -0.381825297726E+04    0.20744E-03   -0.13858E-03 25424   0.371E-01    0.627E-02
DAV:  12    -0.381825298866E+04   -0.11401E-04   -0.85048E-04 26096   0.224E-01
   1 F= -.38182530E+04 E0= -.38181950E+04  d E =-.115910E+00
```

VASP's list of core levels for the supercell without the hole has it at -1110.3775 eV, and that run has its Fermi level at 6.9788 eV. So the hole adds (-3818.195) − (-3461.895) + (-1110.378) − (6.979) = -1473.656 eV to the level's depth.

A hole in Ga8's 2p shell, on a 4×3×3 mesh. The settings with the hole are below, and then the last cycles without it and with it.

```
ENCUT = 450
LREAL = Auto
NBANDS = 633
ISMEAR = 0
SIGMA = 0.1
NELECT = 1179.0
METAGGA = R2SCAN
ICORELEVEL = 2
CLNT = 1
CLN = 2
CLL = 1
CLZ = 1

       N       E                     dE             d eps       ncg     rms          rms(c)
DAV:  13    -0.346198088758E+04   -0.31372E-03   -0.35130E-03 21664   0.116E-01    0.565E-02
DAV:  14    -0.346198091851E+04   -0.30933E-04   -0.33034E-04 17200   0.471E-02
   1 F= -.34619809E+04 E0= -.34619216E+04  d E =-.118620E+00
the core state eigenenergies are
   1-  1s -10284.5019  2s  -1273.0711  2p  -1110.8683  3s   -146.0377  3p    -95.9759

       N       E                     dE             d eps       ncg     rms          rms(c)
DAV:  11    -0.381774716368E+04   -0.36858E-03   -0.37435E-03 18744   0.142E-01    0.845E-02
DAV:  12    -0.381774721535E+04   -0.51668E-04   -0.50907E-04 17560   0.528E-02
   1 F= -.38177472E+04 E0= -.38176862E+04  d E =-.121994E+00
```

VASP's list of core levels for the supercell without the hole has it at -1110.8683 eV, and that run has its Fermi level at 6.9789 eV. So the hole adds (-3817.686) − (-3461.922) + (-1110.868) − (6.979) = -1473.612 eV to the level's depth.

A hole in Lu2's 3d shell, on a 4×3×3 mesh. The settings with the hole are below, and then the last cycles without it and with it.

```
ENCUT = 450
LREAL = Auto
NBANDS = 628
ISMEAR = 0
SIGMA = 0.1
METAGGA = R2SCAN
ICORELEVEL = 2
CLNT = 2
CLN = 3
CLL = 2
CLZ = 1
NELECT = 1169.0

       N       E                     dE             d eps       ncg     rms          rms(c)
DAV:  14    -0.346192959519E+04   -0.12099E-03   -0.10904E-03 16024   0.155E-01    0.485E-02
DAV:  15    -0.346192961121E+04   -0.16012E-04   -0.19826E-04 15480   0.777E-02
   1 F= -.34619296E+04 E0= -.34618703E+04  d E =-.118672E+00
the core state eigenenergies are
  33-  1s -63393.3096  2s -10819.9345  2p  -9525.4313  3s  -2460.5890  3p  -2070.7845
       3d  -1604.0208  4s   -490.9825  4p   -362.2138  4d   -193.7470

       N       E                     dE             d eps       ncg     rms          rms(c)
DAV:  12    -0.419404803773E+04   -0.31026E-03   -0.30550E-04 19136   0.240E-01    0.331E-02
DAV:  13    -0.419404812023E+04   -0.82497E-04   -0.48627E-04 19480   0.824E-02
   1 F= -.41940481E+04 E0= -.41939894E+04  d E =-.117399E+00
```

VASP's list of core levels for the supercell without the hole has it at -1604.0208 eV, and that run has its Fermi level at 6.9486 eV. So the hole adds (-4193.989) − (-3461.870) + (-1604.021) − (6.949) = -2343.089 eV to the level's depth.

A hole in Lu3's 3d shell, on a 4×3×3 mesh. The settings with the hole are below, and then the last cycles without it and with it.

```
ENCUT = 450
LREAL = Auto
NBANDS = 628
ISMEAR = 0
SIGMA = 0.1
METAGGA = R2SCAN
ICORELEVEL = 2
CLNT = 2
CLN = 3
CLL = 2
CLZ = 1
NELECT = 1169.0

       N       E                     dE             d eps       ncg     rms          rms(c)
DAV:  14    -0.346192960166E+04   -0.12341E-03   -0.12369E-03 16232   0.148E-01    0.516E-02
DAV:  15    -0.346192960821E+04   -0.65401E-05   -0.15733E-04 14816   0.758E-02
   1 F= -.34619296E+04 E0= -.34618703E+04  d E =-.118671E+00
the core state eigenenergies are
  33-  1s -63393.2676  2s -10819.8964  2p  -9525.3927  3s  -2460.5542  3p  -2070.7495
       3d  -1603.9859  4s   -490.9385  4p   -362.1684  4d   -193.7000

       N       E                     dE             d eps       ncg     rms          rms(c)
DAV:  13    -0.419411140463E+04   -0.98604E-04   -0.54560E-04 19072   0.927E-02    0.230E-02
DAV:  14    -0.419411145952E+04   -0.54885E-04   -0.43581E-04 16720   0.638E-02
   1 F= -.41941115E+04 E0= -.41940523E+04  d E =-.118269E+00
```

VASP's list of core levels for the supercell without the hole has it at -1603.9859 eV, and that run has its Fermi level at 6.9486 eV. So the hole adds (-4194.052) − (-3461.870) + (-1603.986) − (6.949) = -2343.117 eV to the level's depth.

A hole in W1's 4f shell, on a 4×3×3 mesh. The settings with the hole are below, and then the last cycles without it and with it.

```
ENCUT = 450
LREAL = Auto
NBANDS = 628
ISMEAR = 0
SIGMA = 0.1
METAGGA = R2SCAN
ICORELEVEL = 2
CLNT = 3
CLN = 4
CLL = 3
CLZ = 1
NELECT = 1169.0

       N       E                     dE             d eps       ncg     rms          rms(c)
DAV:  12    -0.346404974850E+04   -0.45810E-04   -0.15553E-03 16720   0.184E-01    0.473E-02
DAV:  13    -0.346404974449E+04    0.40037E-05   -0.65224E-04 15984   0.845E-02
   1 F= -.34640497E+04 E0= -.34639904E+04  d E =-.118641E+00
the core state eigenenergies are
  49-  1s -69650.4609  2s -12051.8381  2p -10546.7371  3s  -2784.9393  3p  -2337.8008
       3d  -1824.8703  4s   -576.2785  4p   -428.6992  4d   -241.1912  4f    -32.4929

       N       E                     dE             d eps       ncg     rms          rms(c)
DAV:  15    -0.368262513740E+04   -0.12958E-03   -0.13711E-03 16776   0.728E-02    0.138E-01
DAV:  16    -0.368262513987E+04   -0.24731E-05   -0.26306E-05 13552   0.334E-02
   1 F= -.36826251E+04 E0= -.36825691E+04  d E =-.112054E+00
```

VASP's list of core levels for the supercell without the hole has it at -32.4929 eV, and that run has its Fermi level at 6.9600 eV. So the hole adds (-3682.569) − (-3463.990) + (-32.493) − (6.960) = -258.032 eV to the level's depth.

A hole in W3's 4f shell, on a 4×3×3 mesh. The settings with the hole are below, and then the last cycles without it and with it.

```
ENCUT = 450
LREAL = Auto
NBANDS = 628
ISMEAR = 0
SIGMA = 0.1
METAGGA = R2SCAN
ICORELEVEL = 2
CLNT = 3
CLN = 4
CLL = 3
CLZ = 1
NELECT = 1169.0

       N       E                     dE             d eps       ncg     rms          rms(c)
DAV:  13    -0.346403541051E+04   -0.27090E-04   -0.10259E-03 17944   0.132E-01    0.594E-02
DAV:  14    -0.346403538762E+04    0.22888E-04   -0.29848E-04 15944   0.125E-01
   1 F= -.34640354E+04 E0= -.34639761E+04  d E =-.118631E+00
the core state eigenenergies are
  49-  1s -69650.5473  2s -12051.8991  2p -10546.7997  3s  -2784.9799  3p  -2337.8413
       3d  -1824.9126  4s   -576.2832  4p   -428.6996  4d   -241.1861  4f    -32.4743

       N       E                     dE             d eps       ncg     rms          rms(c)
DAV:  17    -0.368271901060E+04    0.13163E-02   -0.42416E-03 31376   0.565E-01    0.354E-01
DAV:  18    -0.368271898283E+04    0.27775E-04   -0.89899E-04 26664   0.158E-01
   1 F= -.36827190E+04 E0= -.36826633E+04  d E =-.111365E+00
```

VASP's list of core levels for the supercell without the hole has it at -32.4743 eV, and that run has its Fermi level at 6.9601 eV. So the hole adds (-3682.663) − (-3463.976) + (-32.474) − (6.960) = -258.122 eV to the level's depth.

| Site | Depth (eV) | Hole taken from | What it adds (eV) | Sum (eV) |
| --- | --- | --- | --- | --- |
| Ga1 | 1117.342 | Ga3 | -1473.656 | -356.314 |
| Ga2 | 1117.843 | Ga8 | -1473.612 | -355.769 |
| Ga3 | 1117.355 | Ga3 | -1473.656 | -356.302 |
| Ga4 | 1117.355 | Ga3 | -1473.656 | -356.302 |
| Ga5 | 1117.903 | Ga8 | -1473.612 | -355.709 |
| Ga6 | 1117.900 | Ga8 | -1473.612 | -355.712 |
| Ga7 | 1117.342 | Ga3 | -1473.656 | -356.315 |
| Ga8 | 1117.842 | Ga8 | -1473.612 | -355.770 |
| Lu1 | 1610.920 | Lu3 | -2343.117 | -732.196 |
| Lu2 | 1610.971 | Lu2 | -2343.089 | -732.118 |
| Lu3 | 1610.936 | Lu3 | -2343.117 | -732.181 |
| Lu4 | 1610.943 | Lu3 | -2343.117 | -732.173 |
| W1 | 39.447 | W1 | -258.032 | -218.585 |
| W2 | 39.428 | W3 | -258.122 | -218.693 |
| W3 | 39.440 | W3 | -258.122 | -218.682 |
| W4 | 39.444 | W1 | -258.032 | -218.588 |
| W5 | 39.307 | W3 | -258.122 | -218.815 |
| W6 | 39.319 | W3 | -258.122 | -218.803 |
| W7 | 39.443 | W1 | -258.032 | -218.588 |
| W8 | 39.441 | W3 | -258.122 | -218.681 |
| W9 | 39.426 | W3 | -258.122 | -218.695 |
| W10 | 39.446 | W1 | -258.032 | -218.585 |
| W11 | 39.330 | W3 | -258.122 | -218.792 |
| W12 | 39.310 | W3 | -258.122 | -218.812 |

### LuGa2, a competing phase

Within 0.02 Å its space group is Imma, and its cell of 6 atoms has these vectors in Å, which fix x, y and z: a₁ = (4.1689, 0.0000, 0.0000); a₂ = (-2.0844, 3.3909, 3.9805); a₃ = (2.0844, -3.3909, 3.9805). Each atom's number in VASP's tables for this cell (a supercell has its own), its site and its fractional coordinates are:

```
  1 Ga1   0.45038 0.28971 0.38895
  2 Ga1   0.54962 0.71029 0.61105
  3 Ga1   0.95038 0.11105 0.21028
  4 Ga1   0.04962 0.88895 0.78972
  5 Lu1   0.25000 0.69168 0.19168
  6 Lu1   0.75000 0.30832 0.80832
```

(This table is printed above, under “Field gradients at the nuclei of LuGa2W3, polymorph S3”.)

The ground state in r²SCAN, on a 9×7×7 mesh, where the Fermi level is at 5.0697 eV. Its core levels, by atom, are:

```
       N       E                     dE             d eps       ncg     rms          rms(c)
DAV:   8    -0.125816737102E+03    0.18959E-06   -0.77434E-07 12008   0.657E-03
   1 F= -.12581674E+03 E0= -.12581131E+03  d E =-.108496E-01

the core state eigenenergies are
   1-  1s -10286.1448  2s  -1274.7163  2p  -1112.5132  3s   -147.6914  3p    -97.6303
   2-  1s -10286.1448  2s  -1274.7163  2p  -1112.5132  3s   -147.6914  3p    -97.6303
   3-  1s -10286.1448  2s  -1274.7163  2p  -1112.5132  3s   -147.6914  3p    -97.6303
   4-  1s -10286.1448  2s  -1274.7163  2p  -1112.5132  3s   -147.6914  3p    -97.6303
   5-  1s -63395.2136  2s -10821.8327  2p  -9527.3303  3s  -2462.4830  3p  -2072.6786
       3d  -1605.9147  4s   -492.9009  4p   -364.1359  4d   -195.6734
   6-  1s -63395.2136  2s -10821.8327  2p  -9527.3303  3s  -2462.4830  3p  -2072.6786
       3d  -1605.9147  4s   -492.9009  4p   -364.1359  4d   -195.6734
```

The ground state in LAK, on a 9×7×7 mesh, where the Fermi level is at 5.2896 eV. Its core levels, by atom, are:

```
       N       E                     dE             d eps       ncg     rms          rms(c)
DAV:  11     0.158769757432E+03    0.32990E-06   -0.14606E-07 10096   0.324E-03
   1 F= 0.15876976E+03 E0= 0.15877493E+03  d E =-.103455E-01

the core state eigenenergies are
   1-  1s -10298.0882  2s  -1280.3207  2p  -1118.8532  3s   -150.3561  3p    -99.9493
   2-  1s -10298.0882  2s  -1280.3207  2p  -1118.8532  3s   -150.3561  3p    -99.9493
   3-  1s -10298.0882  2s  -1280.3207  2p  -1118.8532  3s   -150.3561  3p    -99.9493
   4-  1s -10298.0882  2s  -1280.3207  2p  -1118.8532  3s   -150.3561  3p    -99.9493
   5-  1s -63427.1171  2s -10840.8549  2p  -9548.0894  3s  -2470.4683  3p  -2081.1122
       3d  -1615.6365  4s   -496.6230  4p   -367.8313  4d   -199.2795
   6-  1s -63427.1171  2s -10840.8549  2p  -9548.0894  3s  -2470.4683  3p  -2081.1122
       3d  -1615.6365  4s   -496.6230  4p   -367.8313  4d   -199.2795
```

A level's depth is the Fermi level less its own energy:

| Site | Shell | Depth in r²SCAN (eV) | Depth in LAK (eV) |
| --- | --- | --- | --- |
| Ga1 | 2p | 1117.583 | 1124.143 |
| Lu1 | 3d | 1610.984 | 1620.926 |

Its holes are made in a supercell of 48 atoms, in which a hole's images lie at least 10.5 Å away. It has no gap, so the electron stays in the cell, at the Fermi level.

A hole in Ga1's 2p shell, on a 4×4×4 mesh. The settings with the hole are below, and then the last cycles without it and with it.

```
ENCUT = 450
LREAL = Auto
NBANDS = 275
ISMEAR = 0
SIGMA = 0.1
NELECT = 507.0
METAGGA = R2SCAN
ICORELEVEL = 2
CLNT = 1
CLN = 2
CLL = 1
CLZ = 1

       N       E                     dE             d eps       ncg     rms          rms(c)
DAV:  12    -0.100544912802E+04   -0.69121E-04   -0.72796E-04 11368   0.115E-01    0.213E-02
DAV:  13    -0.100544914499E+04   -0.16976E-04   -0.18904E-04 10232   0.815E-02
   1 F= -.10054491E+04 E0= -.10054007E+04  d E =-.969420E-01
the core state eigenenergies are
   1-  1s -10287.8536  2s  -1276.4254  2p  -1114.2224  3s   -149.3930  3p    -99.3317

       N       E                     dE             d eps       ncg     rms          rms(c)
DAV:  13    -0.136150766655E+04    0.62845E-04   -0.37532E-04 12240   0.123E-01    0.182E-02
DAV:  14    -0.136150768971E+04   -0.23157E-04   -0.33753E-04 10436   0.122E-01
   1 F= -.13615077E+04 E0= -.13614555E+04  d E =-.104327E+00
```

VASP's list of core levels for the supercell without the hole has it at -1114.2224 eV, and that run has its Fermi level at 3.3699 eV. So the hole adds (-1361.456) − (-1005.401) + (-1114.222) − (3.370) = -1473.647 eV to the level's depth.

A hole in Lu1's 3d shell, on a 4×4×4 mesh. The settings with the hole are below, and then the last cycles without it and with it.

```
ENCUT = 450
LREAL = Auto
NBANDS = 270
ISMEAR = 0
SIGMA = 0.1
METAGGA = R2SCAN
ICORELEVEL = 2
CLNT = 2
CLN = 3
CLL = 2
CLZ = 1
NELECT = 497.0

       N       E                     dE             d eps       ncg     rms          rms(c)
DAV:  11    -0.100540355715E+04   -0.51476E-04   -0.47055E-04  8032   0.125E-01    0.211E-02
DAV:  12    -0.100540356920E+04   -0.12058E-04   -0.15954E-04  7512   0.996E-02
   1 F= -.10054036E+04 E0= -.10053551E+04  d E =-.969098E-01
the core state eigenenergies are
  33-  1s -63396.9701  2s -10823.5885  2p  -9529.0862  3s  -2464.2384  3p  -2074.4341
       3d  -1607.6702  4s   -494.6545  4p   -365.8892  4d   -197.4263

       N       E                     dE             d eps       ncg     rms          rms(c)
DAV:  13    -0.173751041681E+04   -0.66469E-04   -0.47901E-04  8080   0.120E-01    0.424E-02
DAV:  14    -0.173751042214E+04   -0.53343E-05   -0.67216E-05  6152   0.828E-02
   1 F= -.17375104E+04 E0= -.17374555E+04  d E =-.109763E+00
```

VASP's list of core levels for the supercell without the hole has it at -1607.6702 eV, and that run has its Fermi level at 3.3147 eV. So the hole adds (-1737.456) − (-1005.355) + (-1607.670) − (3.315) = -2343.085 eV to the level's depth.

| Site | Depth (eV) | Hole taken from | What it adds (eV) | Sum (eV) |
| --- | --- | --- | --- | --- |
| Ga1 | 1117.583 | Ga1 | -1473.647 | -356.064 |
| Lu1 | 1610.984 | Lu1 | -2343.085 | -732.101 |

### W, a competing phase

Within 0.02 Å its space group is Im-3m, and its cell of 1 atom has these vectors in Å, which fix x, y and z: a₁ = (-1.5802, 1.5802, 1.5802); a₂ = (1.5802, -1.5802, 1.5802); a₃ = (1.5802, 1.5802, -1.5802). Each atom's number in VASP's tables for this cell (a supercell has its own), its site and its fractional coordinates are:

```
  1 W1    0.00000 0.00000 0.00000
```

| Site | Atoms in the cell | Neighbours (within 1.2 times either atom's nearest, as they are or scaled by covalent radii, with no atom but hydrogen between; a cation among anions lists only those) |
| --- | --- | --- |
| W1 | 1 | 8 W at 2.74 Å; 6 W at 3.16 Å |

The ground state in r²SCAN, on a 15×15×15 mesh, where the Fermi level is at 12.4883 eV. Its core levels, by atom, are:

```
       N       E                     dE             d eps       ncg     rms          rms(c)
DAV:   8    -0.534733349514E+02   -0.63499E-08   -0.34264E-09  1740   0.550E-04
   1 F= -.53473335E+02 E0= -.53472950E+02  d E =-.770785E-03

the core state eigenenergies are
   1-  1s -69644.9945  2s -12046.3762  2p -10541.2746  3s  -2779.4859  3p  -2332.3475
       3d  -1819.4158  4s   -570.8395  4p   -423.2616  4d   -235.7554  4f    -27.0630
```

The ground state in LAK, on a 15×15×15 mesh, where the Fermi level is at 12.7441 eV. Its core levels, by atom, are:

```
       N       E                     dE             d eps       ncg     rms          rms(c)
DAV:   7     0.445958330029E+02    0.93533E-07   -0.10600E-06  3678   0.108E-02
   1 F= 0.44595833E+02 E0= 0.44596650E+02  d E =-.163399E-02

the core state eigenenergies are
   1-  1s -69678.0536  2s -12066.5121  2p -10563.2675  3s  -2788.2544  3p  -2341.6068
       3d  -1829.9960  4s   -575.0100  4p   -427.4028  4d   -239.8691  4f    -30.2408
```

A level's depth is the Fermi level less its own energy:

| Site | Shell | Depth in r²SCAN (eV) | Depth in LAK (eV) |
| --- | --- | --- | --- |
| W1 | 4f | 39.551 | 42.985 |

Its holes are made in a supercell of 32 atoms, in which a hole's images lie at least 8.9 Å away. It has no gap, so the electron stays in the cell, at the Fermi level.

A hole in W1's 4f shell, on a 5×5×5 mesh. The settings with the hole are below, and then the last cycles without it and with it.

```
ENCUT = 450
LREAL = Auto
NBANDS = 239
ISMEAR = 0
SIGMA = 0.1
METAGGA = R2SCAN
ICORELEVEL = 2
CLNT = 1
CLN = 4
CLL = 3
CLZ = 1
NELECT = 449.0

       N       E                     dE             d eps       ncg     rms          rms(c)
DAV:   8    -0.164537369937E+04    0.50019E-04   -0.12672E-03  5760   0.147E-01    0.208E-01
DAV:   9    -0.164537370727E+04   -0.78937E-05   -0.17862E-04  4616   0.486E-02
   1 F= -.16453737E+04 E0= -.16453466E+04  d E =-.542839E-01
the core state eigenenergies are
   1-  1s -69646.1653  2s -12047.5417  2p -10542.4405  3s  -2780.6453  3p  -2333.5068
       3d  -1820.5758  4s   -571.9893  4p   -424.4104  4d   -236.9028  4f    -28.2069

       N       E                     dE             d eps       ncg     rms          rms(c)
DAV:  24    -0.186381627940E+04   -0.83121E-04   -0.70444E-04  5840   0.702E-02    0.487E-01
DAV:  25    -0.186381626644E+04    0.12952E-04   -0.42741E-05  3064   0.258E-02
   1 F= -.18638163E+04 E0= -.18637837E+04  d E =-.651961E-01
```

VASP's list of core levels for the supercell without the hole has it at -28.2069 eV, and that run has its Fermi level at 11.3950 eV. So the hole adds (-1863.784) − (-1645.347) + (-28.207) − (11.395) = -258.039 eV to the level's depth.

| Site | Depth (eV) | Hole taken from | What it adds (eV) | Sum (eV) |
| --- | --- | --- | --- | --- |
| W1 | 39.551 | W1 | -258.039 | -218.488 |

### Shifts

The mean of Ga's sums in LuGa2, weighted by atoms, is -356.064 eV. So Ga1's line lies at -356.314 − (-356.064) = -0.25 eV from it. The column without the hole is the same difference of the depths alone, and the error bar is how much that changes in LAK.

| Element | Reference | Mean of its sums (eV) |
| --- | --- | --- |
| Ga | LuGa2 | -356.064 |
| Lu | LuGa2 | -732.101 |
| W | W | -218.488 |

| Line | Phase | Site | Atoms | Reference | Shift (eV) | That shell's level, without the hole (eV) | Own hole |
| --- | --- | --- | --- | --- | --- | --- | --- |
| Ga 2p | S3 | Ga1 | 2 | LuGa2 | -0.25 ± 0.06 | -0.24 | no |
| Ga 2p | S3 | Ga2 | 2 | LuGa2 | +0.30 ± 0.01 | +0.26 | no |
| Ga 2p | S3 | Ga3 | 2 | LuGa2 | -0.24 ± 0.06 | -0.23 | yes |
| Ga 2p | S3 | Ga4 | 2 | LuGa2 | -0.24 ± 0.06 | -0.23 | no |
| Ga 2p | S3 | Ga5 | 2 | LuGa2 | +0.36 ± 0.01 | +0.32 | no |
| Ga 2p | S3 | Ga6 | 2 | LuGa2 | +0.35 ± 0.01 | +0.32 | no |
| Ga 2p | S3 | Ga7 | 2 | LuGa2 | -0.25 ± 0.06 | -0.24 | no |
| Ga 2p | S3 | Ga8 | 2 | LuGa2 | +0.29 ± 0.01 | +0.26 | yes |
| Lu 3d | S3 | Lu1 | 2 | LuGa2 | -0.10 ± 0.02 | -0.06 | no |
| Lu 3d | S3 | Lu2 | 2 | LuGa2 | -0.02 ± 0.01 | -0.01 | yes |
| Lu 3d | S3 | Lu3 | 2 | LuGa2 | -0.08 ± 0.02 | -0.05 | yes |
| Lu 3d | S3 | Lu4 | 2 | LuGa2 | -0.07 ± 0.03 | -0.04 | no |
| W 4f | S3 | W1 | 2 | W | -0.10 ± 0.03 | -0.10 | yes |
| W 4f | S3 | W2 | 2 | W | -0.21 ± 0.05 | -0.12 | no |
| W 4f | S3 | W3 | 2 | W | -0.19 ± 0.05 | -0.11 | yes |
| W 4f | S3 | W4 | 2 | W | -0.10 ± 0.03 | -0.11 | no |
| W 4f | S3 | W5 | 2 | W | -0.33 ± 0.05 | -0.24 | no |
| W 4f | S3 | W6 | 2 | W | -0.32 ± 0.05 | -0.23 | no |
| W 4f | S3 | W7 | 2 | W | -0.10 ± 0.03 | -0.11 | no |
| W 4f | S3 | W8 | 2 | W | -0.19 ± 0.05 | -0.11 | no |
| W 4f | S3 | W9 | 2 | W | -0.21 ± 0.05 | -0.13 | no |
| W 4f | S3 | W10 | 2 | W | -0.10 ± 0.03 | -0.11 | no |
| W 4f | S3 | W11 | 2 | W | -0.30 ± 0.05 | -0.22 | no |
| W 4f | S3 | W12 | 2 | W | -0.32 ± 0.05 | -0.24 | no |

The spacing of two elements' lines needs no valence top, and no correction for images while both holes stay compact, so its change from a competing phase is the surer mark. Its error bar is how much the same change, taken from the depths alone, differs in LAK.

| Lines | Phase | Competing phase | Difference of the mean sums (eV) | The same in the competing phase (eV) | Change (eV) |
| --- | --- | --- | --- | --- | --- |
| Lu 3d − Ga 2p | S3 | LuGa2 | -376.143 | -376.037 | -0.11 ± 0.01 |

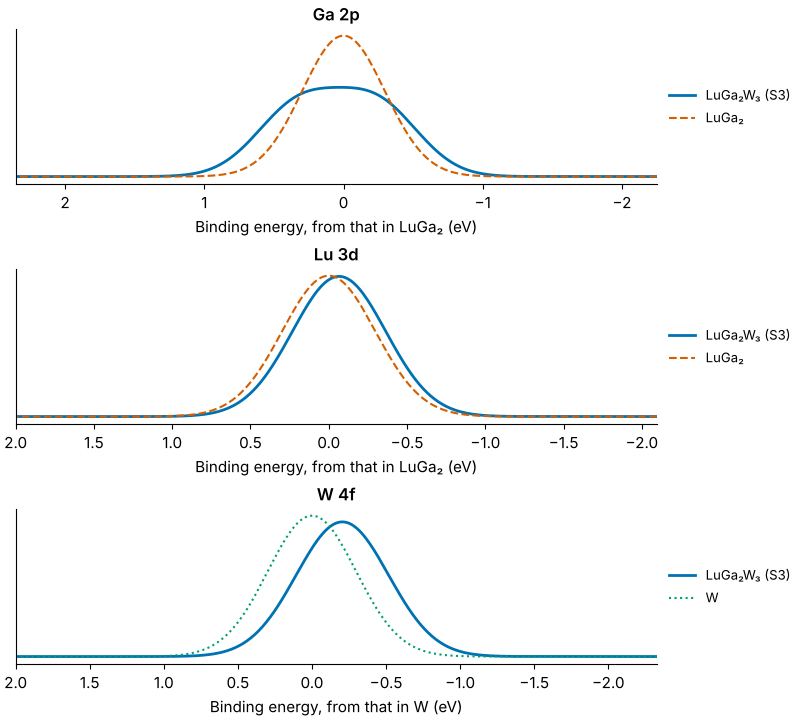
The core-level photoemission lines of LuGa2W3 (S3) and of its competing phases, with a core hole, in r²SCAN. Each crystal's energies are counted from its own valence top, or Fermi level if it has no gap, so unless both are metals, an offset between two crystals' lines includes the difference between those zeros. Each panel's zero is the mean line of the phase that its axis names. Lines are drawn 0.7 eV wide, without spin–orbit partners or satellites.


Each is the whole time from the start to the converged result. Like runs can differ several times over from one machine to another.

```
```

## Valence photoemission of LuGa2W3, polymorph S3

An X-ray ejects a valence electron from close to a nucleus, where its orbital is much as in the free atom. So the spectrum is the density of filled states, with each element's s, p, d and f parts weighted by that atomic shell's cross-section: I(E) = Σ (σ/s) × D(E), with s the share that is explained below. The weights fall at different rates as the photons harden, so two photon energies tell the orbitals apart.

The states are from r²SCAN, at a cutoff of 500 eV, on the structure that r²SCAN+rVV10 relaxed, and are repeated in LAK, a meta-GGA of another design, for an error bar. Their energies are Kohn–Sham levels, which put localised bands at too small a binding energy. Spin–orbit splitting, satellites, lifetimes and the angle of emission are left out. Spectra are broadened to 0.6 eV at half height.

A cross-section is for a whole electron, while D(E) counts only the part of each state that lies inside the atoms' spheres. So each cross-section is divided by the share of the free atom's orbital that lies inside the same sphere. That is rough where the share is small, as for a cation's empty outer shells.

Nothing bound by more than 34 eV is shown, nor these shells, which lie near that limit or are frozen in the core: W 4f.

Polymorph S3 has the space group P-1 and 48 atoms in its cell. Taken as metals: LuGa2W3, LuGa2, W.

For reference, LuGa2 and W are relaxed in the same way and put through the same calculation. They made up the lowest mixture of competing phases at 0 K in the learned potential of the structure search. DFT may favour another mixture, so a sample that split could hold other phases, with other spectra.

The cross-sections are calculated for free atoms in their ground configurations, in the Hartree–Fock–Slater model, without relativity. For each electron of a shell l they are σ = (4π²αω/3)[l R(l − 1)² + (l + 1) R(l + 1)²]/(2l + 1), with R the radial dipole integral to the continuum. Each orbital is given the cross-section of the element's outermost shell of that kind. Where the filled s or p shell beneath is in the valence too, states within 6 eV of that deep band's peak are given the deep shell's cross-section instead. A d or f part with no such shell in the valence is mostly the neighbours' tails, and gets no weight.

| Shell | Level in the free atom (eV) | Barns per electron at 1.5 keV | Barns per electron at 6 keV | Radius set for the sphere (Å) | Share inside it |
| --- | --- | --- | --- | --- | --- |
| Ga 4s | -11.4 | 585 | 32.7 | 1.22 | 0.576 |
| Ga 4p | -4.9 | 236 | 5.33 | 1.22 | 0.267 |
| Ga 3d | -27.8 | 1440 | 7.24 | 1.22 | 0.994 |
| Lu 6s | -5.7 | 204 | 15.5 | 1.45 | 0.202 |
| Lu 6p | -3.1 | 86.6 | 5.57 | 1.45 | 0.0512 |
| Lu 5p | -34.9 | 2190 | 141 | 1.45 | 0.984 |
| Lu 5d | -5.3 | 940 | 26.9 | 1.45 | 0.724 |
| Lu 4f | -24.7 | 6690 | 36.2 | 1.45 | 0.999 |
| W 6s | -6.6 | 271 | 20.8 | 1.45 | 0.309 |
| W 6p | -3.4 | 113 | 7.55 | 1.45 | 0.0901 |
| W 5d | -9.3 | 1600 | 50.6 | 1.45 | 0.881 |

### LuGa2W3, polymorph S3

In r²SCAN, on a 6×4×3 mesh, the Fermi level is at 9.0821 eV. The settings and the last cycles are below, and then, as a sample of VASP's projections, those of the highest filled band at the first k-point. The atoms are 16 Ga, 8 Lu, 24 W, in that order.

```
ENCUT = 500
ISMEAR = 0
SIGMA = 0.1
METAGGA = R2SCAN
LORBIT = 1
RWIGS = 1.22 1.45 1.45

       N       E                     dE             d eps       ncg     rms          rms(c)
DAV:   6    -0.178197280656E+04   -0.99126E-04   -0.18668E-04 28575   0.869E-02    0.972E-02
DAV:   7    -0.178197281580E+04   -0.92373E-05   -0.52054E-05 23010   0.155E-02
   1 F= -.17819728E+04 E0= -.17819431E+04  d E =-.593565E-01

band   374 # energy    9.04174716 # occ.  1.43134525
ion      s     py     pz     px    dxy    dyz    dz2    dxz  x2-y2  fy3x2   fxyz   fyz2    fz3   fxz2   fzx2    fx3    tot
    1  0.000  0.000  0.000  0.000  0.000  0.000  0.000  0.000  0.001  0.000  0.000  0.000  0.000  0.000  0.000  0.000  0.002
    2  0.000  0.000  0.000  0.000  0.000  0.000  0.000  0.000  0.000  0.000  0.000  0.000  0.000  0.000  0.000  0.000  0.001
    3  0.000  0.000  0.000  0.000  0.000  0.000  0.000  0.000  0.000  0.000  0.000  0.000  0.000  0.000  0.000  0.000  0.001
    4  0.000  0.000  0.000  0.000  0.000  0.000  0.000  0.000  0.000  0.000  0.000  0.000  0.000  0.000  0.000  0.000  0.001
    5  0.000  0.000  0.000  0.000  0.000  0.000  0.000  0.000  0.000  0.000  0.000  0.000  0.000  0.000  0.000  0.000  0.001
    6  0.000  0.000  0.000  0.000  0.000  0.000  0.000  0.000  0.000  0.000  0.000  0.000  0.000  0.000  0.000  0.000  0.001
    7  0.000  0.000  0.000  0.000  0.000  0.000  0.000  0.000  0.000  0.000  0.000  0.000  0.000  0.000  0.000  0.000  0.001
    8  0.000  0.000  0.000  0.000  0.000  0.000  0.000  0.000  0.000  0.000  0.000  0.000  0.000  0.000  0.000  0.000  0.001
    9  0.000  0.000  0.000  0.000  0.000  0.000  0.000  0.000  0.001  0.000  0.000  0.000  0.000  0.000  0.000  0.000  0.002
   10  0.000  0.000  0.000  0.000  0.000  0.000  0.000  0.000  0.000  0.000  0.000  0.000  0.000  0.000  0.000  0.000  0.001
   11  0.000  0.000  0.000  0.000  0.000  0.000  0.000  0.000  0.000  0.000  0.000  0.000  0.000  0.000  0.000  0.000  0.001
   12  0.000  0.000  0.000  0.000  0.000  0.000  0.000  0.000  0.000  0.000  0.000  0.000  0.000  0.000  0.000  0.000  0.001
   13  0.000  0.000  0.000  0.000  0.000  0.000  0.000  0.000  0.000  0.000  0.000  0.000  0.000  0.000  0.000  0.000  0.001
   14  0.000  0.000  0.000  0.000  0.000  0.000  0.000  0.000  0.000  0.000  0.000  0.000  0.000  0.000  0.000  0.000  0.001
   15  0.000  0.000  0.000  0.000  0.000  0.000  0.000  0.000  0.001  0.000  0.000  0.000  0.000  0.000  0.000  0.000  0.002
   16  0.000  0.000  0.000  0.000  0.000  0.000  0.000  0.000  0.001  0.000  0.000  0.000  0.000  0.000  0.000  0.000  0.002
   17  0.000  0.000  0.000  0.000  0.000  0.000  0.002  0.000  0.001  0.000  0.000  0.000  0.000  0.000  0.000  0.000  0.004
   18  0.000  0.000  0.000  0.000  0.000  0.000  0.003  0.000  0.000  0.000  0.000  0.000  0.000  0.000  0.000  0.000  0.004
   19  0.000  0.000  0.000  0.000  0.000  0.000  0.004  0.000  0.000  0.000  0.000  0.000  0.000  0.000  0.000  0.000  0.005
   20  0.000  0.000  0.000  0.000  0.000  0.000  0.005  0.000  0.000  0.000  0.000  0.000  0.000  0.000  0.000  0.000  0.006
   21  0.000  0.000  0.000  0.000  0.000  0.000  0.005  0.000  0.000  0.000  0.000  0.000  0.000  0.000  0.000  0.000  0.006
   22  0.000  0.000  0.000  0.000  0.000  0.000  0.004  0.000  0.000  0.000  0.000  0.000  0.000  0.000  0.000  0.000  0.005
   23  0.000  0.000  0.000  0.000  0.000  0.000  0.003  0.000  0.000  0.000  0.000  0.000  0.000  0.000  0.000  0.000  0.004
   24  0.000  0.000  0.000  0.000  0.000  0.000  0.002  0.000  0.001  0.000  0.000  0.000  0.000  0.000  0.000  0.000  0.004
   25  0.000  0.000  0.002  0.000  0.000  0.000  0.002  0.000  0.001  0.000  0.000  0.000  0.000  0.000  0.000  0.000  0.005
   26  0.000  0.004  0.000  0.000  0.000  0.004  0.013  0.000  0.003  0.001  0.000  0.000  0.000  0.000  0.000  0.000  0.026
   27  0.000  0.004  0.000  0.000  0.000  0.004  0.014  0.000  0.002  0.001  0.000  0.000  0.000  0.000  0.000  0.000  0.026
   28  0.000  0.000  0.002  0.000  0.000  0.000  0.003  0.000  0.001  0.000  0.000  0.000  0.000  0.000  0.001  0.000  0.007
   29  0.001  0.000  0.001  0.000  0.000  0.001  0.040  0.000  0.019  0.000  0.000  0.000  0.000  0.000  0.000  0.000  0.063
   30  0.002  0.000  0.001  0.000  0.000  0.000  0.029  0.000  0.018  0.000  0.000  0.000  0.000  0.000  0.000  0.000  0.051
   31  0.000  0.000  0.001  0.000  0.000  0.000  0.002  0.000  0.001  0.000  0.000  0.000  0.000  0.000  0.001  0.000  0.006
   32  0.000  0.005  0.000  0.000  0.000  0.004  0.014  0.000  0.002  0.001  0.000  0.001  0.000  0.000  0.000  0.000  0.027
   33  0.000  0.004  0.000  0.000  0.000  0.004  0.012  0.000  0.003  0.001  0.000  0.000  0.000  0.000  0.000  0.000  0.026
   34  0.000  0.000  0.001  0.000  0.000  0.000  0.001  0.000  0.001  0.000  0.000  0.000  0.000  0.000  0.000  0.000  0.005
   35  0.002  0.000  0.000  0.000  0.000  0.001  0.037  0.000  0.021  0.000  0.000  0.000  0.000  0.000  0.000  0.000  0.060
   36  0.001  0.000  0.001  0.000  0.000  0.000  0.043  0.000  0.021  0.000  0.000  0.000  0.000  0.000  0.000  0.000  0.067
   37  0.000  0.000  0.001  0.000  0.000  0.000  0.001  0.000  0.001  0.000  0.000  0.000  0.000  0.000  0.000  0.000  0.005
   38  0.000  0.004  0.000  0.000  0.000  0.004  0.012  0.000  0.003  0.001  0.000  0.000  0.000  0.000  0.000  0.000  0.026
   39  0.000  0.005  0.000  0.000  0.000  0.004  0.014  0.000  0.002  0.001  0.000  0.001  0.000  0.000  0.000  0.000  0.027
   40  0.000  0.000  0.001  0.000  0.000  0.000  0.002  0.000  0.001  0.000  0.000  0.000  0.000  0.000  0.001  0.000  0.006
   41  0.001  0.000  0.001  0.000  0.000  0.000  0.043  0.000  0.021  0.000  0.000  0.000  0.000  0.000  0.000  0.000  0.067
   42  0.002  0.000  0.000  0.000  0.000  0.001  0.037  0.000  0.021  0.000  0.000  0.000  0.000  0.000  0.000  0.000  0.060
   43  0.000  0.000  0.002  0.000  0.000  0.000  0.003  0.000  0.001  0.000  0.000  0.000  0.000  0.000  0.001  0.000  0.007
   44  0.000  0.004  0.000  0.000  0.000  0.004  0.014  0.000  0.002  0.001  0.000  0.000  0.000  0.000  0.000  0.000  0.026
   45  0.000  0.004  0.000  0.000  0.000  0.004  0.013  0.000  0.003  0.001  0.000  0.000  0.000  0.000  0.000  0.000  0.026
   46  0.000  0.000  0.002  0.000  0.000  0.000  0.002  0.000  0.001  0.000  0.000  0.000  0.000  0.000  0.000  0.000  0.005
   47  0.002  0.000  0.001  0.000  0.000  0.000  0.029  0.000  0.018  0.000  0.000  0.000  0.000  0.000  0.000  0.000  0.051
   48  0.001  0.000  0.001  0.000  0.000  0.001  0.040  0.000  0.019  0.000  0.000  0.000  0.000  0.000  0.000  0.000  0.063
tot    0.026  0.039  0.018  0.002  0.001  0.042  0.447  0.001  0.193  0.012  0.000  0.006  0.003  0.000  0.006  0.000  0.795
```

In LAK, on a 6×4×3 mesh, the Fermi level is at 9.3451 eV. The settings and the last cycles are below, and then, as a sample of VASP's projections, those of the highest filled band at the first k-point. The atoms are 16 Ga, 8 Lu, 24 W, in that order.

```
ENCUT = 500
ISMEAR = 0
SIGMA = 0.1
METAGGA = LAK
LORBIT = 1
RWIGS = 1.22 1.45 1.45

       N       E                     dE             d eps       ncg     rms          rms(c)
DAV:   4     0.171168360359E+04   -0.21280E-05   -0.34438E-05 23535   0.117E-02    0.432E-02
DAV:   5     0.171168359349E+04   -0.10103E-04   -0.91245E-06 22410   0.945E-03
   1 F= 0.17116836E+04 E0= 0.17117112E+04  d E =-.551323E-01

band   374 # energy    9.29779050 # occ.  1.49656255
ion      s     py     pz     px    dxy    dyz    dz2    dxz  x2-y2  fy3x2   fxyz   fyz2    fz3   fxz2   fzx2    fx3    tot
    1  0.000  0.000  0.000  0.000  0.000  0.000  0.000  0.000  0.001  0.000  0.000  0.000  0.000  0.000  0.000  0.000  0.002
    2  0.000  0.000  0.000  0.000  0.000  0.000  0.000  0.000  0.000  0.000  0.000  0.000  0.000  0.000  0.000  0.000  0.001
    3  0.000  0.000  0.000  0.000  0.000  0.000  0.000  0.000  0.000  0.000  0.000  0.000  0.000  0.000  0.000  0.000  0.001
    4  0.000  0.000  0.000  0.000  0.000  0.000  0.000  0.000  0.000  0.000  0.000  0.000  0.000  0.000  0.000  0.000  0.001
    5  0.000  0.000  0.000  0.000  0.000  0.000  0.000  0.000  0.000  0.000  0.000  0.000  0.000  0.000  0.000  0.000  0.001
    6  0.000  0.000  0.000  0.000  0.000  0.000  0.000  0.000  0.000  0.000  0.000  0.000  0.000  0.000  0.000  0.000  0.001
    7  0.000  0.000  0.000  0.000  0.000  0.000  0.000  0.000  0.000  0.000  0.000  0.000  0.000  0.000  0.000  0.000  0.001
    8  0.000  0.000  0.000  0.000  0.000  0.000  0.000  0.000  0.000  0.000  0.000  0.000  0.000  0.000  0.000  0.000  0.001
    9  0.000  0.000  0.000  0.000  0.000  0.000  0.000  0.000  0.001  0.000  0.000  0.000  0.000  0.000  0.000  0.000  0.002
   10  0.000  0.000  0.000  0.000  0.000  0.000  0.000  0.000  0.000  0.000  0.000  0.000  0.000  0.000  0.000  0.000  0.001
   11  0.000  0.000  0.000  0.000  0.000  0.000  0.000  0.000  0.000  0.000  0.000  0.000  0.000  0.000  0.000  0.000  0.001
   12  0.000  0.000  0.000  0.000  0.000  0.000  0.000  0.000  0.000  0.000  0.000  0.000  0.000  0.000  0.000  0.000  0.001
   13  0.000  0.000  0.000  0.000  0.000  0.000  0.000  0.000  0.000  0.000  0.000  0.000  0.000  0.000  0.000  0.000  0.001
   14  0.000  0.000  0.000  0.000  0.000  0.000  0.000  0.000  0.000  0.000  0.000  0.000  0.000  0.000  0.000  0.000  0.001
   15  0.000  0.000  0.000  0.000  0.000  0.000  0.000  0.000  0.001  0.000  0.000  0.000  0.000  0.000  0.000  0.000  0.002
   16  0.000  0.000  0.000  0.000  0.000  0.000  0.000  0.000  0.001  0.000  0.000  0.000  0.000  0.000  0.000  0.000  0.002
   17  0.000  0.000  0.000  0.000  0.000  0.000  0.002  0.000  0.001  0.000  0.000  0.000  0.000  0.000  0.000  0.000  0.004
   18  0.000  0.000  0.000  0.000  0.000  0.000  0.003  0.000  0.000  0.000  0.000  0.000  0.000  0.000  0.000  0.000  0.004
   19  0.000  0.000  0.000  0.000  0.000  0.000  0.004  0.000  0.000  0.000  0.000  0.000  0.000  0.000  0.000  0.000  0.005
   20  0.001  0.000  0.000  0.000  0.000  0.000  0.005  0.000  0.000  0.000  0.000  0.000  0.000  0.000  0.000  0.000  0.006
   21  0.001  0.000  0.000  0.000  0.000  0.000  0.005  0.000  0.000  0.000  0.000  0.000  0.000  0.000  0.000  0.000  0.006
   22  0.000  0.000  0.000  0.000  0.000  0.000  0.004  0.000  0.000  0.000  0.000  0.000  0.000  0.000  0.000  0.000  0.005
   23  0.000  0.000  0.000  0.000  0.000  0.000  0.003  0.000  0.000  0.000  0.000  0.000  0.000  0.000  0.000  0.000  0.004
   24  0.000  0.000  0.000  0.000  0.000  0.000  0.002  0.000  0.001  0.000  0.000  0.000  0.000  0.000  0.000  0.000  0.004
   25  0.000  0.000  0.002  0.000  0.000  0.000  0.002  0.000  0.001  0.000  0.000  0.000  0.000  0.000  0.000  0.000  0.006
   26  0.000  0.004  0.000  0.000  0.000  0.004  0.012  0.000  0.003  0.001  0.000  0.001  0.000  0.000  0.000  0.000  0.026
   27  0.000  0.004  0.000  0.000  0.000  0.004  0.013  0.000  0.002  0.001  0.000  0.000  0.000  0.000  0.000  0.000  0.026
   28  0.000  0.000  0.002  0.000  0.000  0.000  0.003  0.000  0.001  0.000  0.000  0.000  0.000  0.000  0.001  0.000  0.008
   29  0.001  0.000  0.001  0.000  0.000  0.001  0.039  0.000  0.020  0.000  0.000  0.000  0.000  0.000  0.000  0.000  0.062
   30  0.002  0.000  0.001  0.000  0.000  0.000  0.028  0.000  0.018  0.000  0.000  0.000  0.000  0.000  0.000  0.000  0.050
   31  0.001  0.000  0.002  0.000  0.000  0.000  0.003  0.000  0.001  0.000  0.000  0.000  0.000  0.000  0.001  0.000  0.006
   32  0.000  0.005  0.000  0.000  0.000  0.004  0.013  0.000  0.002  0.001  0.000  0.001  0.000  0.000  0.000  0.000  0.026
   33  0.000  0.004  0.000  0.000  0.000  0.004  0.012  0.000  0.003  0.001  0.000  0.000  0.000  0.000  0.000  0.000  0.025
   34  0.000  0.000  0.001  0.000  0.000  0.000  0.001  0.000  0.002  0.000  0.000  0.000  0.000  0.000  0.000  0.000  0.005
   35  0.002  0.000  0.000  0.000  0.000  0.001  0.035  0.000  0.021  0.000  0.000  0.000  0.000  0.000  0.000  0.000  0.059
   36  0.001  0.000  0.001  0.000  0.000  0.000  0.042  0.000  0.021  0.000  0.000  0.000  0.000  0.000  0.000  0.000  0.066
   37  0.000  0.000  0.001  0.000  0.000  0.000  0.001  0.000  0.002  0.000  0.000  0.000  0.000  0.000  0.000  0.000  0.005
   38  0.000  0.004  0.000  0.000  0.000  0.004  0.012  0.000  0.003  0.001  0.000  0.000  0.000  0.000  0.000  0.000  0.025
   39  0.000  0.005  0.000  0.000  0.000  0.004  0.013  0.000  0.002  0.001  0.000  0.001  0.000  0.000  0.000  0.000  0.026
   40  0.001  0.000  0.002  0.000  0.000  0.000  0.003  0.000  0.001  0.000  0.000  0.000  0.000  0.000  0.001  0.000  0.006
   41  0.001  0.000  0.001  0.000  0.000  0.000  0.042  0.000  0.021  0.000  0.000  0.000  0.000  0.000  0.000  0.000  0.066
   42  0.002  0.000  0.000  0.000  0.000  0.001  0.035  0.000  0.021  0.000  0.000  0.000  0.000  0.000  0.000  0.000  0.059
   43  0.000  0.000  0.002  0.000  0.000  0.000  0.003  0.000  0.001  0.000  0.000  0.000  0.000  0.000  0.001  0.000  0.008
   44  0.000  0.004  0.000  0.000  0.000  0.004  0.013  0.000  0.002  0.001  0.000  0.000  0.000  0.000  0.000  0.000  0.026
   45  0.000  0.004  0.000  0.000  0.000  0.004  0.012  0.000  0.003  0.001  0.000  0.001  0.000  0.000  0.000  0.000  0.026
   46  0.000  0.000  0.002  0.000  0.000  0.000  0.002  0.000  0.001  0.000  0.000  0.000  0.000  0.000  0.000  0.000  0.006
   47  0.002  0.000  0.001  0.000  0.000  0.000  0.028  0.000  0.018  0.000  0.000  0.000  0.000  0.000  0.000  0.000  0.050
   48  0.001  0.000  0.001  0.000  0.000  0.001  0.039  0.000  0.020  0.000  0.000  0.000  0.000  0.000  0.000  0.000  0.062
tot    0.027  0.039  0.020  0.002  0.000  0.042  0.434  0.001  0.196  0.012  0.000  0.006  0.004  0.000  0.006  0.000  0.788
```

The filled states of r²SCAN, per eV and atom, summed from VASP's projections with a Gaussian of standard deviation 0.15 eV, and the two spectra in barns per eV and atom, are below. Rows with next to no filled states are left out.

| Binding energy (eV) | Ga s | Ga p | Ga d | Lu s | Lu p | Lu d | Lu f | W s | W p | W d | W f | At 1.5 keV | At 6 keV |
| --- | --- | --- | --- | --- | --- | --- | --- | --- | --- | --- | --- | --- | --- |
| -0.2 | 0.000 | 0.001 | 0.000 | 0.000 | 0.000 | 0.003 | 0.000 | 0.000 | 0.002 | 0.012 | 0.000 | 76.9 | 2.59 |
| 0.0 | 0.001 | 0.007 | 0.002 | 0.001 | 0.001 | 0.015 | 0.000 | 0.001 | 0.010 | 0.063 | 0.002 | 193 | 6.54 |
| 0.2 | 0.002 | 0.016 | 0.005 | 0.002 | 0.002 | 0.028 | 0.001 | 0.002 | 0.026 | 0.151 | 0.005 | 336 | 11.4 |
| 0.4 | 0.003 | 0.020 | 0.005 | 0.002 | 0.003 | 0.031 | 0.001 | 0.003 | 0.034 | 0.192 | 0.006 | 446 | 15.2 |
| 0.6 | 0.003 | 0.024 | 0.005 | 0.002 | 0.003 | 0.032 | 0.001 | 0.004 | 0.039 | 0.194 | 0.006 | 523 | 18 |
| 0.8 | 0.003 | 0.033 | 0.006 | 0.002 | 0.004 | 0.039 | 0.002 | 0.005 | 0.052 | 0.240 | 0.007 | 602 | 20.8 |
| 1.0 | 0.003 | 0.038 | 0.006 | 0.002 | 0.004 | 0.045 | 0.002 | 0.006 | 0.054 | 0.268 | 0.007 | 678 | 23.3 |
| 1.2 | 0.003 | 0.043 | 0.007 | 0.003 | 0.005 | 0.045 | 0.002 | 0.007 | 0.052 | 0.294 | 0.008 | 744 | 25.5 |
| 1.4 | 0.004 | 0.046 | 0.006 | 0.002 | 0.005 | 0.040 | 0.002 | 0.007 | 0.054 | 0.331 | 0.008 | 820 | 28 |
| 1.6 | 0.004 | 0.049 | 0.006 | 0.002 | 0.005 | 0.035 | 0.002 | 0.006 | 0.057 | 0.383 | 0.008 | 916 | 31.1 |
| 1.8 | 0.004 | 0.061 | 0.005 | 0.002 | 0.007 | 0.038 | 0.002 | 0.008 | 0.068 | 0.450 | 0.009 | 1010 | 34.3 |
| 2.0 | 0.005 | 0.070 | 0.005 | 0.002 | 0.008 | 0.041 | 0.003 | 0.009 | 0.066 | 0.458 | 0.009 | 1060 | 35.8 |
| 2.2 | 0.005 | 0.068 | 0.005 | 0.002 | 0.008 | 0.036 | 0.003 | 0.010 | 0.058 | 0.450 | 0.009 | 1070 | 36.1 |
| 2.4 | 0.005 | 0.067 | 0.005 | 0.003 | 0.008 | 0.029 | 0.003 | 0.009 | 0.053 | 0.471 | 0.008 | 1080 | 36.2 |
| 2.6 | 0.005 | 0.073 | 0.004 | 0.003 | 0.009 | 0.027 | 0.003 | 0.008 | 0.050 | 0.500 | 0.007 | 1080 | 36 |
| 2.8 | 0.006 | 0.069 | 0.004 | 0.003 | 0.008 | 0.022 | 0.003 | 0.006 | 0.043 | 0.472 | 0.006 | 1030 | 34.1 |
| 3.0 | 0.006 | 0.059 | 0.003 | 0.003 | 0.007 | 0.016 | 0.003 | 0.005 | 0.036 | 0.421 | 0.005 | 941 | 31 |
| 3.2 | 0.006 | 0.048 | 0.003 | 0.004 | 0.005 | 0.012 | 0.003 | 0.005 | 0.033 | 0.389 | 0.005 | 833 | 27.5 |
| 3.4 | 0.007 | 0.034 | 0.002 | 0.005 | 0.004 | 0.008 | 0.003 | 0.006 | 0.027 | 0.317 | 0.003 | 715 | 23.6 |
| 3.6 | 0.009 | 0.029 | 0.002 | 0.006 | 0.003 | 0.007 | 0.004 | 0.009 | 0.024 | 0.256 | 0.002 | 607 | 20.1 |
| 3.8 | 0.011 | 0.027 | 0.002 | 0.007 | 0.003 | 0.006 | 0.006 | 0.014 | 0.022 | 0.201 | 0.002 | 541 | 17.9 |
| 4.0 | 0.011 | 0.025 | 0.002 | 0.006 | 0.002 | 0.006 | 0.008 | 0.020 | 0.022 | 0.187 | 0.002 | 553 | 17.9 |
| 4.2 | 0.013 | 0.025 | 0.002 | 0.006 | 0.002 | 0.005 | 0.014 | 0.030 | 0.024 | 0.214 | 0.002 | 731 | 20.6 |
| 4.4 | 0.017 | 0.028 | 0.002 | 0.006 | 0.003 | 0.006 | 0.027 | 0.045 | 0.032 | 0.285 | 0.003 | 1630 | 27.6 |
| 4.6 | 0.017 | 0.026 | 0.002 | 0.005 | 0.002 | 0.006 | 0.117 | 0.049 | 0.029 | 0.262 | 0.002 | 5460 | 48.4 |
| 4.8 | 0.016 | 0.024 | 0.002 | 0.005 | 0.002 | 0.006 | 1.417 | 0.049 | 0.023 | 0.215 | 0.001 | 14500 | 96.1 |
| 5.0 | 0.014 | 0.023 | 0.001 | 0.005 | 0.002 | 0.004 | 5.288 | 0.054 | 0.019 | 0.186 | 0.001 | 23200 | 142 |
| 5.2 | 0.016 | 0.025 | 0.001 | 0.005 | 0.002 | 0.004 | 3.974 | 0.064 | 0.019 | 0.165 | 0.000 | 20900 | 128 |
| 5.4 | 0.018 | 0.023 | 0.001 | 0.005 | 0.002 | 0.005 | 0.637 | 0.068 | 0.019 | 0.143 | 0.000 | 10700 | 71.5 |
| 5.6 | 0.015 | 0.016 | 0.001 | 0.003 | 0.001 | 0.004 | 0.044 | 0.060 | 0.014 | 0.111 | 0.000 | 3250 | 29.5 |
| 5.8 | 0.016 | 0.012 | 0.001 | 0.002 | 0.001 | 0.003 | 0.010 | 0.061 | 0.014 | 0.084 | 0.000 | 769 | 14.1 |
| 6.0 | 0.017 | 0.009 | 0.001 | 0.001 | 0.001 | 0.002 | 0.005 | 0.048 | 0.012 | 0.051 | 0.000 | 281 | 9.63 |
| 6.2 | 0.022 | 0.009 | 0.001 | 0.001 | 0.001 | 0.003 | 0.004 | 0.037 | 0.010 | 0.031 | 0.000 | 191 | 7.94 |
| 6.4 | 0.030 | 0.010 | 0.001 | 0.001 | 0.001 | 0.003 | 0.003 | 0.040 | 0.012 | 0.029 | 0.000 | 164 | 7.29 |
| 6.6 | 0.035 | 0.009 | 0.001 | 0.001 | 0.001 | 0.004 | 0.002 | 0.033 | 0.010 | 0.022 | 0.000 | 146 | 6.72 |
| 6.8 | 0.035 | 0.008 | 0.001 | 0.001 | 0.001 | 0.004 | 0.001 | 0.025 | 0.008 | 0.015 | 0.000 | 127 | 6.04 |
| 7.0 | 0.036 | 0.008 | 0.001 | 0.001 | 0.001 | 0.003 | 0.001 | 0.024 | 0.007 | 0.012 | 0.000 | 114 | 5.61 |
| 7.2 | 0.037 | 0.007 | 0.001 | 0.001 | 0.001 | 0.003 | 0.001 | 0.023 | 0.007 | 0.010 | 0.000 | 112 | 5.64 |
| 7.4 | 0.050 | 0.007 | 0.001 | 0.001 | 0.002 | 0.004 | 0.001 | 0.023 | 0.007 | 0.011 | 0.000 | 120 | 6.1 |
| 7.6 | 0.061 | 0.008 | 0.002 | 0.001 | 0.002 | 0.005 | 0.001 | 0.024 | 0.007 | 0.011 | 0.000 | 126 | 6.48 |
| 7.8 | 0.056 | 0.007 | 0.002 | 0.001 | 0.002 | 0.005 | 0.000 | 0.023 | 0.006 | 0.009 | 0.000 | 123 | 6.42 |
| 8.0 | 0.058 | 0.006 | 0.002 | 0.001 | 0.002 | 0.004 | 0.000 | 0.022 | 0.005 | 0.007 | 0.000 | 116 | 6.16 |
| 8.2 | 0.057 | 0.005 | 0.002 | 0.001 | 0.003 | 0.003 | 0.000 | 0.020 | 0.004 | 0.006 | 0.000 | 109 | 5.84 |
| 8.4 | 0.054 | 0.004 | 0.002 | 0.001 | 0.003 | 0.002 | 0.000 | 0.017 | 0.004 | 0.004 | 0.000 | 101 | 5.51 |
| 8.6 | 0.054 | 0.004 | 0.002 | 0.001 | 0.003 | 0.002 | 0.000 | 0.017 | 0.003 | 0.003 | 0.000 | 94.9 | 5.24 |
| 8.8 | 0.050 | 0.004 | 0.001 | 0.002 | 0.003 | 0.001 | 0.000 | 0.019 | 0.003 | 0.003 | 0.000 | 87.8 | 4.94 |
| 9.0 | 0.042 | 0.003 | 0.001 | 0.002 | 0.003 | 0.001 | 0.000 | 0.018 | 0.003 | 0.002 | 0.000 | 78.6 | 4.48 |
| 9.2 | 0.041 | 0.003 | 0.001 | 0.002 | 0.002 | 0.001 | 0.000 | 0.013 | 0.002 | 0.001 | 0.000 | 69.8 | 3.99 |
| 9.4 | 0.039 | 0.003 | 0.001 | 0.002 | 0.002 | 0.001 | 0.000 | 0.012 | 0.001 | 0.001 | 0.000 | 61.9 | 3.55 |
| 9.6 | 0.033 | 0.002 | 0.001 | 0.003 | 0.001 | 0.000 | 0.000 | 0.010 | 0.001 | 0.001 | 0.000 | 53.7 | 3.09 |
| 14.4 | 0.000 | 0.000 | 0.006 | 0.000 | 0.000 | 0.000 | 0.000 | 0.000 | 0.000 | 0.000 | 0.000 | 346 | 1.76 |
| 14.6 | 0.000 | 0.000 | 0.276 | 0.000 | 0.000 | 0.000 | 0.000 | 0.000 | 0.000 | 0.000 | 0.000 | 1410 | 7.2 |
| 14.8 | 0.000 | 0.000 | 2.476 | 0.000 | 0.000 | 0.000 | 0.000 | 0.001 | 0.001 | 0.002 | 0.000 | 3240 | 16.6 |
| 15.0 | 0.001 | 0.000 | 4.311 | 0.000 | 0.000 | 0.000 | 0.000 | 0.001 | 0.001 | 0.004 | 0.000 | 4470 | 22.8 |
| 15.2 | 0.001 | 0.000 | 2.619 | 0.000 | 0.000 | 0.000 | 0.000 | 0.000 | 0.000 | 0.001 | 0.000 | 4370 | 22.3 |
| 15.4 | 0.002 | 0.001 | 2.730 | 0.000 | 0.000 | 0.000 | 0.000 | 0.000 | 0.000 | 0.000 | 0.000 | 3820 | 19.4 |
| 15.6 | 0.002 | 0.001 | 2.531 | 0.000 | 0.000 | 0.000 | 0.000 | 0.000 | 0.000 | 0.000 | 0.000 | 3040 | 15.4 |
| 15.8 | 0.001 | 0.000 | 1.126 | 0.000 | 0.000 | 0.000 | 0.000 | 0.000 | 0.000 | 0.000 | 0.000 | 1830 | 9.28 |
| 16.0 | 0.000 | 0.000 | 0.159 | 0.000 | 0.000 | 0.000 | 0.000 | 0.000 | 0.000 | 0.000 | 0.000 | 722 | 3.67 |
| 16.2 | 0.000 | 0.000 | 0.005 | 0.000 | 0.000 | 0.000 | 0.000 | 0.000 | 0.000 | 0.000 | 0.000 | 175 | 0.891 |
| 27.2 | 0.000 | 0.000 | 0.000 | 0.000 | 0.007 | 0.000 | 0.000 | 0.000 | 0.000 | 0.000 | 0.000 | 231 | 14.9 |
| 27.4 | 0.000 | 0.000 | 0.000 | 0.000 | 0.145 | 0.000 | 0.000 | 0.000 | 0.000 | 0.000 | 0.000 | 912 | 58.8 |
| 27.6 | 0.000 | 0.000 | 0.000 | 0.000 | 0.935 | 0.000 | 0.000 | 0.000 | 0.000 | 0.000 | 0.000 | 2150 | 139 |
| 27.8 | 0.000 | 0.000 | 0.000 | 0.000 | 2.013 | 0.000 | 0.000 | 0.000 | 0.000 | 0.000 | 0.000 | 3030 | 196 |
| 28.0 | 0.000 | 0.000 | 0.000 | 0.000 | 1.375 | 0.000 | 0.000 | 0.000 | 0.000 | 0.000 | 0.000 | 2550 | 164 |
| 28.2 | 0.000 | 0.000 | 0.000 | 0.000 | 0.281 | 0.000 | 0.000 | 0.000 | 0.000 | 0.000 | 0.000 | 1260 | 81.6 |
| 28.4 | 0.000 | 0.000 | 0.000 | 0.000 | 0.015 | 0.000 | 0.000 | 0.000 | 0.000 | 0.000 | 0.000 | 370 | 23.9 |

The peaks at 1.5 keV are below. A peak's place in LAK is the energy that has the same share of the electrons above it.

| Phase | Binding energy (eV) | In LAK (eV) | Height (b/eV per atom) | Made of |
| --- | --- | --- | --- | --- |
| S3 | 2.5 ± 0.1 | 2.6 | 1090 | W d 80% |
| S3 | 5.1 ± 0.1 | 5.2 | 23700 | Lu f 98% |
| S3 | 15.1 ± 0.1 | 15.2 | 4550 | Ga d 100% |
| S3 | 27.8 ± 0.1 | 27.7 | 3030 | Lu p 100% |

### LuGa2, a competing phase

In r²SCAN, on a 11×7×7 mesh, the Fermi level is at 6.2022 eV. The settings and the last cycles are below, and then, as a sample of VASP's projections, those of the highest filled band at the first k-point. The atoms are 4 Ga, 2 Lu, in that order.

```
ENCUT = 500
ISMEAR = 0
SIGMA = 0.1
METAGGA = R2SCAN
LORBIT = 1
RWIGS = 1.22 1.45

       N       E                     dE             d eps       ncg     rms          rms(c)
DAV:  16    -0.125746244748E+03   -0.15996E-04   -0.43714E-06 14092   0.111E-02    0.275E-02
DAV:  17    -0.125746242002E+03    0.27466E-05   -0.10446E-06 10744   0.862E-03
   1 F= -.12574624E+03 E0= -.12574000E+03  d E =-.124800E-01

band    51 # energy    4.91187254 # occ.  2.00000000
ion      s     py     pz     px    dxy    dyz    dz2    dxz  x2-y2  fy3x2   fxyz   fyz2    fz3   fxz2   fzx2    fx3    tot
    1  0.066  0.008  0.000  0.000  0.000  0.000  0.005  0.000  0.002  0.000  0.000  0.000  0.000  0.000  0.000  0.000  0.081
    2  0.066  0.008  0.000  0.000  0.000  0.000  0.005  0.000  0.002  0.000  0.000  0.000  0.000  0.000  0.000  0.000  0.081
    3  0.066  0.008  0.000  0.000  0.000  0.000  0.005  0.000  0.002  0.000  0.000  0.000  0.000  0.000  0.000  0.000  0.081
    4  0.066  0.008  0.000  0.000  0.000  0.000  0.005  0.000  0.002  0.000  0.000  0.000  0.000  0.000  0.000  0.000  0.081
    5  0.004  0.000  0.001  0.000  0.000  0.000  0.063  0.000  0.019  0.000  0.000  0.000  0.006  0.000  0.002  0.000  0.095
    6  0.004  0.000  0.001  0.000  0.000  0.000  0.063  0.000  0.019  0.000  0.000  0.000  0.006  0.000  0.002  0.000  0.095
tot    0.272  0.030  0.003  0.000  0.000  0.002  0.145  0.000  0.046  0.000  0.000  0.000  0.013  0.000  0.004  0.000  0.515
```

In LAK, on a 11×7×7 mesh, the Fermi level is at 6.4176 eV. The settings and the last cycles are below, and then, as a sample of VASP's projections, those of the highest filled band at the first k-point. The atoms are 4 Ga, 2 Lu, in that order.

```
ENCUT = 500
ISMEAR = 0
SIGMA = 0.1
METAGGA = LAK
LORBIT = 1
RWIGS = 1.22 1.45

       N       E                     dE             d eps       ncg     rms          rms(c)
DAV:  17     0.159220781083E+03   -0.88257E-05   -0.28344E-07  9950   0.360E-03    0.218E-03
DAV:  18     0.159220781634E+03    0.55107E-06   -0.21201E-07  9894   0.270E-03
   1 F= 0.15922078E+03 E0= 0.15922676E+03  d E =-.119546E-01

band    51 # energy    5.21748598 # occ.  2.00000000
ion      s     py     pz     px    dxy    dyz    dz2    dxz  x2-y2  fy3x2   fxyz   fyz2    fz3   fxz2   fzx2    fx3    tot
    1  0.067  0.006  0.001  0.000  0.000  0.000  0.005  0.000  0.002  0.000  0.000  0.000  0.000  0.000  0.000  0.000  0.081
    2  0.067  0.006  0.001  0.000  0.000  0.000  0.005  0.000  0.002  0.000  0.000  0.000  0.000  0.000  0.000  0.000  0.081
    3  0.067  0.006  0.001  0.000  0.000  0.000  0.005  0.000  0.002  0.000  0.000  0.000  0.000  0.000  0.000  0.000  0.081
    4  0.067  0.006  0.001  0.000  0.000  0.000  0.005  0.000  0.002  0.000  0.000  0.000  0.000  0.000  0.000  0.000  0.081
    5  0.003  0.000  0.001  0.000  0.000  0.000  0.065  0.000  0.016  0.000  0.000  0.000  0.006  0.000  0.001  0.000  0.093
    6  0.003  0.000  0.001  0.000  0.000  0.000  0.065  0.000  0.016  0.000  0.000  0.000  0.006  0.000  0.001  0.000  0.093
tot    0.273  0.024  0.006  0.000  0.000  0.001  0.152  0.000  0.039  0.000  0.000  0.000  0.013  0.000  0.003  0.000  0.511
```

The filled states of r²SCAN, per eV and atom, summed from VASP's projections with a Gaussian of standard deviation 0.15 eV, and the two spectra in barns per eV and atom, are below. Rows with next to no filled states are left out.

| Binding energy (eV) | Ga s | Ga p | Ga d | Lu s | Lu p | Lu d | Lu f | At 1.5 keV | At 6 keV |
| --- | --- | --- | --- | --- | --- | --- | --- | --- | --- |
| 0.0 | 0.004 | 0.025 | 0.007 | 0.001 | 0.004 | 0.057 | 0.001 | 129 | 3.6 |
| 0.2 | 0.010 | 0.049 | 0.012 | 0.002 | 0.007 | 0.102 | 0.002 | 205 | 5.79 |
| 0.4 | 0.015 | 0.063 | 0.015 | 0.003 | 0.010 | 0.116 | 0.002 | 251 | 7.14 |
| 0.6 | 0.016 | 0.067 | 0.014 | 0.004 | 0.010 | 0.100 | 0.002 | 257 | 7.37 |
| 0.8 | 0.016 | 0.068 | 0.013 | 0.005 | 0.009 | 0.086 | 0.002 | 244 | 7.04 |
| 1.0 | 0.015 | 0.070 | 0.011 | 0.005 | 0.008 | 0.074 | 0.002 | 232 | 6.65 |
| 1.2 | 0.014 | 0.083 | 0.010 | 0.004 | 0.009 | 0.070 | 0.003 | 223 | 6.34 |
| 1.4 | 0.011 | 0.087 | 0.008 | 0.003 | 0.009 | 0.060 | 0.003 | 213 | 5.94 |
| 1.6 | 0.007 | 0.088 | 0.006 | 0.002 | 0.009 | 0.048 | 0.003 | 209 | 5.72 |
| 1.8 | 0.007 | 0.106 | 0.006 | 0.002 | 0.011 | 0.046 | 0.003 | 225 | 6.14 |
| 2.0 | 0.011 | 0.138 | 0.007 | 0.003 | 0.015 | 0.052 | 0.004 | 252 | 6.92 |
| 2.2 | 0.012 | 0.148 | 0.007 | 0.004 | 0.017 | 0.050 | 0.005 | 262 | 7.25 |
| 2.4 | 0.012 | 0.123 | 0.006 | 0.006 | 0.014 | 0.038 | 0.005 | 249 | 6.96 |
| 2.6 | 0.017 | 0.110 | 0.006 | 0.008 | 0.011 | 0.034 | 0.005 | 234 | 6.62 |
| 2.8 | 0.021 | 0.105 | 0.006 | 0.010 | 0.010 | 0.030 | 0.006 | 224 | 6.41 |
| 3.0 | 0.020 | 0.098 | 0.005 | 0.012 | 0.010 | 0.026 | 0.006 | 210 | 6.08 |
| 3.2 | 0.021 | 0.078 | 0.005 | 0.011 | 0.008 | 0.020 | 0.006 | 188 | 5.5 |
| 3.4 | 0.021 | 0.059 | 0.004 | 0.010 | 0.006 | 0.015 | 0.006 | 172 | 5 |
| 3.6 | 0.023 | 0.059 | 0.004 | 0.012 | 0.006 | 0.014 | 0.007 | 170 | 4.79 |
| 3.8 | 0.026 | 0.054 | 0.003 | 0.011 | 0.005 | 0.013 | 0.009 | 175 | 4.7 |
| 4.0 | 0.027 | 0.047 | 0.003 | 0.010 | 0.004 | 0.012 | 0.011 | 192 | 4.65 |
| 4.2 | 0.028 | 0.041 | 0.003 | 0.009 | 0.004 | 0.011 | 0.015 | 285 | 5.1 |
| 4.4 | 0.036 | 0.040 | 0.003 | 0.008 | 0.003 | 0.011 | 0.029 | 991 | 9.03 |
| 4.6 | 0.039 | 0.041 | 0.003 | 0.009 | 0.003 | 0.011 | 0.077 | 5180 | 31.8 |
| 4.8 | 0.041 | 0.036 | 0.002 | 0.008 | 0.003 | 0.010 | 0.944 | 19000 | 107 |
| 5.0 | 0.036 | 0.031 | 0.002 | 0.006 | 0.003 | 0.008 | 7.301 | 40100 | 220 |
| 5.2 | 0.034 | 0.031 | 0.002 | 0.005 | 0.002 | 0.007 | 11.235 | 46700 | 256 |
| 5.4 | 0.047 | 0.025 | 0.002 | 0.003 | 0.002 | 0.007 | 3.211 | 29900 | 165 |
| 5.6 | 0.054 | 0.021 | 0.002 | 0.002 | 0.003 | 0.007 | 0.241 | 10700 | 61.4 |
| 5.8 | 0.054 | 0.019 | 0.002 | 0.002 | 0.002 | 0.007 | 0.035 | 2290 | 16 |
| 6.0 | 0.054 | 0.018 | 0.002 | 0.002 | 0.002 | 0.007 | 0.015 | 425 | 5.8 |
| 6.2 | 0.047 | 0.015 | 0.002 | 0.002 | 0.002 | 0.006 | 0.007 | 163 | 4.32 |
| 6.4 | 0.053 | 0.016 | 0.002 | 0.002 | 0.002 | 0.006 | 0.005 | 126 | 4.33 |
| 6.6 | 0.062 | 0.018 | 0.003 | 0.003 | 0.003 | 0.007 | 0.004 | 123 | 4.77 |
| 6.8 | 0.069 | 0.018 | 0.003 | 0.003 | 0.003 | 0.008 | 0.003 | 128 | 5.32 |
| 7.0 | 0.084 | 0.018 | 0.003 | 0.003 | 0.003 | 0.009 | 0.002 | 132 | 5.76 |
| 7.2 | 0.082 | 0.015 | 0.003 | 0.002 | 0.003 | 0.009 | 0.001 | 132 | 5.98 |
| 7.4 | 0.082 | 0.014 | 0.003 | 0.003 | 0.004 | 0.007 | 0.001 | 135 | 6.32 |
| 7.6 | 0.104 | 0.015 | 0.004 | 0.003 | 0.005 | 0.008 | 0.001 | 144 | 6.91 |
| 7.8 | 0.108 | 0.015 | 0.004 | 0.003 | 0.005 | 0.007 | 0.001 | 148 | 7.23 |
| 8.0 | 0.101 | 0.012 | 0.004 | 0.003 | 0.005 | 0.005 | 0.001 | 144 | 7.1 |
| 8.2 | 0.097 | 0.010 | 0.004 | 0.004 | 0.006 | 0.004 | 0.001 | 135 | 6.75 |
| 8.4 | 0.093 | 0.010 | 0.003 | 0.004 | 0.005 | 0.003 | 0.000 | 122 | 6.17 |
| 8.6 | 0.073 | 0.008 | 0.003 | 0.004 | 0.004 | 0.002 | 0.000 | 104 | 5.35 |
| 14.4 | 0.000 | 0.000 | 0.007 | 0.000 | 0.000 | 0.000 | 0.000 | 459 | 2.32 |
| 14.6 | 0.000 | 0.000 | 0.314 | 0.000 | 0.000 | 0.000 | 0.000 | 2130 | 10.8 |
| 14.8 | 0.001 | 0.001 | 3.191 | 0.000 | 0.000 | 0.000 | 0.000 | 5930 | 30.1 |
| 15.0 | 0.005 | 0.003 | 8.818 | 0.000 | 0.001 | 0.001 | 0.000 | 10400 | 52.7 |
| 15.2 | 0.008 | 0.004 | 10.414 | 0.001 | 0.002 | 0.002 | 0.000 | 12000 | 60.9 |
| 15.4 | 0.006 | 0.004 | 7.411 | 0.001 | 0.001 | 0.001 | 0.000 | 9350 | 47.6 |
| 15.6 | 0.001 | 0.001 | 2.190 | 0.000 | 0.000 | 0.000 | 0.000 | 4840 | 24.6 |
| 15.8 | 0.000 | 0.000 | 0.170 | 0.000 | 0.000 | 0.000 | 0.000 | 1580 | 8.03 |
| 16.0 | 0.000 | 0.000 | 0.003 | 0.000 | 0.000 | 0.000 | 0.000 | 310 | 1.58 |
| 27.4 | 0.000 | 0.000 | 0.000 | 0.000 | 0.023 | 0.000 | 0.000 | 869 | 56.1 |
| 27.6 | 0.000 | 0.000 | 0.000 | 0.000 | 0.627 | 0.000 | 0.000 | 3000 | 194 |
| 27.8 | 0.001 | 0.000 | 0.000 | 0.000 | 3.511 | 0.000 | 0.000 | 5780 | 373 |
| 28.0 | 0.001 | 0.001 | 0.000 | 0.000 | 4.223 | 0.000 | 0.000 | 6210 | 401 |
| 28.2 | 0.000 | 0.000 | 0.000 | 0.000 | 1.109 | 0.000 | 0.000 | 3720 | 240 |
| 28.4 | 0.000 | 0.000 | 0.000 | 0.000 | 0.062 | 0.000 | 0.000 | 1250 | 80.4 |
| 28.6 | 0.000 | 0.000 | 0.000 | 0.000 | 0.001 | 0.000 | 0.000 | 232 | 15 |

The peaks at 1.5 keV are below. A peak's place in LAK is the energy that has the same share of the electrons above it.

| Phase | Binding energy (eV) | In LAK (eV) | Height (b/eV per atom) | Made of |
| --- | --- | --- | --- | --- |
| LuGa2 | 0.5 ± <0.1 | 0.5 | 258 | Lu d 52%, Ga p 21% |
| LuGa2 | 2.2 ± 0.1 | 2.3 | 262 | Ga p 45%, Lu d 23%, Lu f 12% |
| LuGa2 | 5.2 ± 0.1 | 5.3 | 46700 | Lu f 100% |
| LuGa2 | 7.8 ± 0.1 | 7.9 | 148 | Ga s 70% |
| LuGa2 | 15.2 ± 0.1 | 15.3 | 12000 | Ga d 100% |
| LuGa2 | 27.9 ± 0.1 | 27.8 | 6450 | Lu p 100% |

### W, a competing phase

In r²SCAN, on a 17×17×17 mesh, the Fermi level is at 12.5849 eV. The settings and the last cycles are below, and then, as a sample of VASP's projections, those of the highest filled band at the first k-point. The atoms are 1 W, in that order.

```
ENCUT = 500
ISMEAR = 0
SIGMA = 0.1
METAGGA = R2SCAN
LORBIT = 1
RWIGS = 1.45

       N       E                     dE             d eps       ncg     rms          rms(c)
DAV:   5    -0.534733719940E+02    0.10295E-04   -0.22105E-05  5058   0.471E-02    0.343E-02
DAV:   6    -0.534733711907E+02    0.80332E-06   -0.11546E-06  3406   0.119E-02
   1 F= -.53473371E+02 E0= -.53472303E+02  d E =-.213651E-02

band     8 # energy   11.23741747 # occ.  2.00000000
ion      s     py     pz     px    dxy    dyz    dz2    dxz  x2-y2  fy3x2   fxyz   fyz2    fz3   fxz2   fzx2    fx3    tot
    1  0.000  0.000  0.000  0.000  0.014  0.448  0.000  0.448  0.000  0.000  0.000  0.000  0.000  0.000  0.000  0.000  0.910
```

In LAK, on a 17×17×17 mesh, the Fermi level is at 12.8926 eV. The settings and the last cycles are below, and then, as a sample of VASP's projections, those of the highest filled band at the first k-point. The atoms are 1 W, in that order.

```
ENCUT = 500
ISMEAR = 0
SIGMA = 0.1
METAGGA = LAK
LORBIT = 1
RWIGS = 1.45

       N       E                     dE             d eps       ncg     rms          rms(c)
DAV:   6     0.445957629220E+02   -0.14985E-04   -0.16981E-05  5292   0.427E-02    0.116E-01
DAV:   7     0.445957628779E+02   -0.44070E-07   -0.11710E-06  4204   0.114E-02
   1 F= 0.44595763E+02 E0= 0.44596841E+02  d E =-.215548E-02

band     8 # energy   11.54211918 # occ.  2.00000000
ion      s     py     pz     px    dxy    dyz    dz2    dxz  x2-y2  fy3x2   fxyz   fyz2    fz3   fxz2   fzx2    fx3    tot
    1  0.000  0.000  0.000  0.000  0.907  0.001  0.000  0.001  0.000  0.000  0.000  0.000  0.000  0.000  0.000  0.000  0.908
```

The filled states of r²SCAN, per eV and atom, summed from VASP's projections with a Gaussian of standard deviation 0.15 eV, and the two spectra in barns per eV and atom, are below. Rows with next to no filled states are left out.

| Binding energy (eV) | W s | W p | W d | W f | At 1.5 keV | At 6 keV |
| --- | --- | --- | --- | --- | --- | --- |
| -0.4 | 0.000 | 0.000 | 0.003 | 0.000 | 36.5 | 1.24 |
| -0.2 | 0.000 | 0.002 | 0.036 | 0.002 | 116 | 4.01 |
| 0.0 | 0.001 | 0.016 | 0.135 | 0.005 | 228 | 8.15 |
| 0.2 | 0.002 | 0.046 | 0.172 | 0.007 | 302 | 11.1 |
| 0.4 | 0.002 | 0.043 | 0.116 | 0.006 | 331 | 12.5 |
| 0.6 | 0.002 | 0.047 | 0.168 | 0.007 | 390 | 14.6 |
| 0.8 | 0.005 | 0.054 | 0.241 | 0.010 | 483 | 18.1 |
| 1.0 | 0.012 | 0.074 | 0.249 | 0.012 | 580 | 21.9 |
| 1.2 | 0.014 | 0.093 | 0.296 | 0.013 | 702 | 26.3 |
| 1.4 | 0.009 | 0.087 | 0.401 | 0.012 | 882 | 32.2 |
| 1.6 | 0.008 | 0.088 | 0.529 | 0.014 | 1150 | 41 |
| 1.8 | 0.016 | 0.113 | 0.707 | 0.022 | 1500 | 53.7 |
| 2.0 | 0.027 | 0.185 | 0.979 | 0.031 | 1830 | 65.9 |
| 2.2 | 0.028 | 0.199 | 1.028 | 0.030 | 1920 | 69.1 |
| 2.4 | 0.018 | 0.138 | 0.835 | 0.023 | 1770 | 62.9 |
| 2.6 | 0.015 | 0.105 | 0.737 | 0.019 | 1600 | 56.3 |
| 2.8 | 0.017 | 0.096 | 0.776 | 0.018 | 1570 | 54.3 |
| 3.0 | 0.013 | 0.082 | 0.785 | 0.017 | 1670 | 57.3 |
| 3.2 | 0.007 | 0.088 | 0.966 | 0.018 | 1910 | 64.6 |
| 3.4 | 0.005 | 0.113 | 1.219 | 0.019 | 2090 | 70.3 |
| 3.6 | 0.004 | 0.095 | 1.124 | 0.013 | 1940 | 65.3 |
| 3.8 | 0.007 | 0.062 | 0.793 | 0.009 | 1460 | 49.2 |
| 4.0 | 0.010 | 0.037 | 0.346 | 0.005 | 916 | 31.2 |
| 4.2 | 0.011 | 0.027 | 0.209 | 0.004 | 629 | 22 |
| 4.4 | 0.023 | 0.031 | 0.277 | 0.005 | 669 | 24 |
| 4.6 | 0.058 | 0.054 | 0.451 | 0.007 | 875 | 31.9 |
| 4.8 | 0.077 | 0.066 | 0.538 | 0.008 | 1050 | 38.7 |
| 5.0 | 0.089 | 0.060 | 0.537 | 0.008 | 1120 | 41.6 |
| 5.2 | 0.123 | 0.066 | 0.557 | 0.008 | 1070 | 40.5 |
| 5.4 | 0.102 | 0.048 | 0.390 | 0.005 | 939 | 36.2 |
| 5.6 | 0.103 | 0.037 | 0.359 | 0.004 | 829 | 32.7 |
| 5.8 | 0.147 | 0.050 | 0.342 | 0.003 | 757 | 31 |
| 6.0 | 0.140 | 0.042 | 0.261 | 0.002 | 673 | 28.3 |
| 6.2 | 0.128 | 0.029 | 0.237 | 0.002 | 585 | 25.3 |
| 6.4 | 0.137 | 0.030 | 0.196 | 0.001 | 501 | 22.5 |
| 6.6 | 0.146 | 0.034 | 0.146 | 0.001 | 393 | 18.7 |
| 6.8 | 0.098 | 0.024 | 0.061 | 0.001 | 262 | 13.4 |
| 7.0 | 0.064 | 0.016 | 0.023 | 0.000 | 162 | 9.05 |
| 7.2 | 0.066 | 0.016 | 0.016 | 0.000 | 118 | 7.22 |
| 7.4 | 0.076 | 0.017 | 0.014 | 0.000 | 102 | 6.53 |
| 7.6 | 0.059 | 0.012 | 0.008 | 0.000 | 85.6 | 5.65 |
| 7.8 | 0.049 | 0.009 | 0.005 | 0.000 | 70.4 | 4.76 |
| 8.0 | 0.047 | 0.008 | 0.004 | 0.000 | 62.3 | 4.31 |
| 8.2 | 0.053 | 0.008 | 0.003 | 0.000 | 57.6 | 4.06 |
| 8.4 | 0.043 | 0.006 | 0.002 | 0.000 | 51 | 3.64 |
| 8.6 | 0.038 | 0.005 | 0.001 | 0.000 | 43.7 | 3.16 |
| 8.8 | 0.035 | 0.004 | 0.001 | 0.000 | 38.6 | 2.82 |
| 9.0 | 0.036 | 0.003 | 0.001 | 0.000 | 34.7 | 2.57 |
| 9.2 | 0.030 | 0.002 | 0.000 | 0.000 | 30.2 | 2.25 |
| 9.4 | 0.024 | 0.002 | 0.000 | 0.000 | 25.2 | 1.89 |
| 9.6 | 0.023 | 0.001 | 0.000 | 0.000 | 20.8 | 1.57 |
| 9.8 | 0.018 | 0.001 | 0.000 | 0.000 | 16 | 1.22 |
| 10.0 | 0.011 | 0.000 | 0.000 | 0.000 | 10.5 | 0.795 |
| 10.2 | 0.005 | 0.000 | 0.000 | 0.000 | 5.34 | 0.407 |

The peaks at 1.5 keV are below. A peak's place in LAK is the energy that has the same share of the electrons above it.

| Phase | Binding energy (eV) | In LAK (eV) | Height (b/eV per atom) | Made of |
| --- | --- | --- | --- | --- |
| W | 2.2 ± 0.1 | 2.3 | 1920 | W d 88%, W p 11% |
| W | 3.4 ± 0.1 | 3.5 | 2090 | W d 94% |
| W | 5.0 ± 0.1 | 5.1 | 1120 | W d 86% |

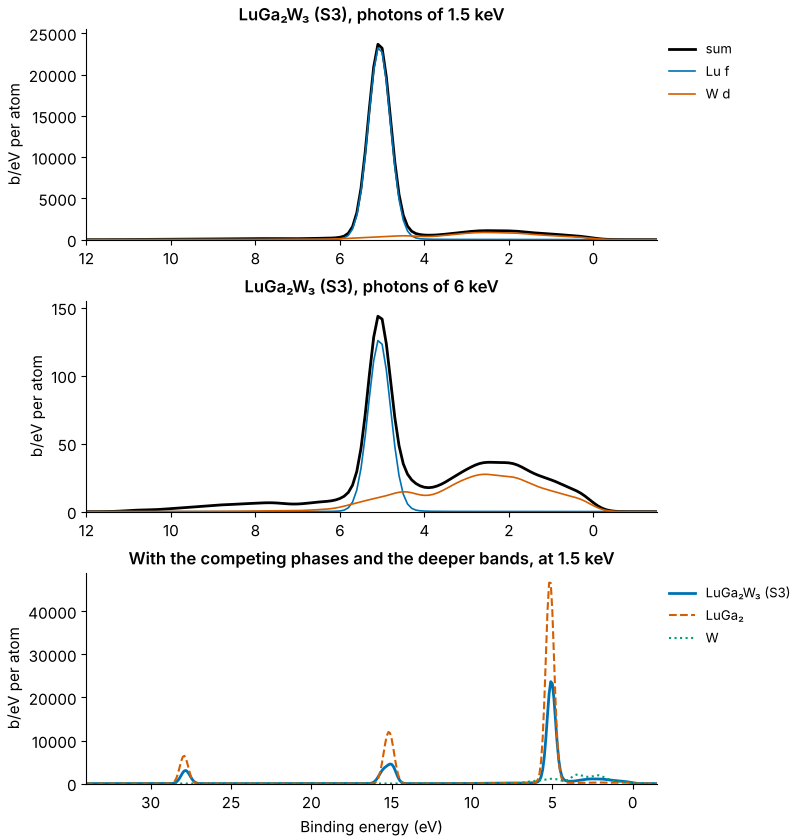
The valence photoemission of LuGa2W3 (S3) in r²SCAN without spin–orbit coupling, by orbital at two photon energies, and beside its competing phases. Each crystal's energies are counted from its own valence top, or Fermi level if it has no gap, and lines are drawn 0.6 eV wide. The first two panels are scaled to the upper band, so a deeper peak may run off them.


Each is the whole time from the start to the converged result. Like runs can differ several times over from one machine to another.

```
```

## X-ray absorption at the K edges of LuGa2W3, polymorph S3

At a K edge an X-ray lifts a 1s electron into the empty states that have p character at the same atom. The edge's place follows the atom's charge, and its shape the neighbours' arrangement, so it is a fingerprint of the site that needs no long-range order. An electron-loss spectrum at small angles has the same shape.

The hole pulls those states down, so it is put in. For each absorbing site a supercell is converged in r²SCAN at a cutoff of 450 eV, with the atoms held and one electron taken from that atom's 1s shell. With that density held, many more bands are found on a mesh at least as fine, and VASP sums the dipole transitions into the imaginary permittivity ε₂. It prints that multiplied by the factor CH_AMPLIFICATION, and the cross-section is σ = ωε₂V/c, with V the supercell's volume.

A transition's energy is the cost of making the hole, plus the empty level's own energy, which in a metal is counted from the Fermi level. That holds a constant of the absorber's PAW file, so only differences between crystals have meaning. The absorbing atom can have a fuller PAW file than the others, with its hole or without, so one supercell's energy and count of electrons can differ from one absorbing element to the next. The holes are made on sites that are picked to differ in the ground state's core levels and in neighbours, and each stands for the sites that are most like it in both. Quadrupole transitions, spin–orbit coupling, vibrations, multiplets and the hole's lifetime are left out.

Polymorph S3 has the space group P-1 and 48 atoms in its cell. Taken as metals: LuGa2W3, LuGa2, W.

For reference, LuGa2 and W are relaxed in the same way and put through the same calculation. They made up the lowest mixture of competing phases at 0 K in the learned potential of the structure search. DFT may favour another mixture, so a sample that split could hold other phases, with other spectra.

### LuGa2W3, polymorph S3

Within 0.02 Å its space group is P-1, and its cell of 48 atoms has these vectors in Å, which fix x, y and z: a₁ = (6.5675, 0.0000, 0.0000); a₂ = (3.2832, 8.8038, 0.0000); a₃ = (1.6385, 0.0043, 14.1925). Each atom's number in VASP's tables for this cell (a supercell has its own), its site and its fractional coordinates are:

(This output is printed above, under “Field gradients at the nuclei of LuGa2W3, polymorph S3”.)

(This table is printed above, under “Field gradients at the nuclei of LuGa2W3, polymorph S3”.)

Its holes are made in a supercell of 96 atoms, in which a hole's images lie at least 9.4 Å away. It has no gap, so the electron stays in the cell, at the Fermi level.

A hole in Ga3's 1s shell, on a 4×3×3 mesh. The settings with the hole are below, and then the last cycles without it and with it.

```
ENCUT = 450
LREAL = Auto
NBANDS = 633
ISMEAR = 0
SIGMA = 0.1
NELECT = 1179.0
METAGGA = R2SCAN
ICORELEVEL = 2
CLNT = 1
CLN = 1
CLL = 0
CLZ = 1

       N       E                     dE             d eps       ncg     rms          rms(c)
DAV:  12    -0.346195436153E+04   -0.11722E-03   -0.69351E-04 18060   0.138E-01    0.260E-02
DAV:  13    -0.346195437147E+04   -0.99323E-05   -0.24594E-04 16710   0.889E-02
   1 F= -.34619544E+04 E0= -.34618951E+04  d E =-.118582E+00
the core state eigenenergies are
   1-  1s -10283.9614  2s  -1272.5856  2p  -1110.3780  3s   -145.5519  3p    -95.4913

       N       E                     dE             d eps       ncg     rms          rms(c)
DAV:  10    -0.359497155898E+04    0.19243E-03   -0.26382E-03 29970   0.177E-01    0.955E-02
DAV:  11    -0.359497156239E+04   -0.34171E-05   -0.91382E-04 28575   0.132E-01
   1 F= -.35949716E+04 E0= -.35949136E+04  d E =-.115838E+00
```

The transitions use 1560 bands on a 4×3×3 mesh, and are amplified 4e+06 times. These are VASP's rows round the strongest, with the energy in eV on its own scale and ε₂ along xx, yy and zz, cut of the off-diagonal columns, which aren't used:

```
  10245.464764670545      0.292537722865      0.280062986669      0.199213751523
  10245.490324620720      0.218563984648      0.308804539670      0.216535495313
  10245.515884570892      0.146024783853      0.404906305225      0.227888378287
  10245.541444521066      0.125856112905      0.527415290353      0.223090777297
  10245.567004471241      0.144155798237      0.641235751099      0.209526175172
  10245.592564421415      0.170359382604      0.732251076431      0.194182748632
  10245.618124371587      0.185030447820      0.747913439513      0.176702593132
  10245.643684321762      0.184174853772      0.664242277592      0.164916852943
  10245.669244271936      0.177960558901      0.532625558205      0.165424354992
  10245.694804222110      0.176823667303      0.422244658306      0.170731780717
  10245.720364172283      0.178913398748      0.381998618556      0.176312241370
  10245.745924122457      0.176484550910      0.412301735569      0.181341673475
  10245.771484072631      0.172622862198      0.464588675738      0.174092464469
```

In the strongest row the mean of xx, yy and zz is 0.37, so before any further broadening σ = 10245.6 eV × (0.37/4e+06) × 1641 Å³/(ħc = 1973.3 eV Å) = 0.0788 Mb, as 1 Å² is 100 Mb. The table's scale differs from the bands' by a constant, and on theirs that row is at 16.79 eV.

With the PAW file's arbitrary constant, the hole changes the energy by (-3594.914) − (-3461.895) = -133.019 eV, and the lowest empty level is at 7.024 eV, with the Fermi level at 7.018. So on the scale with that constant, which isn't the photon's energy, the transitions begin at -133.012 eV. This site stands for Ga1, Ga3, Ga4, Ga7.

A hole in Ga8's 1s shell, on a 4×3×3 mesh. The settings with the hole are below, and then the last cycles without it and with it.

```
ENCUT = 450
LREAL = Auto
NBANDS = 633
ISMEAR = 0
SIGMA = 0.1
NELECT = 1179.0
METAGGA = R2SCAN
ICORELEVEL = 2
CLNT = 1
CLN = 1
CLL = 0
CLZ = 1

       N       E                     dE             d eps       ncg     rms          rms(c)
DAV:  12    -0.346198076952E+04   -0.14334E-03   -0.43323E-04 17805   0.608E-02    0.168E-02
DAV:  13    -0.346198081271E+04   -0.43190E-04   -0.24784E-04 16665   0.679E-02
   1 F= -.34619808E+04 E0= -.34619215E+04  d E =-.118613E+00
the core state eigenenergies are
   1-  1s -10284.5018  2s  -1273.0711  2p  -1110.8683  3s   -146.0376  3p    -95.9758

       N       E                     dE             d eps       ncg     rms          rms(c)
DAV:  11    -0.359442133228E+04   -0.11067E-03   -0.45542E-04 20535   0.176E-01    0.572E-02
DAV:  12    -0.359442142465E+04   -0.92366E-04   -0.10204E-04 16290   0.210E-01
   1 F= -.35944214E+04 E0= -.35943605E+04  d E =-.121919E+00
```

The transitions use 1560 bands on a 4×3×3 mesh, and are amplified 4e+06 times. These are VASP's rows round the strongest, with the energy in eV on its own scale and ε₂ along xx, yy and zz, cut of the off-diagonal columns, which aren't used:

```
  10242.678897845884      0.305204112011      0.203333249795      0.301544689814
  10242.704455279798      0.290427435046      0.196692059686      0.309220602406
  10242.730012713713      0.267828798307      0.199557144227      0.319872973433
  10242.755570147629      0.244844683301      0.190385038713      0.339648246699
  10242.781127581542      0.254556474059      0.173351213969      0.377719974490
  10242.806685015457      0.310669804339      0.173617767356      0.408844611184
  10242.832242449371      0.361354614267      0.198074408510      0.384865672482
  10242.857799883286      0.360712401033      0.233788687937      0.316082979463
  10242.883357317201      0.334737976512      0.265345594491      0.263254642488
  10242.908914751115      0.316753122571      0.286202136549      0.266430907975
  10242.934472185030      0.293535014388      0.296706292943      0.321433870709
  10242.960029618944      0.255925183541      0.285101355705      0.382653125097
  10242.985587052859      0.228221832347      0.246371815467      0.413515823044
```

In the strongest row the mean of xx, yy and zz is 0.315, so before any further broadening σ = 10242.8 eV × (0.315/4e+06) × 1641 Å³/(ħc = 1973.3 eV Å) = 0.067 Mb, as 1 Å² is 100 Mb. The table's scale differs from the bands' by a constant, and on theirs that row is at 14.01 eV.

With the PAW file's arbitrary constant, the hole changes the energy by (-3594.360) − (-3461.922) = -132.439 eV, and the lowest empty level is at 7.017 eV, with the Fermi level at 7.013. So on the scale with that constant, which isn't the photon's energy, the transitions begin at -132.435 eV. This site stands for Ga2, Ga5, Ga6, Ga8.

### LuGa2, a competing phase

Within 0.02 Å its space group is Imma, and its cell of 6 atoms has these vectors in Å, which fix x, y and z: a₁ = (4.1689, 0.0000, 0.0000); a₂ = (-2.0844, 3.3909, 3.9805); a₃ = (2.0844, -3.3909, 3.9805). Each atom's number in VASP's tables for this cell (a supercell has its own), its site and its fractional coordinates are:

```
  1 Ga1   0.45038 0.28971 0.38895
  2 Ga1   0.54962 0.71029 0.61105
  3 Ga1   0.95038 0.11105 0.21028
  4 Ga1   0.04962 0.88895 0.78972
  5 Lu1   0.25000 0.69168 0.19168
  6 Lu1   0.75000 0.30832 0.80832
```

(This table is printed above, under “Field gradients at the nuclei of LuGa2W3, polymorph S3”.)

Its holes are made in a supercell of 48 atoms, in which a hole's images lie at least 10.5 Å away. It has no gap, so the electron stays in the cell, at the Fermi level.

A hole in Ga1's 1s shell, on a 4×4×4 mesh. The settings with the hole are below, and then the last cycles without it and with it.

```
ENCUT = 450
LREAL = Auto
NBANDS = 275
ISMEAR = 0
SIGMA = 0.1
NELECT = 507.0
METAGGA = R2SCAN
ICORELEVEL = 2
CLNT = 1
CLN = 1
CLL = 0
CLZ = 1

       N       E                     dE             d eps       ncg     rms          rms(c)
DAV:  11    -0.100544910147E+04   -0.13974E-03   -0.49221E-05  7780   0.376E-01    0.240E-02
DAV:  12    -0.100544913058E+04   -0.29115E-04   -0.80058E-05  8560   0.223E-01
   1 F= -.10054491E+04 E0= -.10054007E+04  d E =-.969396E-01
the core state eigenenergies are
   1-  1s -10287.8537  2s  -1276.4254  2p  -1114.2225  3s   -149.3930  3p    -99.3317

       N       E                     dE             d eps       ncg     rms          rms(c)
DAV:  13    -0.113818302917E+04   -0.49172E-04   -0.96340E-04 11680   0.129E-01    0.341E-02
DAV:  14    -0.113818303292E+04   -0.37554E-05   -0.17047E-04 10400   0.111E-01
   1 F= -.11381830E+04 E0= -.11381309E+04  d E =-.104293E+00
```

The transitions use 780 bands on a 5×5×5 mesh, and are amplified 4e+06 times. These are VASP's rows round the strongest, with the energy in eV on its own scale and ε₂ along xx, yy and zz, cut of the off-diagonal columns, which aren't used:

```
  10243.456698792168      0.416081269983      0.348641835674      0.299133818946
  10243.481793488078      0.409655205068      0.365606233463      0.307618865676
  10243.506888183987      0.431045123152      0.379273960899      0.307422558705
  10243.531982879897      0.506308481975      0.402810826533      0.296647440272
  10243.557077575806      0.620222607287      0.467483980575      0.301990549025
  10243.582172271716      0.761618887834      0.571203987880      0.342160118876
  10243.607266967625      0.891862931709      0.631855496882      0.395421616011
  10243.632361663535      0.908571797357      0.571481618815      0.416117797695
  10243.657456359446      0.759342192120      0.432660058880      0.386228605159
  10243.682551055355      0.541556881264      0.336530942173      0.341210707475
  10243.707645751265      0.391977985045      0.335089009719      0.314191285668
  10243.732740447174      0.357427252134      0.367589506416      0.293421075944
  10243.757835143084      0.399667398254      0.367110293506      0.268860841361
```

In the strongest row the mean of xx, yy and zz is 0.64, so before any further broadening σ = 10243.6 eV × (0.64/4e+06) × 900 Å³/(ħc = 1973.3 eV Å) = 0.0747 Mb, as 1 Å² is 100 Mb. The table's scale differs from the bands' by a constant, and on theirs that row is at 14.78 eV.

With the PAW file's arbitrary constant, the hole changes the energy by (-1138.131) − (-1005.401) = -132.730 eV, and the lowest empty level is at 3.397 eV, with the Fermi level at 3.403. So on the scale with that constant, which isn't the photon's energy, the transitions begin at -132.736 eV. This site stands for Ga1.

### W, a competing phase

Within 0.02 Å its space group is Im-3m, and its cell of 1 atom has these vectors in Å, which fix x, y and z: a₁ = (-1.5802, 1.5802, 1.5802); a₂ = (1.5802, -1.5802, 1.5802); a₃ = (1.5802, 1.5802, -1.5802). Each atom's number in VASP's tables for this cell (a supercell has its own), its site and its fractional coordinates are:

```
  1 W1    0.00000 0.00000 0.00000
```

| Site | Atoms in the cell | Neighbours (within 1.2 times either atom's nearest, as they are or scaled by covalent radii, with no atom but hydrogen between; a cation among anions lists only those) |
| --- | --- | --- |
| W1 | 1 | 8 W at 2.74 Å; 6 W at 3.16 Å |

Its holes are made in a supercell of 32 atoms, in which a hole's images lie at least 8.9 Å away. It has no gap, so the electron stays in the cell, at the Fermi level.

### The spectra

Each is the mean over directions and sites, broadened by a Gaussian of 0.7 eV and a Lorentzian of 0.4 eV. Energies are counted from where the reference's curve first reaches half its greatest height. Two crystals' maxima need not be the same features. So the reference's whole curve is moved, in steps of 0.01 eV up to 4 either way, and scaled, until it fits the other best by least squares, leaving out the last 4 eV. The misfit is the root mean square of what is left, as a share of the curve's own, and the shift is given only where that is under 15%. Transitions are kept up to 20 eV above the lowest empty level, or until bands run out, so an edge with weak low states ends soon after its main peak. A charged cell's images would raise a tightly bound final state by their energy and lower a free one by as much, so they aren't corrected for. The error bar is the largest of the difference between two crystals' image energies, the fit's own uncertainty, taken as half the range of shifts whose misfit is within a tenth of the best, and the spectra's step of 0.05 eV. Lu's edge in LuGa2W3 wasn't calculated. W's edge in LuGa2W3 wasn't calculated. In S3 these sites' edges stand in for their element's other sites: Ga3 and Ga8 (of 8 sites).

#### Ga

The curves' zero, the half height of LuGa2's, lies at -130.41 eV on the scale with the file's constant. The cross-sections are in Mb per atom.

| Energy (eV) | LuGa2W3 (S3) | LuGa2 |
| --- | --- | --- |
| -5.60 | 0.00016 | 0.000173 |
| -5.35 | 0.000193 | 0.000209 |
| -5.10 | 0.000232 | 0.000251 |
| -4.85 | 0.000278 | 0.0003 |
| -4.60 | 0.000332 | 0.00036 |
| -4.35 | 0.0004 | 0.000434 |
| -4.10 | 0.000486 | 0.000532 |
| -3.85 | 0.000602 | 0.000666 |
| -3.60 | 0.000769 | 0.00086 |
| -3.35 | 0.00105 | 0.00118 |
| -3.10 | 0.00156 | 0.00179 |
| -2.85 | 0.00252 | 0.00307 |
| -2.60 | 0.00413 | 0.00537 |
| -2.35 | 0.00645 | 0.00845 |
| -2.10 | 0.00928 | 0.0114 |
| -1.85 | 0.0121 | 0.0138 |
| -1.60 | 0.0145 | 0.0156 |
| -1.35 | 0.0166 | 0.0175 |
| -1.10 | 0.0185 | 0.0197 |
| -0.85 | 0.0203 | 0.0214 |
| -0.60 | 0.0219 | 0.0224 |
| -0.35 | 0.0234 | 0.023 |
| -0.10 | 0.0245 | 0.0238 |
| +0.15 | 0.0253 | 0.0247 |
| +0.40 | 0.0258 | 0.0255 |
| +0.65 | 0.0258 | 0.0259 |
| +0.90 | 0.0255 | 0.0259 |
| +1.15 | 0.0253 | 0.0262 |
| +1.40 | 0.0252 | 0.0271 |
| +1.65 | 0.0251 | 0.0287 |
| +1.90 | 0.0249 | 0.0304 |
| +2.15 | 0.0249 | 0.0317 |
| +2.40 | 0.0254 | 0.0324 |
| +2.65 | 0.0265 | 0.033 |
| +2.90 | 0.028 | 0.0343 |
| +3.15 | 0.0299 | 0.0366 |
| +3.40 | 0.0322 | 0.0395 |
| +3.65 | 0.0346 | 0.0424 |
| +3.90 | 0.0368 | 0.0454 |
| +4.15 | 0.0385 | 0.0476 |
| +4.40 | 0.0401 | 0.048 |
| +4.65 | 0.0424 | 0.0464 |
| +4.90 | 0.0451 | 0.0442 |
| +5.15 | 0.0473 | 0.0428 |
| +5.40 | 0.0483 | 0.0426 |
| +5.65 | 0.0483 | 0.0429 |
| +5.90 | 0.048 | 0.0429 |
| +6.15 | 0.0475 | 0.0419 |
| +6.40 | 0.0472 | 0.0399 |
| +6.65 | 0.0474 | 0.0379 |
| +6.90 | 0.0481 | 0.0368 |
| +7.15 | 0.0486 | 0.0373 |
| +7.40 | 0.0479 | 0.0385 |
| +7.65 | 0.046 | 0.04 |
| +7.90 | 0.0437 | 0.0416 |
| +8.15 | 0.0416 | 0.0433 |
| +8.40 | 0.0397 | 0.0448 |
| +8.65 | 0.0384 | 0.0456 |
| +8.90 | 0.0378 | 0.0453 |
| +9.15 | 0.0375 | 0.0439 |
| +9.40 | 0.0374 | 0.042 |
| +9.65 | 0.0371 | 0.0404 |
| +9.90 | 0.0362 | 0.039 |
| +10.15 | 0.0346 | 0.0369 |
| +10.40 | 0.033 | 0.0345 |
| +10.65 | 0.0317 | 0.0327 |
| +10.90 | 0.0308 | 0.0316 |
| +11.15 | 0.03 | 0.0305 |
| +11.40 | 0.029 | 0.029 |
| +11.65 | 0.028 | 0.0269 |
| +11.90 | 0.0273 | 0.0248 |
| +12.15 | 0.0266 | 0.0232 |
| +12.40 | 0.0258 | 0.0224 |
| +12.65 | 0.0249 | 0.0223 |
| +12.90 | 0.024 | 0.0224 |
| +13.15 | 0.0234 | 0.0221 |
| +13.40 | 0.0231 | 0.0216 |
| +13.65 | 0.0231 | 0.0214 |
| +13.90 | 0.0233 | 0.0218 |
| +14.15 | 0.0234 | 0.0227 |
| +14.40 | 0.0232 | 0.0236 |
| +14.65 | 0.0227 | 0.0241 |
| +14.90 | 0.0222 | 0.0241 |
| +15.15 | 0.0218 | 0.0238 |
| +15.40 | 0.0216 | 0.0234 |
| +15.65 | 0.0214 | 0.0228 |
| +15.90 | 0.021 | 0.0223 |
| +16.15 | 0.0204 | 0.0223 |
| +16.40 |  | 0.0225 |

| Element | Phase | Fitted shift (eV) | The fit's uncertainty (eV) | Difference of image energies (eV) |
| --- | --- | --- | --- | --- |
| Ga | LuGa2W3 (S3) | +0.47 | 0.45 | none |

| Element | Phase | Reference | Up to five most prominent maxima, in eV (height in Mb) | Misfit to the reference (%) | Shift that aligns them (eV) |
| --- | --- | --- | --- | --- | --- |
| Ga | LuGa2W3 (S3) | LuGa2 | +7.1 (0.0486) | 13.4 | +0.47 ± 0.45 |
| Ga | LuGa2 | LuGa2 | +4.3 (0.0481), +8.7 (0.0457), +14.7 (0.0241) | the reference |  |

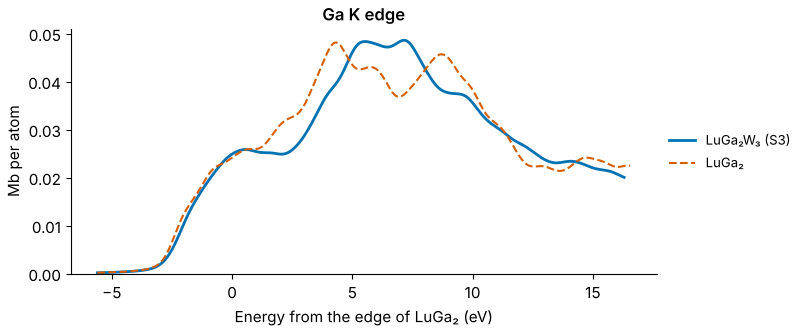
The K edges of a powder of LuGa2W3 (S3) and of its competing phases, with a whole core hole, in r²SCAN. Lines are broadened by a Gaussian of 0.7 eV and a Lorentzian of 0.4 eV. The hole's lifetime isn't included, and would blur a heavy element's edge much more.

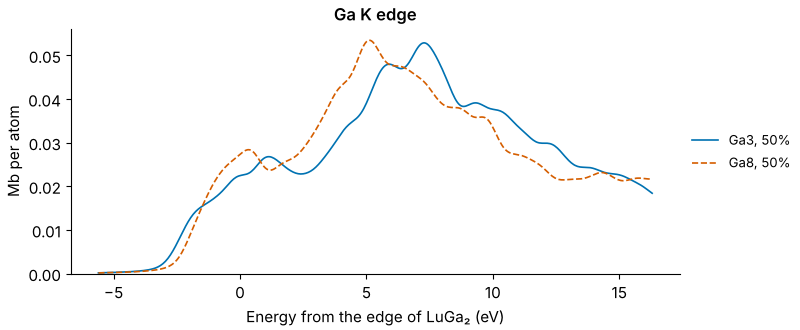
The K edges of single sites of LuGa2W3 (S3), each with the share of the element's atoms that it stands for.


Each is the whole time from the start to the converged result. Like runs can differ several times over from one machine to another.

```
```

## Surface energies, cleavage and equilibrium shape of LuGa₂W₃, polymorph S3

### Set-up

The slabs are cut from polymorph S3, as DFT relaxed it. Miller indices refer to the conventional P-1 cell with a = 6.568, b = 9.396 and c = 14.287 Å, α = 87.7°, β = 83.4° and γ = 69.5°.

A face's energy γ is what it costs to make a unit of its area, found from a slab with two faces: γ = (E_slab − N e_crystal)/2A, where the slab has N atoms and A is the area of one side. It sets which faces a crystal shows, where it cleaves, and how much small particles or thin films pay for their surface.

The many faces and cuts are ranked first in PET-MAD, an open machine-learned potential trained on r²SCAN, with the D3 dispersion correction added. D3 alone treats W as Au. The faces tried are the lattice's densest planes and those whose planes of atoms lie furthest apart. Each is cut between every two planes of atoms, through a plane whose atoms can be shared between the two sides, and along the path that breaks the weakest bonds, which needn't be flat. Every slab has the crystal's own composition. The lowest cuts are relaxed with their middle held, first in their own symmetry and then after a random shake of 0.1 Å.

### The ranking in PET-MAD

| Face | Spacing of lattice planes (Å) | Widest empty space between planes of atoms (Å) | Faces of its kind, with their opposites |
| --- | --- | --- | --- |
| (001) | 14.19 | 2.09 | 2 |
| (010) | 8.80 | 2.18 | 2 |
| (011) | 7.48 | 0.77 | 2 |
| (0 1 −1) | 7.48 | 0.76 | 2 |
| (100) | 6.12 | 0.28 | 2 |
| (110) | 6.12 | 0.27 | 2 |
| (111) | 5.85 | 0.58 | 2 |
| (101) | 5.85 | 0.59 | 2 |
| (012) | 5.53 | 0.56 | 2 |
| (0 1 −2) | 5.52 | 0.55 | 2 |
| (2 1 −3) | 2.55 | 1.15 | 2 |
| (214) | 2.55 | 1.15 | 2 |
| (421) | 1.64 | 1.07 | 2 |

(421) gave no usable slab, being too large or rejected as below.

For the cuts that were relaxed the program returned the following, with energies in J/m². Each relaxation has at most 90 steps, and a shake is kept only if it gains over 0.02 J/m² and 4%. A result is rejected if an atom moves over 3 Å, atoms come too close, the slab swells by 2.4 Å or its surface energy falls below −0.03 J/m², which may also drop a real reconstruction. Broken bonds are counted for one surface cell, whose area is given. A bond's cutoff is put in the widest gap among that pair's distances in the crystal, between 1.15 and 1.4 times the shortest, which gives 3.09 Å for Ga–Ga, 3.25 Å for Ga–W, 3.67 Å for Ga–Lu, 4.07 Å for Lu–Lu, 4.06 Å for Lu–W and 3.53 Å for W–W.

| Face | Atoms | Area (Å²) | Like sides | Broken bonds | Largest move (Å) | As cut | Relaxed | Shaken |
| --- | --- | --- | --- | --- | --- | --- | --- | --- |
| (001) | 48 | 57.8 | no | 24 Ga–Lu, 4 Ga–Ga | 0.28 | 1.860 | 1.718 | 1.718 |
| (001) | 48 | 57.8 | no | 6 Ga–Ga, 20 Ga–Lu | 0.26 | 1.793 | 1.730 | 1.730 |
| (001) | 48 | 57.8 | no | 20 Ga–Lu, 6 Ga–Ga | 0.20 | 1.811 | 1.736 | 1.736 |
| (001) | 48 | 57.8 | yes | 16 Ga–Lu, 8 Ga–Ga | 0.32 | 1.841 | 1.795 | 1.795 |
| (0 1 −2) | 96 | 148.5 | no | 4 Ga–W, 36 Ga–Lu, 8 Ga–Ga, 20 W–W, 12 Lu–W | 0.32 | 2.775 | 2.580 | 2.580 |
| (2 1 −3) | 192 | 321.5 | yes | 80 W–W, 8 Ga–W, 24 Lu–W, 40 Ga–Lu, 12 Ga–Ga, 8 Lu–Lu | 0.54 | 2.965 | 2.622 | 2.622 |
| (214) | 192 | 321.6 | yes | 80 W–W, 24 Lu–W, 8 Ga–W, 40 Ga–Lu, 12 Ga–Ga, 8 Lu–Lu | 0.53 | 2.964 | 2.623 | 2.623 |
| (012) | 96 | 148.5 | yes | 4 Ga–W, 24 Ga–Lu, 6 Ga–Ga, 28 W–W, 12 Lu–W | 0.49 | 3.061 | 2.662 | 2.662 |
| (0 1 −2) | 96 | 148.5 | no | 4 Ga–W, 24 Ga–Lu, 6 Ga–Ga, 28 W–W, 12 Lu–W | 0.52 | 3.062 | 2.666 | 2.666 |
| (012) | 96 | 148.5 | yes | 4 Ga–W, 24 Ga–Lu, 6 Ga–Ga, 28 W–W, 12 Lu–W | 0.49 | 3.061 | 2.671 | 2.671 |
| (0 1 −1) | 96 | 109.7 | no | 4 Ga–W, 24 Ga–Lu, 6 Ga–Ga, 20 W–W, 4 Lu–W | 0.40 | 2.870 | 2.703 | 2.703 |
| (011) | 96 | 109.7 | yes | 4 Ga–W, 24 Ga–Lu, 6 Ga–Ga, 20 W–W, 4 Lu–W | 0.39 | 2.873 | 2.706 | 2.706 |
| (010) | 96 | 93.2 | yes | 16 Ga–Lu, 2 Ga–Ga, 20 W–W, 4 Lu–W, 4 Ga–W | 0.53 | 2.877 | 2.713 | 2.713 |
| (010) | 96 | 93.2 | no | 2 Ga–Ga, 16 Ga–Lu, 4 Lu–W, 4 Ga–W, 20 W–W | 0.44 | 2.874 | 2.717 | 2.717 |
| (010) | 96 | 93.2 | yes | 4 Lu–W, 16 Ga–Lu, 4 Ga–W, 2 Ga–Ga, 20 W–W | 0.26 | 2.877 | 2.721 | 2.720 |
| (214) | 192 | 321.6 | yes | 64 W–W, 24 Lu–W, 8 Ga–W, 56 Ga–Lu, 20 Ga–Ga, 8 Lu–Lu | 0.65 | 3.063 | 2.755 | 2.755 |
| (2 1 −3) | 192 | 321.5 | no | 80 W–W, 16 Ga–W, 24 Lu–W, 40 Ga–Lu, 10 Ga–Ga, 8 Lu–Lu | 0.72 | 3.093 | 2.766 | 2.766 |
| (111) | 96 | 140.2 | yes | 6 Ga–W, 20 Ga–Lu, 3 Ga–Ga, 6 Lu–W, 4 Lu–Lu, 36 W–W | 2.93 | 3.156 | 2.773 | 2.773 |
| (111) | 96 | 140.2 | no | 6 Ga–W, 20 Ga–Lu, 3 Ga–Ga, 6 Lu–W, 4 Lu–Lu, 36 W–W | 2.85 | 3.135 | 2.774 | 2.774 |
| (012) | 96 | 148.5 | no | 4 Ga–W, 24 Ga–Lu, 6 Ga–Ga, 32 W–W, 12 Lu–W | 0.46 | 3.097 | 2.774 | 2.774 |
| (012) | 96 | 148.5 | yes | 4 Ga–W, 40 Ga–Lu, 14 Ga–Ga, 4 Lu–W, 20 W–W | 0.34 | 2.828 | 2.776 | 2.776 |
| (0 1 −2) | 96 | 148.5 | no | 4 Ga–W, 40 Ga–Lu, 14 Ga–Ga, 4 Lu–W, 20 W–W | 0.30 | 2.830 | 2.776 | 2.776 |
| (111) | 96 | 140.2 | no | 36 W–W, 6 Ga–W, 6 Lu–W, 20 Ga–Lu, 4 Lu–Lu, 4 Ga–Ga | 2.20 | 3.134 | 2.778 | 2.778 |
| (0 1 −2) | 96 | 148.5 | no | 8 Ga–W, 24 Ga–Lu, 5 Ga–Ga, 28 W–W, 12 Lu–W | 0.55 | 3.184 | 2.778 | 2.778 |
| (0 1 −2) | 96 | 148.5 | no | 8 Ga–W, 24 Ga–Lu, 5 Ga–Ga, 28 W–W, 12 Lu–W | 0.56 | 3.184 | 2.779 | 2.779 |
| (101) | 192 | 280.5 | no | 12 Ga–W, 72 W–W, 14 Lu–W, 8 Lu–Lu, 40 Ga–Lu, 6 Ga–Ga | 2.25 | 3.130 | 2.779 | 2.779 |
| (111) | 96 | 140.2 | yes | 6 Ga–W, 20 Ga–Lu, 3 Ga–Ga, 6 Lu–W, 4 Lu–Lu, 36 W–W | 0.55 | 3.121 | 2.781 | 2.781 |
| (111) | 96 | 140.2 | no | 6 Ga–W, 20 Ga–Lu, 4 Ga–Ga, 6 Lu–W, 4 Lu–Lu, 36 W–W | 0.63 | 3.138 | 2.784 | 2.784 |
| (101) | 96 | 140.2 | no | 6 Ga–W, 20 Ga–Lu, 2 Ga–Ga, 6 Lu–W, 4 Lu–Lu, 36 W–W | 0.72 | 3.126 | 2.785 | 2.785 |
| (101) | 192 | 280.5 | no | 40 Ga–Lu, 12 Ga–W, 5 Ga–Ga, 12 Lu–W, 8 Lu–Lu, 72 W–W | 0.70 | 3.130 | 2.786 | 2.786 |
| (101) | 96 | 140.2 | no | 6 Ga–W, 36 W–W, 6 Lu–W, 4 Lu–Lu, 20 Ga–Lu, 3 Ga–Ga | 2.25 | 3.126 | 2.789 | 2.789 |
| (0 1 −1) | 96 | 109.7 | no | 4 Ga–Ga, 20 Ga–Lu, 20 W–W, 4 Ga–W, 12 Lu–W | 0.43 | 3.098 | 2.798 | 2.798 |
| (100) | 96 | 134.1 | no | 36 W–W, 6 Ga–W, 6 Lu–W, 20 Ga–Lu, 4 Lu–Lu, 3 Ga–Ga | 0.70 | 3.189 | 2.800 | 2.800 |
| (2 1 −3) | 192 | 321.5 | yes | 12 Ga–W, 60 Ga–Lu, 14 Ga–Ga, 8 Lu–Lu, 16 Lu–W, 72 W–W | 0.83 | 3.071 | 2.803 | 2.803 |
| (100) | 96 | 134.1 | no | 36 W–W, 20 Ga–Lu, 4 Lu–Lu, 6 Lu–W, 6 Ga–W, 3 Ga–Ga | 0.63 | 3.191 | 2.809 | 2.809 |
| (110) | 96 | 134.1 | yes | 6 Ga–W, 20 Ga–Lu, 3 Ga–Ga, 36 W–W, 6 Lu–W, 4 Lu–Lu | 0.62 | 3.185 | 2.810 | 2.809 |
| (011) | 96 | 109.7 | no | 4 Ga–W, 20 W–W, 12 Lu–W, 20 Ga–Lu, 4 Ga–Ga | 0.41 | 3.117 | 2.815 | 2.815 |
| (110) | 96 | 134.1 | no | 20 Ga–Lu, 6 Lu–W, 4 Lu–Lu, 36 W–W, 6 Ga–W, 2 Ga–Ga | 0.59 | 3.174 | 2.816 | 2.816 |
| (100) | 96 | 134.1 | no | 6 Ga–W, 20 Ga–Lu, 2 Ga–Ga, 36 W–W, 6 Lu–W, 4 Lu–Lu | 0.82 | 3.191 | 2.818 | 2.818 |
| (110) | 96 | 134.1 | no | 36 W–W, 6 Ga–W, 6 Lu–W, 20 Ga–Lu, 4 Lu–Lu, 2 Ga–Ga | 0.64 | 3.175 | 2.822 | 2.822 |
| (110) | 192 | 268.3 | no | 72 W–W, 12 Ga–W, 12 Lu–W, 40 Ga–Lu, 8 Lu–Lu, 4 Ga–Ga | 0.69 | 3.180 | 2.823 | 2.823 |
| (110) | 96 | 134.1 | no | 2 Ga–Ga, 20 Ga–Lu, 6 Lu–W, 36 W–W, 6 Ga–W, 4 Lu–Lu | 0.53 | 3.181 | 2.823 | 2.823 |
| (110) | 192 | 268.3 | no | 72 W–W, 4 Ga–Ga, 40 Ga–Lu, 12 Lu–W, 12 Ga–W, 8 Lu–Lu | 0.96 | 3.183 | 2.823 | 2.823 |
| (100) | 96 | 134.1 | yes | 36 W–W, 6 Ga–W, 6 Lu–W, 20 Ga–Lu, 4 Lu–Lu, 3 Ga–Ga | 0.49 | 3.179 | 2.824 | 2.823 |
| (100) | 96 | 134.1 | yes | 36 W–W, 6 Lu–W, 6 Ga–W, 20 Ga–Lu, 4 Lu–Lu, 3 Ga–Ga | 0.58 | 3.218 | 2.829 | 2.829 |
| (101) | 96 | 140.2 | yes | 20 Ga–Lu, 3 Ga–Ga, 36 W–W, 6 Ga–W, 6 Lu–W, 4 Lu–Lu | 0.51 | 3.154 | 2.837 | 2.837 |
| (110) | 96 | 134.1 | no | 6 Ga–W, 20 Ga–Lu, 3 Ga–Ga, 36 W–W, 6 Lu–W, 4 Lu–Lu | 0.72 | 3.210 | 2.848 | 2.848 |
| (100) | 96 | 134.1 | yes | 6 Ga–W, 36 W–W, 6 Lu–W, 20 Ga–Lu, 4 Lu–Lu, 3 Ga–Ga | 0.57 | 3.217 | 2.852 | 2.852 |
| (0 1 −1) | 96 | 109.7 | no | 24 W–W, 4 Ga–W, 8 Lu–W, 16 Ga–Lu, 6 Ga–Ga | 0.38 | 3.147 | 2.856 | 2.856 |
| (011) | 96 | 109.7 | no | 4 Ga–W, 24 W–W, 8 Lu–W, 16 Ga–Lu, 6 Ga–Ga | 0.48 | 3.143 | 2.858 | 2.858 |
| (0 1 −1) | 96 | 109.7 | no | 24 W–W, 4 Ga–W, 8 Lu–W, 6 Ga–Ga, 16 Ga–Lu | 0.32 | 3.139 | 2.863 | 2.863 |
| (011) | 96 | 109.7 | no | 16 Ga–Lu, 6 Ga–Ga, 4 Ga–W, 24 W–W, 8 Lu–W | 0.35 | 3.142 | 2.866 | 2.866 |
| (214) | 192 | 321.6 | no | 24 Lu–W, 20 Ga–W, 80 W–W, 40 Ga–Lu, 9 Ga–Ga, 8 Lu–Lu | 0.43 | 3.156 | 2.876 | 2.876 |
| (012) | 96 | 148.5 | no | 16 Ga–Lu, 6 Ga–Ga, 20 Lu–W, 12 Ga–W, 28 W–W | 0.48 | 3.235 | 2.905 | 2.905 |
| (0 1 −2) | 96 | 148.5 | yes | 16 Ga–Lu, 6 Ga–Ga, 28 W–W, 12 Ga–W, 20 Lu–W | 0.45 | 3.234 | 2.907 | 2.907 |
| (011) | 96 | 109.7 | no | 20 Ga–Lu, 4 Ga–Ga, 4 Ga–W, 24 W–W, 8 Lu–W | 0.52 | 3.228 | 2.922 | 2.922 |
| (0 1 −1) | 96 | 109.7 | no | 4 Ga–Ga, 20 Ga–Lu, 24 W–W, 4 Ga–W, 8 Lu–W | 0.43 | 3.227 | 2.924 | 2.924 |
| (2 1 −3) | 192 | 321.5 | yes | 8 Lu–W, 8 Lu–Lu, 56 Ga–Lu, 12 Ga–Ga, 80 W–W, 24 Ga–W | 0.99 | 3.269 | 2.924 | 2.924 |
| (214) | 192 | 321.6 | yes | 56 Ga–Lu, 8 Lu–W, 8 Lu–Lu, 12 Ga–Ga, 80 W–W, 24 Ga–W | 0.98 | 3.270 | 2.926 | 2.926 |
| (011) | 96 | 109.7 | yes | 4 Lu–W, 24 Ga–Lu, 28 W–W, 4 Ga–W, 2 Ga–Ga | 0.47 | 3.453 | 3.077 | 3.070 |
| (0 1 −1) | 96 | 109.7 | yes | 4 Lu–W, 4 Ga–W, 28 W–W, 6 Ga–Ga, 16 Ga–Lu | 0.31 | 3.329 | 3.084 | 3.084 |

A face's best cut is its lowest, though a tie within 5% goes to one with like sides, and then to the one with fewest atoms.

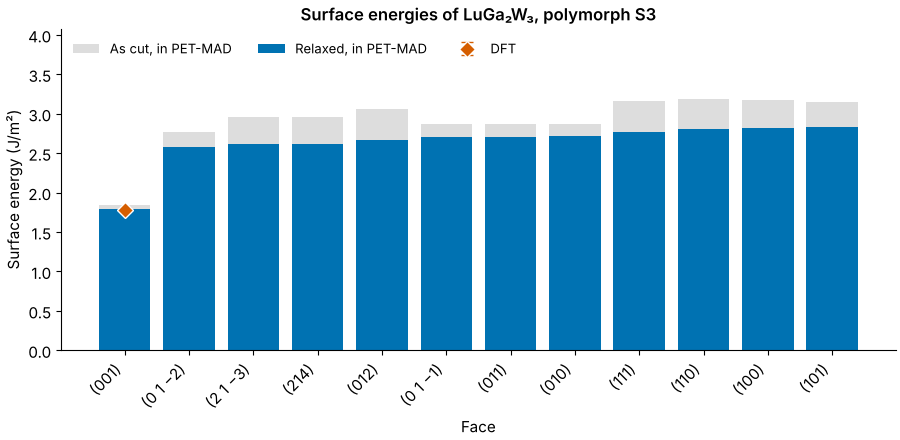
The energy of each face's best cut, before and after relaxing in PET-MAD, and in DFT for the faces that were run there, with their numerical errors where those are larger than the markers.

### The equilibrium shape

By Wulff's construction, the shape of least surface energy for its volume has each face at a distance from the centre in proportion to its γ. A face whose plane lies outside the others' doesn't appear. Where a slab's sides differ, both get their mean energy.

| Face | γ (J/m²) | Share of the area |
| --- | --- | --- |
| (001) | 1.795 | 29% |
| (0 1 −2) | 2.580 | 3% |
| (2 1 −3) | 2.622 | 8% |
| (214) | 2.623 | 5% |
| (012) | 2.662 | 1% |
| (0 1 −1) | 2.703 | 7% |
| (011) | 2.706 | 8% |
| (010) | 2.713 | 12% |
| (111) | 2.773 | 7% |
| (110) | 2.810 | 7% |
| (100) | 2.824 | 8% |
| (101) | 2.837 | 5% |

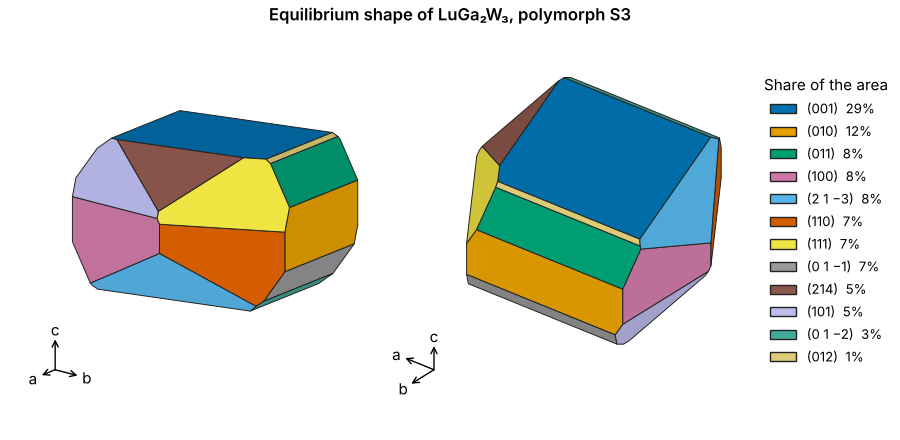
The equilibrium shape by Wulff's construction from PET-MAD's surface energies, seen from two directions. Faces that symmetry makes equal share a colour with their opposites, and the arrows are the cell's edges. It lacks (421), which gave no usable slab.

The mean over the area is Σ share × γ = 2.456 J/m², and the faces' spread about it is 17% of that. With the distances in units of γ, the shape has an area of 103.1 and a volume of 84.42, so its shape factor A/V^(2/3) is 5.36, against (36π)^(1/3) = 4.84 for a sphere. The crystal has 17.10 Å³ an atom, so a particle whose volume is that of a cube of side L has a surface energy per atom of 153.27 meV/Å² × 5.36 × 17.10 Å³/L, which is 281 meV for 5 nm, 70 meV for 20 nm and 14 meV for 100 nm.

### Slabs in DFT

The face (001) is calculated in r²SCAN+rVV10, in VASP with a 600 eV cutoff. As it is calculated here, without spin or U, the crystal is a metal, so its levels are smeared by a Gaussian of 0.1 eV, and the energies used are energy(sigma->0). Each run starts from PET-MAD's slab. After each DFT point, the next geometry is the least of PET-MAD's energy with its slope corrected to DFT's forces, within 0.2 Å.

#### The (001) face

The slab has 48 atoms in 1 repeat of the crystal, and as cut is 13.1 Å thick between its outermost atoms, with 15.2 Å of vacuum. Its surface cell is 6.568 by 9.396 Å at 69.5°, with an area of 57.82 Å², and its k-mesh is 6×4×1. The cut breaks 16 Ga–Lu bonds and 8 Ga–Ga bonds in each surface cell. For speed the projectors are applied in real space, here and in the crystal's run. A symmetry turns one side into the other, so the slab has no dipole. The 24 atoms nearest the middle are held.

The crystal itself is calculated first, in a cell with the same surface vectors and a 6×4×3 mesh, so that errors of the mesh cancel. VASP printed:

```
  FREE ENERGIE OF THE ION-ELECTRON SYSTEM (eV)
  ---------------------------------------------------
  free  energy   TOTEN  =     -1760.97314610 eV

  energy  without entropy=    -1760.91382832  energy(sigma->0) =    -1760.94348721

 POSITION                                       TOTAL-FORCE (eV/Angst)
 -----------------------------------------------------------------------------------
      6.55216      1.10290      9.04858         0.014599      0.003266      0.028117
      6.38104      7.68919      5.47025        -0.030296     -0.028892     -0.003366
      3.27255      3.29754      3.01532         0.003018      0.005373     -0.017246
      6.74679      1.12311      6.58167         0.030296      0.028892      0.003366
      6.55424      5.51387      9.03557         0.017326     -0.005769      0.012154
      2.99414      5.49483      6.56627         0.003756     -0.005573      0.000284
      3.56617      3.31747      5.48565        -0.003756      0.005573     -0.000284
      6.84690      5.49472      6.56670        -0.001719      0.006231     -0.001822
      3.29134      1.10291      9.04929        -0.000310     -0.000165      0.020220
     10.02789      7.68890      5.47096         0.038122     -0.022748     -0.011966
      6.57359      3.29843      3.01636        -0.017326      0.005769     -0.012154
      3.09994      1.12340      6.58096        -0.038122      0.022748      0.011966
      3.28776      5.51476      9.03661        -0.003018     -0.005373      0.017246
      6.28092      3.31758      5.48523         0.001719     -0.006231      0.001822
      6.57567      7.70940      3.00334        -0.014599     -0.003266     -0.028117
      3.26896      7.70939      3.00263         0.000310      0.000165     -0.020220
      4.92221      3.30189      8.13392        -0.009236      0.008217      0.012584
      4.92098      1.06253      3.99297         0.009909      0.022427     -0.026643
      4.92246      7.69766      8.12671        -0.015451      0.008192      0.016145
      4.91994      5.51882      3.93177         0.015342     -0.001593      0.001980
      8.20788      3.29348      8.12015        -0.015342      0.001593     -0.001980
      1.63785      1.11464      3.92522         0.015451     -0.008192     -0.016145
      8.20685      7.74977      8.05895        -0.009909     -0.022427      0.026643
      8.20562      5.51041      3.91801         0.009236     -0.008217     -0.012584
      4.92128      3.30863     13.10082         0.000462      0.005784      0.010049
      6.56206      3.30721     10.84232         0.022347      0.012740      0.012711
      3.28405      1.10182      1.21287        -0.003701      0.002776     -0.000603
      6.56332      1.10731     13.14730         0.002660     -0.007383     -0.016259
      4.92243      1.10874     11.00671        -0.016730     -0.010762      0.031909
      4.92402      3.30441      1.05799         0.004498      0.011512     -0.031374
      4.92099      7.70865     13.09761        -0.007210     -0.007294      0.014781
      6.56482      7.70968     10.83897         0.012983     -0.002284      0.004876
      3.28072      5.50522      1.21032         0.013130     -0.014623      0.000774
      6.56332      5.50821     13.14192         0.004417      0.001020     -0.010584
      4.92227      5.50936     10.99760        -0.011736     -0.000067      0.010089
      4.92262      7.70689      1.05082         0.008868     -0.010525     -0.028642
      8.20305      3.30835     13.10252        -0.004417     -0.001020      0.010584
      3.27959      3.30708     10.84161        -0.013130      0.014623     -0.000774
      6.56301      1.10262      1.21296        -0.012983      0.002284     -0.004876
      3.27786      1.10791     13.14683         0.007210      0.007294     -0.014781
      8.20521      1.10541     11.00110        -0.008868      0.010525      0.028642
      1.63803      3.30294      1.05433         0.011736      0.000067     -0.010089
      8.20306      7.70925     13.09714        -0.002660      0.007383      0.016259
      9.84378      7.71048     10.83905         0.003701     -0.002776      0.000603
      6.56577      5.50509      1.20961        -0.022347     -0.012740     -0.012711
      9.84509      5.50793     13.14362        -0.000462     -0.005784     -0.010049
      8.20381      5.50789     10.99394        -0.004498     -0.011512      0.031374
      8.20540      7.70356      1.04521         0.016730      0.010762     -0.031909
 -----------------------------------------------------------------------------------
    total drift:                                0.001434     -0.000625     -0.004323
```

Its 48 atoms have −1760.9435 eV, or −36.68632 eV each, and its largest force is 0.046 eV/Å. Those leftover forces are taken off the slab's, and the work that they do is added back to its energy, so that only the face moves the atoms.

The slab's point 1:

```
       N       E                     dE             d eps       ncg     rms          rms(c)
DAV:   1    -0.174813259098E+04   -0.17481E+04   -0.21629E+01 14955   0.150E+01    0.192E+02
DAV:   2    -0.174796626677E+04    0.16632E+00   -0.24210E+00 19305   0.522E+00    0.146E+02
DAV:   3    -0.174804911854E+04   -0.82852E-01   -0.21558E+00 17910   0.559E+00    0.440E+01
DAV:   4    -0.174807854412E+04   -0.29426E-01   -0.36437E-01 19515   0.193E+00    0.914E+00
DAV:   5    -0.174802865420E+04    0.49890E-01   -0.23944E-01 17970   0.195E+00    0.601E+00
DAV:   6    -0.174802703784E+04    0.16164E-02   -0.11923E-01 18420   0.163E+00    0.984E+00
DAV:   7    -0.174802961109E+04   -0.25732E-02   -0.39092E-02 18375   0.513E-01    0.610E+00
DAV:   8    -0.174803395684E+04   -0.43458E-02   -0.35044E-02 17700   0.915E-01    0.118E+01
DAV:   9    -0.174802998631E+04    0.39705E-02   -0.27081E-02 18225   0.950E-01    0.161E+00
DAV:  10    -0.174803092879E+04   -0.94248E-03   -0.60582E-03 17925   0.204E-01    0.126E+00
DAV:  11    -0.174803101716E+04   -0.88371E-04   -0.15906E-03 17025   0.715E-02    0.965E-01
DAV:  12    -0.174803096589E+04    0.51264E-04   -0.53562E-04 16290   0.177E-01    0.527E-01
DAV:  13    -0.174803126163E+04   -0.29574E-03   -0.18628E-04 14925   0.166E-01    0.227E-01
DAV:  14    -0.174803148661E+04   -0.22498E-03   -0.26010E-04 14025   0.773E-02    0.145E-01
DAV:  15    -0.174803167665E+04   -0.19004E-03   -0.12767E-04 12780   0.926E-02    0.460E-02
DAV:  16    -0.174803194747E+04   -0.27082E-03   -0.15164E-04 10965   0.303E-02    0.689E-02
DAV:  17    -0.174803208553E+04   -0.13806E-03   -0.41127E-05 10815   0.296E-02    0.476E-02
DAV:  18    -0.174803227932E+04   -0.19379E-03   -0.68383E-05 11325   0.538E-02    0.198E-02
DAV:  19    -0.174803252568E+04   -0.24636E-03   -0.27226E-04 11340   0.223E-02    0.871E-02
DAV:  20    -0.174803247838E+04    0.47295E-04   -0.22970E-05 10530   0.249E-02    0.321E-02
DAV:  21    -0.174803251153E+04   -0.33147E-04   -0.97902E-06  9030   0.286E-02    0.471E-02
DAV:  22    -0.174803248918E+04    0.22351E-04   -0.98665E-06  9165   0.917E-03    0.308E-02
DAV:  23    -0.174803249713E+04   -0.79485E-05   -0.56610E-06  8055   0.191E-02
   1 F= -.17480325E+04 E0= -.17479786E+04  d E =-.107738E+00

  FREE ENERGIE OF THE ION-ELECTRON SYSTEM (eV)
  ---------------------------------------------------
  free  energy   TOTEN  =     -1748.03249713 eV

  energy  without entropy=    -1747.92475878  energy(sigma->0) =    -1747.97862795

 POSITION                                       TOTAL-FORCE (eV/Angst)
 -----------------------------------------------------------------------------------
      3.14468      5.52181      7.52130         0.007882     -0.040285      0.169333
      6.68937      5.51252      7.52065         0.006812     -0.022852      0.169651
      3.39939      1.08403      7.52412        -0.009685      0.040664      0.160839
      6.44400      1.08954      7.52288         0.009051      0.037352      0.166770
      6.56414      5.51173     10.07714        -0.013795      0.011642     -0.155595
      3.27732      5.51255     10.07798         0.035058     -0.001245     -0.147746
      6.55238      1.11009     10.08283         0.063340     -0.006594     -0.124392
      3.29043      1.11028     10.08350        -0.046794     -0.014099     -0.121266
      4.90842      7.70628     18.26839         0.046794      0.014099      0.121266
      8.21399      7.70647     18.26906        -0.063340      0.006594      0.124392
      4.92153      3.30401     18.27391        -0.035058      0.001245      0.147746
      1.63471      3.30482     18.27475         0.013795     -0.011642      0.155595
      8.32237      7.72702     20.82901        -0.009051     -0.037352     -0.166770
      4.79947      7.73253     20.82777         0.009685     -0.040664     -0.160839
      1.50948      3.30404     20.83124        -0.006812      0.022852     -0.169651
      5.05417      3.29475     20.83059        -0.007882      0.040285     -0.169333
      8.20682      7.71852      9.10674        -0.020865     -0.072271     -0.158431
      1.64071      3.27633      9.10308        -0.025453      0.050702     -0.256662
      4.92247      7.71893      9.06222        -0.005748     -0.022831     -0.175258
      4.92207      3.33771      9.08025        -0.005710     -0.011731     -0.208452
      3.27678      5.47885     19.27164         0.005710      0.011731      0.208452
      3.27638      1.09763     19.28968         0.005748      0.022831      0.175258
      6.55814      5.54022     19.24881         0.025453     -0.050702      0.256662
      6.55955      1.09804     19.24515         0.020865      0.072271      0.158431
      6.56482      7.70968     11.89270        -0.012872      0.012727      0.146072
      3.27625      7.71048     11.89278         0.027627     -0.015525      0.171456
      3.27959      3.30708     11.89534         0.002981      0.020921      0.126593
      6.56206      3.30721     11.89605         0.008219      0.026367      0.127298
      8.20381      5.50789     12.04767         0.020434     -0.012613      0.226313
      4.92227      5.50936     12.05133        -0.031582     -0.001702      0.029772
      1.63769      1.10541     12.05483         0.006366      0.018872     -0.021972
      4.92243      1.10874     12.06044        -0.025166     -0.021247      0.102116
      8.20306      7.70925     14.15087         0.020698     -0.003776     -0.005158
      4.92099      7.70865     14.15134        -0.027587      0.007071      0.007555
      4.92128      3.30863     14.15454         0.006278      0.016845      0.021004
      1.63553      3.30835     14.15625        -0.007460     -0.011419     -0.030587
      6.56332      5.50821     14.19565         0.007460      0.011419      0.030587
      3.27757      5.50793     14.19735        -0.006278     -0.016845     -0.021004
      3.27786      1.10791     14.20056         0.027587     -0.007071     -0.007555
      6.56332      1.10731     14.20102        -0.020698      0.003776      0.005158
      3.27642      7.70781     16.29145         0.025166      0.021247     -0.102116
      6.56116      7.71114     16.29706        -0.006366     -0.018872      0.021972
      3.27658      3.30719     16.30056         0.031582      0.001702     -0.029772
      6.56256      3.30866     16.30423        -0.020434      0.012613     -0.226313
      8.20431      5.50935     16.45585        -0.008219     -0.026367     -0.127298
      4.91926      5.50948     16.45655        -0.002981     -0.020921     -0.126593
      4.92260      1.10607     16.45911        -0.027627      0.015525     -0.171456
      1.63403      1.10688     16.45919         0.012872     -0.012727     -0.146072
 -----------------------------------------------------------------------------------
    total drift:                               -0.002707     -0.000630      0.001149
```

The slab's point 2, which is its lowest:

```
       N       E                     dE             d eps       ncg     rms          rms(c)
DAV:   1    -0.174609723094E+04   -0.17461E+04   -0.24434E+02 14400   0.318E+01    0.420E+00
DAV:   2    -0.174807688809E+04   -0.19797E+01   -0.16799E+01 16350   0.714E+00    0.278E+00
DAV:   3    -0.174811891643E+04   -0.42028E-01   -0.96449E-01 18855   0.250E+00    0.172E+00
DAV:   4    -0.174810380861E+04    0.15108E-01   -0.13690E-01 18930   0.160E+00    0.872E-01
DAV:   5    -0.174810442803E+04   -0.61941E-03   -0.79465E-02 19125   0.572E-01    0.325E-01
DAV:   6    -0.174810637184E+04   -0.19438E-02   -0.23892E-02 17715   0.442E-01    0.242E-01
DAV:   7    -0.174810673352E+04   -0.36168E-03   -0.43610E-03 18915   0.170E-01    0.198E-01
DAV:   8    -0.174810705391E+04   -0.32038E-03   -0.12140E-03 15735   0.134E-01    0.808E-02
DAV:   9    -0.174810706081E+04   -0.68994E-05   -0.32689E-04 17655   0.116E-01    0.347E-02
DAV:  10    -0.174810709526E+04   -0.34448E-04   -0.49925E-04 12435   0.355E-02    0.270E-02
DAV:  11    -0.174810708689E+04    0.83623E-05   -0.11129E-04 11010   0.214E-02
   1 F= -.17481071E+04 E0= -.17480528E+04  d E =-.108481E+00

  FREE ENERGIE OF THE ION-ELECTRON SYSTEM (eV)
  ---------------------------------------------------
  free  energy   TOTEN  =     -1748.10708689 eV

  energy  without entropy=    -1747.99860613  energy(sigma->0) =    -1748.05284651

 POSITION                                       TOTAL-FORCE (eV/Angst)
 -----------------------------------------------------------------------------------
      3.15964      5.49481      7.54487         0.007078      0.008212     -0.012704
      6.68803      5.49434      7.54599        -0.007374      0.013331     -0.017123
      3.40772      1.09268      7.54710        -0.008298      0.023135     -0.008320
      6.43989      1.08774      7.54826         0.012163      0.021263     -0.012900
      6.55725      5.50858     10.06649         0.023243     -0.010700      0.033392
      3.28522      5.50732     10.06682        -0.009784     -0.006886      0.041120
      6.56143      1.10302     10.07102         0.014991      0.008011      0.040012
      3.28205      1.10306     10.07189        -0.002237      0.005397      0.035824
      4.91680      7.71350     18.28001         0.002237     -0.005397     -0.035824
      8.20494      7.71353     18.28087        -0.014991     -0.008011     -0.040012
      4.91363      3.30924     18.28507         0.009784      0.006886     -0.041120
      1.64160      3.30798     18.28540        -0.023243      0.010700     -0.033392
      8.32648      7.72882     20.80363        -0.012163     -0.021263      0.012900
      4.79113      7.72388     20.80479         0.008298     -0.023135      0.008320
      1.51082      3.32221     20.80590         0.007374     -0.013331      0.017123
      5.03922      3.32175     20.80703        -0.007078     -0.008212      0.012704
      8.20695      7.70353      9.05474        -0.008241     -0.007016      0.042579
      1.64055      3.27671      9.03138        -0.015850     -0.004431      0.013321
      4.92447      7.70915      8.99143        -0.016337      0.006051     -0.009877
      4.92379      3.32979      9.02158        -0.008590      0.003670      0.014811
      3.27506      5.48677     19.33031         0.008590     -0.003670     -0.014811
      3.27438      1.10741     19.36046         0.016337     -0.006051      0.009877
      6.55831      5.53985     19.32051         0.015850      0.004431     -0.013321
      6.55942      1.11303     19.29715         0.008241      0.007016     -0.042579
      6.56482      7.70968     11.89270        -0.013020     -0.001247      0.054010
      3.27625      7.71048     11.89278         0.029659     -0.027977      0.079556
      3.27959      3.30708     11.89534        -0.004051      0.003635      0.037857
      6.56206      3.30721     11.89605         0.016532      0.011371      0.038991
      8.20381      5.50789     12.04767         0.024011     -0.017896      0.056239
      4.92227      5.50936     12.05133        -0.027789     -0.011035     -0.044690
      1.63769      1.10541     12.05483         0.007056      0.026948     -0.096519
      4.92243      1.10874     12.06044        -0.021842     -0.015780     -0.074478
      8.20306      7.70925     14.15087         0.025372     -0.007271      0.000123
      4.92099      7.70865     14.15134        -0.031519      0.005600      0.014137
      4.92128      3.30863     14.15454         0.009937      0.015976      0.024612
      1.63553      3.30835     14.15625        -0.009705     -0.009689     -0.028394
      6.56332      5.50821     14.19565         0.009705      0.009689      0.028394
      3.27757      5.50793     14.19735        -0.009937     -0.015976     -0.024612
      3.27786      1.10791     14.20056         0.031519     -0.005600     -0.014137
      6.56332      1.10731     14.20102        -0.025372      0.007271     -0.000123
      3.27642      7.70781     16.29145         0.021842      0.015780      0.074478
      6.56116      7.71114     16.29706        -0.007056     -0.026948      0.096519
      3.27658      3.30719     16.30056         0.027789      0.011035      0.044690
      6.56256      3.30866     16.30423        -0.024011      0.017896     -0.056239
      8.20431      5.50935     16.45585        -0.016532     -0.011371     -0.038991
      4.91926      5.50948     16.45655         0.004051     -0.003635     -0.037857
      4.92260      1.10607     16.45911        -0.029659      0.027977     -0.079556
      1.63403      1.10688     16.45919         0.013020      0.001247     -0.054010
 -----------------------------------------------------------------------------------
    total drift:                               -0.004094      0.000513      0.001927
```

For each point the relaxation's driver returned the following. Its force is the largest on a free atom, after the crystal's are taken off.

| Point | Energy (eV) | Work added back (eV) | Largest force (eV/Å) | Surface energy (J/m²) | Expected further fall (J/m²) | Electronic cycles |
| --- | --- | --- | --- | --- | --- | --- |
| 1 | −1747.9786 | −0.0437 | 0.260 | 1.7902 | 0.0114 | 23 |
| 2 | −1748.0528 | −0.0508 | 0.025 | 1.7790 | 0.0001 | 11 |

At the lowest point, γ = (E_slab + W − N e_crystal)/2A = (−1748.0528 + (−0.0508) − 48 × (−36.68632))/(2 × 57.82) = 0.11103 eV/Å², or 1.779 J/m². PET-MAD gave 1.795. The largest force on a held atom is 0.10 eV/Å. The relaxation ends here, since the forces on free atoms are under 0.04 eV/Å.

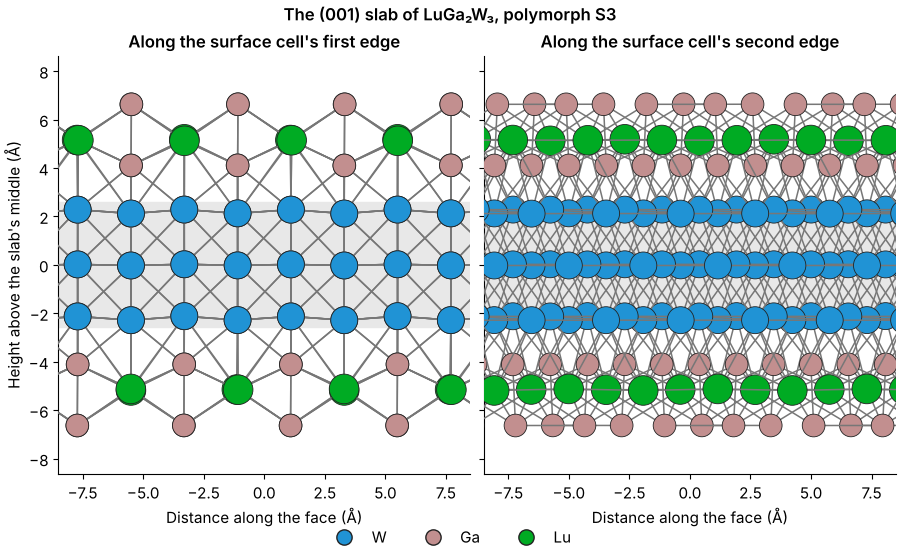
The (001) slab at its lowest point in DFT, seen edge on from two directions, with vacuum above and below. The grey band spans the atoms that were held where the crystal has them.

To test the thickness, the same cut is relaxed in PET-MAD with more repeats and a deeper skin of free atoms, in the cut's own symmetry. It returned:

| Atoms | Thickness (Å) | Energy (eV) | Crystal's energy per atom (eV) | γ (J/m²) |
| --- | --- | --- | --- | --- |
| 48 | 13.11 | −401.6748 | −8.638099 | 1.7948 |
| 96 | 27.30 | −816.3507 | −8.638099 | 1.7882 |
| 144 | 41.50 | −1231.0466 | −8.638099 | 1.7790 |

The last repeat changes γ about as much as the one before, or more, so this test hasn't settled. The freed atoms may be relaxing as they would in the crystal, and not because of the face.

To test the mesh, the first point is run again on 7×5×1, with the crystal on 7×5×3. The crystal's energy and then the slab's:

```
  FREE ENERGIE OF THE ION-ELECTRON SYSTEM (eV)
  ---------------------------------------------------
  free  energy   TOTEN  =     -1761.00014710 eV

  energy  without entropy=    -1760.94958410  energy(sigma->0) =    -1760.97486560

  FREE ENERGIE OF THE ION-ELECTRON SYSTEM (eV)
  ---------------------------------------------------
  free  energy   TOTEN  =     -1748.01388834 eV

  energy  without entropy=    -1747.89412809  energy(sigma->0) =    -1747.95400822
```

With 0.0046 eV of work added back, they give 1.8047 J/m² against 1.7902, a change of +0.0145.

Once relaxed it has Ga outermost. The atom that moved most is Ga 14, by 0.32 Å. The atoms are numbered in the order of VASP's output. In the table x and y lie in the face and z is the height above the slab's middle, all in Å. The move is from the atom's place in the crystal, and a positive outward move is away from the middle. Neighbours are counted out to the bonds' cutoffs.

| Atom | x | y | z | Move | Outward | Neighbours in the crystal, as cut and relaxed |
| --- | --- | --- | --- | --- | --- | --- |
| Ga 1 | 3.160 | 5.495 | −6.631 | 0.182 | +0.075 | 10, 6, 6 |
| Ga 2 | 6.688 | 5.494 | −6.630 | 0.175 | +0.074 | 10, 6, 6 |
| Ga 3 | 3.408 | 1.093 | −6.629 | 0.321 | +0.088 | 10, 6, 6 |
| Ga 4 | 6.440 | 1.088 | −6.628 | 0.321 | +0.087 | 10, 6, 6 |
| Ga 5 | 6.557 | 5.509 | −4.109 | 0.024 | +0.023 | 9, 9, 9 |
| Ga 6 | 3.285 | 5.507 | −4.109 | 0.025 | +0.024 | 9, 9, 9 |
| Ga 7 | 6.561 | 1.103 | −4.105 | 0.033 | +0.031 | 9, 9, 9 |
| Ga 8 | 3.282 | 1.103 | −4.104 | 0.032 | +0.031 | 9, 9, 9 |
| Ga 9 | 4.917 | 7.713 | 4.104 | 0.032 | +0.031 | 9, 9, 9 |
| Ga 10 | 8.205 | 7.714 | 4.105 | 0.033 | +0.031 | 9, 9, 9 |
| Ga 11 | 4.914 | 3.309 | 4.109 | 0.025 | +0.024 | 9, 9, 9 |
| Ga 12 | 1.642 | 3.308 | 4.109 | 0.024 | +0.023 | 9, 9, 9 |
| Ga 13 | 8.326 | 7.729 | 6.628 | 0.321 | +0.087 | 10, 6, 6 |
| Ga 14 | 4.791 | 7.724 | 6.629 | 0.321 | +0.088 | 10, 6, 6 |
| Ga 15 | 1.511 | 3.322 | 6.630 | 0.175 | +0.074 | 10, 6, 6 |
| Ga 16 | 5.039 | 3.322 | 6.631 | 0.182 | +0.075 | 10, 6, 6 |
| Lu 17 | 8.207 | 7.704 | −5.121 | 0.074 | +0.058 | 16, 14, 14 |
| Lu 18 | 1.641 | 3.277 | −5.145 | 0.143 | +0.143 | 16, 14, 14 |
| Lu 19 | 4.924 | 7.709 | −5.185 | 0.189 | +0.189 | 16, 14, 14 |
| Lu 20 | 4.924 | 3.330 | −5.154 | 0.168 | +0.166 | 16, 14, 14 |
| Lu 21 | 3.275 | 5.487 | 5.154 | 0.168 | +0.166 | 16, 14, 14 |
| Lu 22 | 3.274 | 1.107 | 5.185 | 0.189 | +0.189 | 16, 14, 14 |
| Lu 23 | 6.558 | 5.540 | 5.145 | 0.143 | +0.142 | 16, 14, 14 |
| Lu 24 | 6.559 | 1.113 | 5.121 | 0.074 | +0.058 | 16, 14, 14 |
| W 25 | 6.565 | 7.710 | −2.283 | held |  | 14, 14, 14 |
| W 26 | 3.276 | 7.710 | −2.283 | held |  | 14, 14, 14 |
| W 27 | 3.280 | 3.307 | −2.281 | held |  | 14, 14, 14 |
| W 28 | 6.562 | 3.307 | −2.280 | held |  | 14, 14, 14 |
| W 29 | 8.204 | 5.508 | −2.128 | held |  | 14, 14, 14 |
| W 30 | 4.922 | 5.509 | −2.125 | held |  | 14, 14, 14 |
| W 31 | 1.638 | 1.105 | −2.121 | held |  | 14, 14, 14 |
| W 32 | 4.922 | 1.109 | −2.116 | held |  | 14, 14, 14 |
| W 33 | 8.203 | 7.709 | −0.025 | held |  | 14, 14, 14 |
| W 34 | 4.921 | 7.709 | −0.025 | held |  | 14, 14, 14 |
| W 35 | 4.921 | 3.309 | −0.021 | held |  | 14, 14, 14 |
| W 36 | 1.636 | 3.308 | −0.020 | held |  | 14, 14, 14 |
| W 37 | 6.563 | 5.508 | 0.020 | held |  | 14, 14, 14 |
| W 38 | 3.278 | 5.508 | 0.021 | held |  | 14, 14, 14 |
| W 39 | 3.278 | 1.108 | 0.025 | held |  | 14, 14, 14 |
| W 40 | 6.563 | 1.107 | 0.025 | held |  | 14, 14, 14 |
| W 41 | 3.276 | 7.708 | 2.116 | held |  | 14, 14, 14 |
| W 42 | 6.561 | 7.711 | 2.121 | held |  | 14, 14, 14 |
| W 43 | 3.277 | 3.307 | 2.125 | held |  | 14, 14, 14 |
| W 44 | 6.563 | 3.309 | 2.128 | held |  | 14, 14, 14 |
| W 45 | 8.204 | 5.509 | 2.280 | held |  | 14, 14, 14 |
| W 46 | 4.919 | 5.509 | 2.281 | held |  | 14, 14, 14 |
| W 47 | 4.923 | 1.106 | 2.283 | held |  | 14, 14, 14 |
| W 48 | 1.634 | 1.107 | 2.283 | held |  | 14, 14, 14 |

These are the cut slab's bonds that have an atom within 2 Å of the outermost ones, with the same pairs of atoms after relaxing.

| Bond | Count | Mean and range as cut (Å) | Relaxed (Å) |
| --- | --- | --- | --- |
| Ga–Ga | 12 | 2.593 (2.47 to 2.92) | 2.780 (2.52 to 3.54) |
| Ga–Lu | 64 | 3.027 (2.87 to 3.32) | 3.029 (2.92 to 3.18) |
| Lu–Lu | 8 | 3.284 (3.28 to 3.29) | 3.284 (3.28 to 3.29) |
| Lu–W | 32 | 3.409 (3.17 to 3.69) | 3.525 (3.28 to 3.77) |

The surface stress f is the face's pull on the crystal along it. VASP printed these stresses for the slab's lowest point and then for the crystal, where a negative one is tension. x and y are those of the coordinates above, in which the surface cell's edges are (6.568, 0.000) and (3.283, 8.804) Å.

```
  Direction    XX          YY          ZZ          XY          YZ          ZX
  in kB     -28.18190   -29.57120    -5.18606    -0.17348    -0.36300     0.17427

  Direction    XX          YY          ZZ          XY          YZ          ZX
  in kB      -8.57611    -9.02833   -11.43169    -0.21802     0.18369     0.30044
```

With the slab's cell of 1639.3 Å³, and the 820.6 Å³ that its atoms fill in the crystal, f = −0.01 (σ_slab V_slab − σ_crystal V_crystal)/2A in N/m. So f_xx = −0.01 × (−28.182 × 1639.3 − (−8.576) × 820.6)/(2 × 57.82) = 3.39 N/m, and likewise f_yy = 3.55 and f_xy = 0.01. Its principal values are 3.39 and 3.55 N/m. A positive value means that the face would shrink, and each is the mean of the slab's two sides.

At point 1, one step from the lowest, the slab's stress was:

```
  Direction    XX          YY          ZZ          XY          YZ          ZX
  in kB     -25.50591   -27.79485    -3.79279    -0.19668     0.08040     0.08264
```

That step changes a principal value by at most 0.38 N/m.

At the starting geometry the slab's stress and the crystal's on the finer mesh were:

```
  Direction    XX          YY          ZZ          XY          YZ          ZX
  in kB     -26.00907   -27.68585    -3.71668    -0.03794     0.08408     0.10679

  Direction    XX          YY          ZZ          XY          YZ          ZX
  in kB      -6.24303    -7.80558    -9.42118     0.14740     0.09142     0.23141
```

There f_xx, f_yy and f_xy are 3.01, 3.30 and 0.01 N/m on the usual mesh, and 3.24, 3.37 and 0.02 on the finer. The largest change of a principal value is 0.24 N/m.

The error bar of this face's principal stresses, in N/m, is 0.379 for the last step and 0.235 for the mesh, which combine as √(0.379² + 0.235²) = 0.446. It leaves out the thickness and the held atoms.

By Tersoff and Hamann's rule, an STM's current follows the density of the states between the Fermi level and the bias, at the tip. The tip is set to follow the density that those states have on average 2.5 Å above the outermost atom, or 8 times their largest near 5 Å if that is more. From VASP's partial densities the program returned:

| States | Window on the slab's zero (eV) | Levels in it | Density followed (e/Å³) | Lowest and highest tip (Å) | Corrugation (Å) |
| --- | --- | --- | --- | --- | --- |
| filled | 1.58 to 2.08 | 111 | 2.19e−04 | 1.95 and 2.74 | 0.79 |
| empty | 2.08 to 2.58 | 61 | 2.03e−04 | 1.92 and 2.83 | 0.91 |

The tip is kept between −2.0 and 5 Å. An image that rests on few levels depends on the k-mesh.

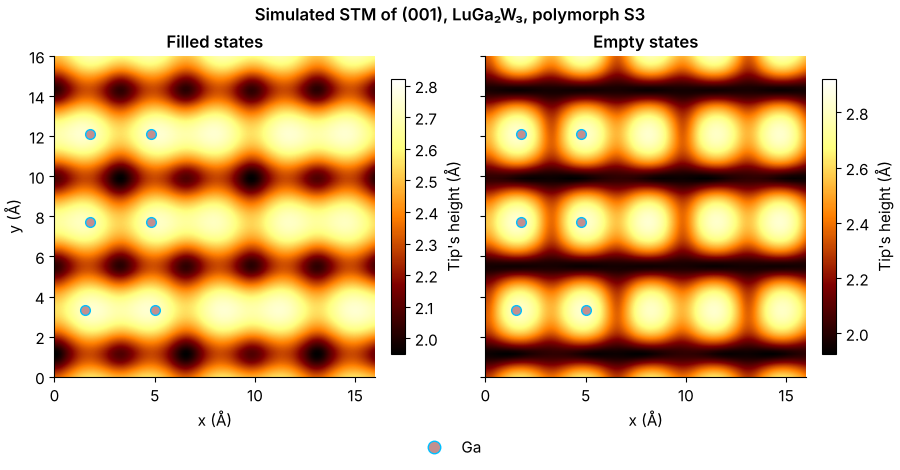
The (001) slab's upper side in a simulated constant-current STM, from its filled and empty states within 0.5 eV of the Fermi level. Heights are from the outermost atom, and the atoms within 1.2 Å of that are marked in the left half.

### What the slabs give

| Face | DFT (J/m²) | PET-MAD (J/m²) | Ratio | 2γ in DFT (meV/Å²) |
| --- | --- | --- | --- | --- |
| (001) | 1.779 | 1.795 | 0.99 | 222.1 |

The errors of (001) in J/m² are 0.000 for further relaxation, 0.016 for the thickness and 0.014 for the mesh, which combine as √(0.000² + 0.016² + 0.014²) = 0.021. The error bars cover further relaxation, the thickness and the mesh. They don't cover the functional's own error.

The least work that parts the crystal along (001) is that of making two faces, 2γ = 3.558 J/m². A real crack takes more.

### Result

The one face calculated in r²SCAN+rVV10, (001), has 1.78 ± 0.02 J/m², with Ga outermost. Its cut breaks 16 Ga–Lu bonds and 8 Ga–Ga bonds in each surface cell. Making two such faces takes 2γ = 3.56 J/m², or 222 meV/Å². PET-MAD gives 1.79 for it. The error bars cover further relaxation, the thickness and the mesh. They don't cover the functional's own error. In PET-MAD the 12 faces run from 1.79 to 2.84 J/m².

By PET-MAD's energies the equilibrium crystal has the most area on (001) (29% of its area), (010) (12%) and (011) (8%), with a mean of 2.46 J/m².

### Limits

The faces are clean, in vacuum and at 0 K, and have the crystal's own composition. A rearrangement that one shake missed, a reconstruction in a larger cell, another termination or adsorbed molecules could lower them. The shape lacks (421), which gave no usable slab and might take a share of it. In PET-MAD an atom moves over 2 Å on (111), which may be a reaction. DFT didn't check that, and the ranking depends on it. Spin–orbit coupling is left out, though it is strong in W. PET-MAD's test of the thickness didn't settle on (001), so that part of its error bar is unsure.

## Work function of LuGa₂W₃, polymorph S3

The slabs' levels are VASP's, in r²SCAN+rVV10.

### Set-up

The slabs are cut from polymorph S3, as DFT relaxed it. The slabs are those of the surface energies, with the same indices.

As it is calculated here, without spin or U, the crystal is a metal, so it has a work function and no band edges. That is the energy from the Fermi level to the vacuum just outside a face.

### The (001) face

The slab has 48 atoms in 1 repeat of the crystal, and as cut is 13.1 Å thick. No thicker one was run in DFT.

This is VASP's electrostatic energy of an electron, averaged over planes, on the slab's own zero. Each pair is a height above the slab's middle in Å and the energy in eV.

```
−13.68 6.946; −13.18 6.945; −12.68 6.945; −12.18 6.945; −11.68 6.944; −11.18 6.944; −10.68 6.943; −10.18 6.940; −9.68 6.932; −9.18 6.906; −8.68 6.809; −8.18 6.452; −7.68 5.197; −7.18 0.504; −6.68 −5.739; −6.18 −4.144; −5.68 −0.828; −5.18 −0.945; −4.68 −4.179; −4.18 −7.894; −3.68 −2.732; −3.18 −0.923; −2.68 −12.112; −2.18 −19.195; −1.68 −10.561; −1.18 −0.762; −0.68 −6.635; −0.18 −18.540; 0.32 −15.953; 0.82 −3.154; 1.32 −2.246; 1.82 −14.376; 2.32 −18.699; 2.82 −8.131; 3.32 0.087; 3.82 −4.753; 4.32 −7.748; 4.82 −2.529; 5.32 −0.684; 5.82 −1.233; 6.32 −5.274; 6.82 −4.593; 7.32 2.665; 7.82 5.738; 8.32 6.608; 8.82 6.851; 9.32 6.917; 9.82 6.936; 10.32 6.941; 10.82 6.943; 11.32 6.944; 11.82 6.945; 12.32 6.945; 12.82 6.945; 13.32 6.945; 13.82 6.946
```

The vacuum level, read 1.5 Å from the cell's edge, is 6.945 eV. It changes by 0.000 eV over the next 0.7 Å inward.

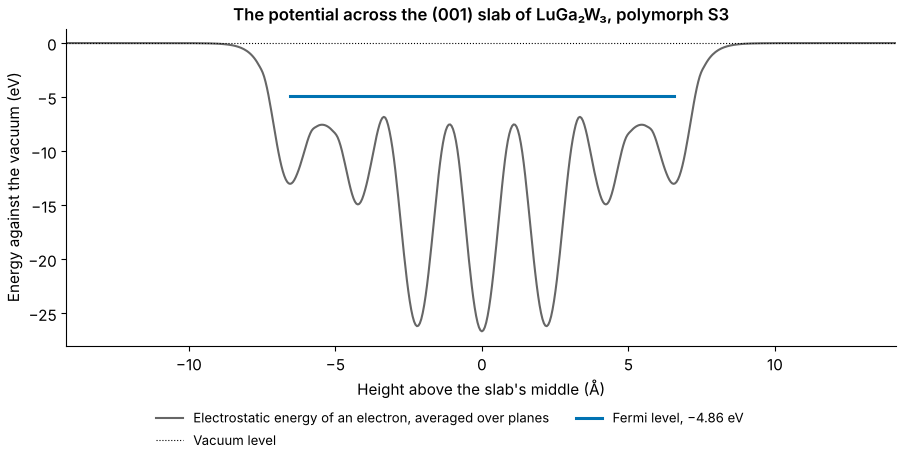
The potential across the (001) slab in r²SCAN+rVV10, with its Fermi level.

At each point of the relaxation the driver returned the mean vacuum level and the Fermi level, in eV.

| Point | Vacuum | Fermi level | Difference |
| --- | --- | --- | --- |
| 1 | 6.930 | 2.094 | 4.836 |
| 2 | 6.945 | 2.083 | 4.862 |

```
 E-fermi :   2.0834     XC(G=0):  -7.7189     alpha+bet : -8.0334
```

The slab's Fermi level is 2.083 eV, so its work function is 4.86 eV.

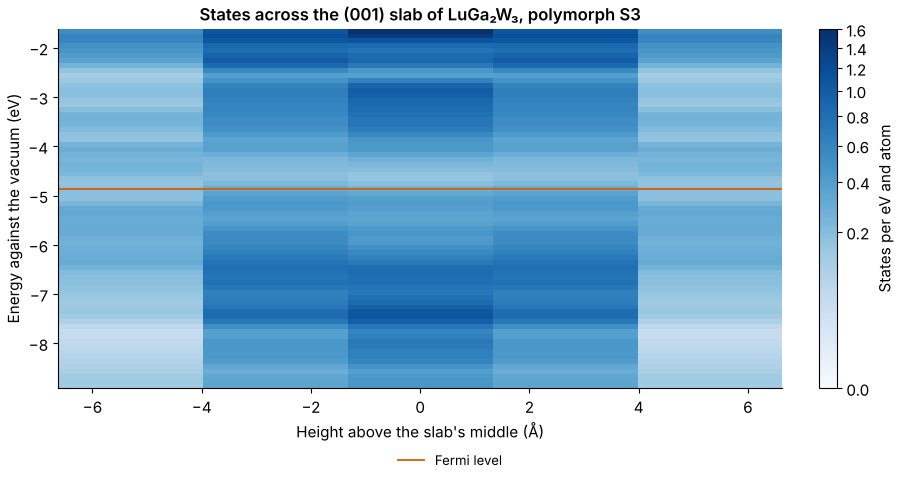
The density of states in slices across the (001) slab in r²SCAN+rVV10, counting only what lies within the atoms' spheres, with each atom shared between its two nearest slices. It comes from a 6×4×1 mesh with each level broadened by a Gaussian of 0.1 eV, so edges are blurred and a wide band can show false dips. The colour scale is stretched at its low end, so that faint states show.

To test the mesh, the starting geometry of (001) is run on 6×4×1 and on 7×5×1. The Fermi level and the planar averages, on each in turn:

```
 E-fermi :   2.0945     XC(G=0):  -7.7030     alpha+bet : -8.0334

−12.68 6.930; −11.18 6.933; −9.68 6.925; −8.18 6.424; −6.68 −5.642; −5.18 −0.860; −3.68 −3.036; −2.18 −19.191; −0.68 −6.625; 0.82 −3.144; 2.32 −18.695; 3.82 −5.091; 5.32 −0.562; 6.82 −4.686; 8.32 6.588; 9.82 6.928; 11.32 6.933; 12.82 6.930

 E-fermi :   2.0777     XC(G=0):  -7.7030     alpha+bet : -8.0334

−12.68 6.931; −11.18 6.935; −9.68 6.930; −8.18 6.429; −6.68 −5.639; −5.18 −0.865; −3.68 −3.036; −2.18 −19.196; −0.68 −6.630; 0.82 −3.150; 2.32 −18.700; 3.82 −5.090; 5.32 −0.567; 6.82 −4.682; 8.32 6.593; 9.82 6.933; 11.32 6.935; 12.82 6.930
```

The work function is 6.930 − (2.094) = 4.836 eV on the first, and 6.931 − (2.078) = 4.853 on the second.

### Result and limits

In r²SCAN+rVV10 the work function is 4.86 eV on (001). On (001) a finer mesh changes it by 0.02 eV. Where a face was relaxed in DFT, its error bar adds that to its last step's change in quadrature, and leaves out the slab's thickness and the functional. The faces are clean and in vacuum. Water, adsorbates or another termination add dipoles, which would move these levels. Spin–orbit coupling is left out.

## Adsorption of small molecules on LuGa₂W₃, polymorph S3

### Set-up

The slabs are cut from polymorph S3, as DFT relaxed it. Its indices are those of the surface energies.

The adsorption energy is E = E_both − E_slab − E_molecule, which is negative where the molecule binds. It bears on how the crystal takes to air, and on its use as a sensor or a catalyst.

The face is (001), on its best cut. It is in a slab of 96 atoms whose surface cell is 13.14 by 9.40 Å at 69.5°, with one molecule in it. The sites are searched in PET-MAD, an open machine-learned potential trained on r²SCAN, with the D3 dispersion correction added. D3 alone treats W as Au. In each try the molecule is turned at random, lowered at a random place until it touches, and relaxed together with 24 of the slab's atoms. Those over 4 Å under the top are held. Water is also started split, as OH and H. A molecule counts as split if its own bonds have changed. After each try the molecule is taken away and the face relaxed again. If that lies over 0.05 eV under the clean face, the molecule has also set off a change of the face, and E_slab is the changed face's energy. A try doesn't count if it gains over 6 eV, if it only swaps an H with the slab, or if the molecule or a piece of it ends over 4.5 Å from the slab.

### The search

PET-MAD returned −803.6596 eV for the clean slab, and the following for the molecules alone.

| Molecule | Energy (eV) | Bonds (Å) |
| --- | --- | --- |
| H₂O | −15.3019 | O–H 0.96, O–H 0.96 |
| CO₂ | −24.7570 | C–O 1.16, C–O 1.16 |
| CO | −16.0395 | O–C 1.13 |
| NH₃ | −20.7768 | N–H 1.01, N–H 1.01, N–H 1.01 |

#### H₂O

The contacts are the shortest distance from each of the molecule's elements to the slab, and name the molecule's atom first. The height is its mean above the face's outermost atom.

| Started | Ended | Energy (eV) | E_slab (eV) | Adsorption energy (eV) | Its bonds (Å) | Closest contacts (Å) | Height (Å) | Face's largest move (Å) | Counts |
| --- | --- | --- | --- | --- | --- | --- | --- | --- | --- |
| split | split | −821.2779 | −803.6596 | −2.316 | O–H 0.96 | H–Ga 1.81, O–Ga 2.13 | 0.06 | 0.59 | yes |
| split | split | −821.2751 | −803.6596 | −2.314 | O–H 0.96 | H–Ga 1.80, O–Ga 2.14 | 0.06 | 0.59 | yes |
| split | split | −821.2733 | −803.6596 | −2.312 | O–H 0.96 | H–Ga 1.82, O–Ga 2.12 | 0.06 | 0.55 | yes |
| split | split | −821.2332 | −803.6596 | −2.272 | O–H 0.96 | H–Ga 1.80, O–Ga 2.14 | 0.08 | 0.59 | yes |
| split | split | −821.2331 | −803.6596 | −2.272 | O–H 0.96 | H–Ga 1.81, O–Ga 2.13 | 0.07 | 0.59 | yes |
| split | split | −821.2324 | −803.6596 | −2.271 | O–H 0.96 | H–Ga 1.80, O–Ga 2.14 | 0.08 | 0.59 | yes |
| split | split | −821.2198 | −803.6596 | −2.258 | O–H 0.96 | H–Ga 1.82, O–Ga 2.12 | 0.06 | 0.57 | yes |
| split | split | −821.2085 | −803.6596 | −2.247 | O–H 0.96 | H–Ga 1.80, O–Ga 2.14 | 0.09 | 0.57 | yes |
| split | split | −821.2040 | −803.6596 | −2.243 | O–H 0.96 | H–Ga 1.83, O–Ga 2.12 | 0.12 | 0.46 | yes |
| split | split | −821.1412 | −803.6596 | −2.180 | O–H 0.96 | H–Ga 1.88, O–Ga 2.14 | 0.08 | 0.34 | yes |
| split | split | −820.6496 | −803.6596 | −1.688 | O–H 0.96 | H–Ga 1.75, O–Ga 1.97 | 0.49 | 0.62 | yes |
| split | split | −820.6172 | −803.6596 | −1.656 | O–H 0.96 | H–Ga 1.75, O–Ga 1.97 | 0.47 | 0.67 | yes |
| split | split | −820.6111 | −803.6596 | −1.650 | O–H 0.96 | H–Ga 1.75, O–Ga 1.96 | 0.48 | 0.61 | yes |
| split | split | −820.6091 | −803.6596 | −1.648 | O–H 0.96 | H–Ga 1.74, O–Ga 1.96 | 0.49 | 0.68 | yes |
| whole | whole | −819.3409 | −803.6596 | −0.379 | O–H 0.98, O–H 0.99 | O–Ga 2.07, H–Ga 2.53 | 1.18 | 0.79 | yes |
| whole | whole | −819.3356 | −803.6596 | −0.374 | O–H 0.99, O–H 0.99 | O–Ga 2.08, H–Ga 2.54 | 1.12 | 0.75 | yes |
| whole | whole | −819.3065 | −803.6596 | −0.345 | O–H 0.97, O–H 0.97 | O–Lu 2.41, H–Ga 2.69 | 1.46 | 0.43 | yes |
| whole | whole | −819.0610 | −803.6596 | −0.099 | O–H 0.96, O–H 0.96 | H–Ga 3.02, O–Ga 3.71 | 2.77 | 0.08 | yes |
| whole | whole | −819.0602 | −803.6596 | −0.099 | O–H 0.96, O–H 0.96 | H–Ga 3.19, O–Ga 4.01 | 2.68 | 0.11 | yes |
| whole | whole | −819.0559 | −803.6596 | −0.094 | O–H 0.96, O–H 0.96 | H–Ga 3.12, O–Ga 3.75 | 2.83 | 0.05 | yes |
| whole | whole | −819.0487 | −803.6596 | −0.087 | O–H 0.96, O–H 0.96 | H–Ga 3.13, O–Ga 3.67 | 3.00 | 0.09 | yes |
| whole | whole | −819.0416 | −803.6596 | −0.080 | O–H 0.96, O–H 0.96 | H–Ga 2.87, O–Ga 3.36 | 2.78 | 0.11 | yes |
| whole | whole | −819.0371 | −803.6596 | −0.076 | O–H 0.96, O–H 0.96 | H–Ga 2.80, O–Ga 3.64 | 3.04 | 0.10 | yes |
| whole | whole | −819.0350 | −803.6596 | −0.074 | O–H 0.96, O–H 0.96 | O–Ga 2.95, H–Ga 2.96 | 2.61 | 0.19 | yes |
| whole | whole | −819.0308 | −803.6596 | −0.069 | O–H 0.96, O–H 0.96 | H–Ga 3.28, O–Ga 3.59 | 3.22 | 0.08 | yes |
| whole | whole | −819.0236 | −803.6596 | −0.062 | O–H 0.96, O–H 0.96 | O–Ga 2.64, H–Ga 2.85 | 2.58 | 0.16 | yes |
| whole | whole | −819.0211 | −803.6596 | −0.060 | O–H 0.96, O–H 0.96 | O–Ga 2.94, H–Ga 3.05 | 2.93 | 0.08 | yes |
| whole | whole | −819.0189 | −803.6596 | −0.057 | O–H 0.96, O–H 0.96 | O–Ga 2.84, H–Ga 2.99 | 2.87 | 0.16 | yes |

#### CO₂

| Started | Ended | Energy (eV) | E_slab (eV) | Adsorption energy (eV) | Its bonds (Å) | Closest contacts (Å) | Height (Å) | Face's largest move (Å) | Counts |
| --- | --- | --- | --- | --- | --- | --- | --- | --- | --- |
| whole | whole | −828.7252 | −803.6596 | −0.309 | C–O 1.16, C–O 1.16 | C–Ga 3.59, O–Ga 3.64 | 3.41 | 0.05 | yes |
| whole | whole | −828.7190 | −803.6596 | −0.302 | C–O 1.16, C–O 1.16 | C–Ga 3.78, O–Ga 3.90 | 3.77 | 0.07 | yes |
| whole | whole | −828.7182 | −803.6596 | −0.302 | C–O 1.16, C–O 1.16 | O–Ga 3.69, C–Ga 3.79 | 3.27 | 0.12 | yes |
| whole | whole | −828.7162 | −803.6596 | −0.300 | C–O 1.16, C–O 1.16 | O–Ga 3.85, C–Ga 3.94 | 3.42 | 0.09 | yes |
| whole | whole | −828.7136 | −803.6596 | −0.297 | C–O 1.16, C–O 1.16 | C–Ga 3.75, O–Ga 3.86 | 3.35 | 0.07 | yes |
| whole | whole | −828.7132 | −803.6596 | −0.297 | C–O 1.16, C–O 1.16 | C–Ga 3.81, O–Ga 3.85 | 3.35 | 0.11 | yes |
| whole | whole | −828.7126 | −803.6596 | −0.296 | C–O 1.16, C–O 1.16 | O–Ga 3.80, C–Ga 4.00 | 3.73 | 0.10 | yes |
| whole | whole | −828.7102 | −803.6596 | −0.294 | C–O 1.16, C–O 1.16 | O–Ga 3.61, C–Ga 3.63 | 3.37 | 0.04 | yes |
| whole | whole | −828.7085 | −803.6596 | −0.292 | C–O 1.16, C–O 1.16 | O–Ga 3.79, C–Ga 3.86 | 3.80 | 0.07 | yes |
| whole | whole | −828.7076 | −803.6596 | −0.291 | C–O 1.16, C–O 1.16 | C–Ga 3.65, O–Ga 3.74 | 3.17 | 0.10 | yes |
| whole | whole | −828.7043 | −803.6596 | −0.288 | C–O 1.16, C–O 1.16 | O–Ga 3.60, C–Ga 3.64 | 3.24 | 0.06 | yes |
| whole | whole | −828.7037 | −803.6596 | −0.287 | C–O 1.16, C–O 1.16 | O–Ga 3.66, C–Ga 3.74 | 3.70 | 0.12 | yes |
| whole | whole | −828.7031 | −803.6596 | −0.287 | C–O 1.16, C–O 1.16 | C–Ga 3.84, O–Ga 3.85 | 3.44 | 0.05 | yes |
| whole | whole | −828.7016 | −803.6596 | −0.285 | C–O 1.16, C–O 1.16 | O–Ga 3.84, C–Ga 4.22 | 3.43 | 0.11 | yes |

#### CO

| Started | Ended | Energy (eV) | E_slab (eV) | Adsorption energy (eV) | Its bonds (Å) | Closest contacts (Å) | Height (Å) | Face's largest move (Å) | Counts |
| --- | --- | --- | --- | --- | --- | --- | --- | --- | --- |
| whole | whole | −819.8038 | −803.6596 | −0.105 | O–C 1.13 | O–Ga 3.81, C–Ga 3.96 | 3.84 | 0.08 | yes |
| whole | whole | −819.7911 | −803.6596 | −0.092 | O–C 1.13 | O–Ga 4.20, C–Ga 4.24 | 3.82 | 0.06 | yes |
| whole | whole | −819.7882 | −803.6596 | −0.089 | O–C 1.13 | C–Ga 3.81, O–Ga 4.00 | 3.70 | 0.09 | yes |
| whole | whole | −819.7870 | −803.6596 | −0.088 | O–C 1.13 | O–Ga 3.87, C–Ga 4.07 | 3.90 | 0.08 | yes |
| whole | whole | −819.7864 | −803.6596 | −0.087 | O–C 1.13 | O–Ga 3.90, C–Ga 4.15 | 3.91 | 0.05 | yes |
| whole | whole | −819.7835 | −803.6596 | −0.085 | O–C 1.13 | O–Ga 3.98, C–Ga 4.00 | 3.48 | 0.10 | yes |
| whole | whole | −819.7791 | −803.6596 | −0.080 | O–C 1.13 | C–Ga 3.81, O–Ga 4.24 | 3.32 | 0.07 | yes |
| whole | whole | −819.7740 | −803.6596 | −0.075 | O–C 1.13 | O–Ga 3.97, C–Ga 4.39 | 3.90 | 0.10 | yes |
| whole | whole | −819.7718 | −803.6596 | −0.073 | O–C 1.13 | O–Ga 3.90, C–Ga 3.96 | 3.64 | 0.05 | yes |
| whole | whole | −819.7674 | −803.6596 | −0.068 | O–C 1.13 | C–Ga 3.82, O–Ga 4.03 | 3.49 | 0.07 | yes |
| whole | whole | −819.7632 | −803.6596 | −0.064 | O–C 1.13 | O–Ga 3.82, C–Ga 3.91 | 3.50 | 0.06 | yes |
| whole | whole | −819.7591 | −803.6596 | −0.060 | O–C 1.13 | C–Ga 3.91, O–Ga 3.93 | 3.38 | 0.05 | yes |
| whole | whole | −819.7544 | −803.6596 | −0.055 | O–C 1.13 | C–Ga 4.05, O–Ga 4.13 | 3.41 | 0.11 | yes |
| whole | whole | −819.7471 | −803.6596 | −0.048 | O–C 1.13 | C–Ga 3.52, O–Ga 4.02 | 3.16 | 0.08 | yes |

#### NH₃

| Started | Ended | Energy (eV) | E_slab (eV) | Adsorption energy (eV) | Its bonds (Å) | Closest contacts (Å) | Height (Å) | Face's largest move (Å) | Counts |
| --- | --- | --- | --- | --- | --- | --- | --- | --- | --- |
| whole | whole | −825.0809 | −803.6596 | −0.645 | N–H 1.02, N–H 1.02, N–H 1.03 | N–Ga 2.07, H–Ga 2.59 | 1.72 | 0.82 | yes |
| whole | whole | −825.0693 | −803.6596 | −0.633 | N–H 1.02, N–H 1.02, N–H 1.02 | N–Ga 2.08, H–Ga 2.61 | 1.70 | 0.77 | yes |
| whole | whole | −825.0667 | −803.6596 | −0.630 | N–H 1.02, N–H 1.02, N–H 1.02 | N–Ga 2.08, H–Ga 2.61 | 1.67 | 0.81 | yes |
| whole | whole | −825.0572 | −803.6596 | −0.621 | N–H 1.02, N–H 1.02, N–H 1.03 | N–Ga 2.09, H–Ga 2.59 | 1.72 | 0.72 | yes |
| whole | whole | −825.0288 | −803.6596 | −0.592 | N–H 1.02, N–H 1.02, N–H 1.02 | N–Ga 2.09, H–Ga 2.60 | 1.81 | 0.76 | yes |
| whole | whole | −824.9661 | −803.6596 | −0.530 | N–H 1.02, N–H 1.02, N–H 1.02 | N–Lu 2.45, H–Ga 2.90 | 1.77 | 0.63 | yes |
| whole | whole | −824.4866 | −803.6596 | −0.050 | N–H 1.01, N–H 1.01, N–H 1.01 | H–Ga 3.06, N–Ga 3.82 | 3.23 | 0.05 | yes |
| whole | whole | −824.4858 | −803.6596 | −0.049 | N–H 1.01, N–H 1.01, N–H 1.02 | H–Ga 3.24, N–Ga 3.79 | 3.25 | 0.07 | yes |
| whole | whole | −824.4854 | −803.6596 | −0.049 | N–H 1.01, N–H 1.01, N–H 1.01 | H–Ga 2.87, N–Ga 3.67 | 3.09 | 0.10 | yes |
| whole | whole | −824.4735 | −803.6596 | −0.037 | N–H 1.01, N–H 1.01, N–H 1.01 | H–Ga 2.98, N–Ga 3.75 | 3.16 | 0.07 | yes |
| whole | whole | −824.4709 | −803.6596 | −0.035 | N–H 1.01, N–H 1.01, N–H 1.01 | H–Ga 3.13, N–Ga 3.76 | 3.08 | 0.08 | yes |
| whole | whole | −824.4666 | −803.6596 | −0.030 | N–H 1.01, N–H 1.01, N–H 1.01 | H–Ga 3.29, N–Ga 3.78 | 3.41 | 0.08 | yes |
| whole | whole | −824.4572 | −803.6596 | −0.021 | N–H 1.01, N–H 1.01, N–H 1.01 | H–Ga 2.99, N–Ga 3.78 | 3.56 | 0.05 | yes |
| whole | whole | −824.4538 | −803.6596 | −0.017 | N–H 1.01, N–H 1.01, N–H 1.01 | H–Ga 3.40, N–Ga 4.08 | 3.77 | 0.11 | yes |

For the most strongly bound try, H₂O, split, E = −821.2779 − (−803.6596) − (−15.3019) = −2.316 eV.

### Result

| Molecule | PET-MAD (eV) | Closest contacts (Å) |
| --- | --- | --- |
| H₂O, split | −2.32 | H–Ga 1.81, O–Ga 2.13 |
| NH₃ | −0.64 | N–Ga 2.07, H–Ga 2.59 |
| H₂O | −0.38 | O–Ga 2.07, H–Ga 2.53 |
| CO₂ | −0.31 | C–Ga 3.59, O–Ga 3.64 |
| CO | −0.10 | O–Ga 3.81, C–Ga 3.96 |

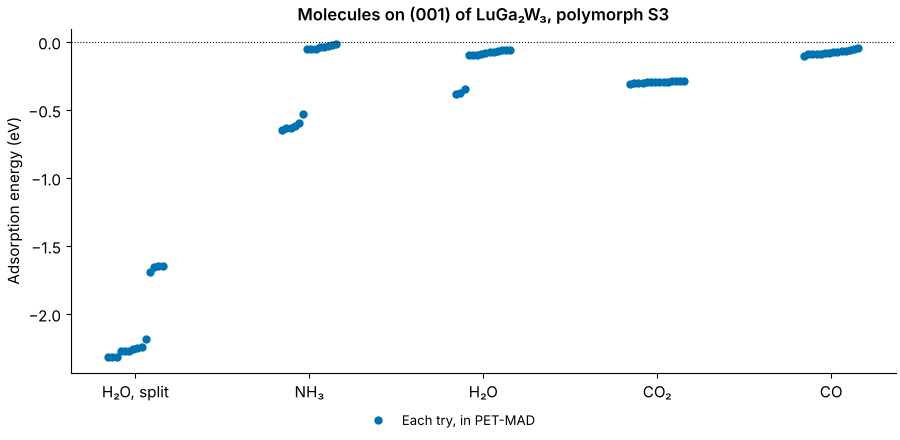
The adsorption energy at the end of each try that counts. Below zero the molecule is bound.

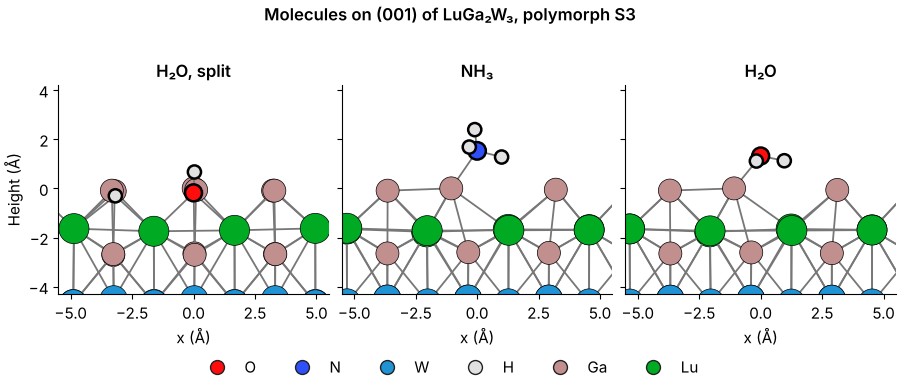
The geometries of the most strongly bound molecules in PET-MAD, seen along y, with a slice of the slab 7.2 Å deep. The molecule's atoms have heavy outlines and are drawn in front, and heights are from the face's outermost atom, which can lie outside the slice.

### Limits

These are static energies at 0 K for one molecule in each cell, with no zero-point energy or entropy. No barrier to splitting was calculated, and a search from random starts can miss the lowest site. Molecules with a spin, such as O₂, were left out, as PET-MAD has none. CO₂ was only started straight, and its lowest try stayed nearly so. Bent and bonded to the face, it might bind far more strongly. Spin–orbit coupling is left out, though it is strong in W. No try has a value in DFT, so these have no error bar.

## Native point defects in polymorph S3 of LuGa₂W₃

### The set-up

The host is state S3. Its space group is P-1, with 48 atoms in its smallest cell.

Each defect is put in a supercell of 96 atoms, whose edges are 9.40, 13.14 and 14.29 Å and whose angles are 83.4°, 92.3° and 110.5°. A defect lies 9.40 Å from its nearest image. The supercell's vectors are the rows (1, −1, 0), (−2, 0, 0) and (0, 0, −1) in the small cell's. The cell is held at the perfect crystal's size and shape, as suits a dilute defect, and all the atoms move, with no symmetry imposed.

The energies are from VASP in r²SCAN+rVV10, with plane waves to 330 eV and lighter PAW datasets than the crystal's own relaxation had, as is usual for supercells. The supercell's k-mesh is 3×2×2, with a Gaussian smearing of 0.1 eV. The atoms are relaxed on it. A mesh with one more point along each axis then gives the energies that are used, and the difference measures their error. VASP's output for the small cell, with these settings, ended as follows.

```
       N       E                     dE             d eps       ncg     rms          rms(c)
...
DAV:   7    -0.171951408352E+04   -0.29979E-02   -0.19101E-02 34860   0.119E+00    0.129E-01
DAV:   8    -0.171951567412E+04   -0.15906E-02   -0.13275E-02 34850   0.786E-01    0.104E-01
DAV:   9    -0.171951622176E+04   -0.54764E-03   -0.45917E-03 34380   0.374E-01    0.661E-02
DAV:  10    -0.171951640774E+04   -0.18597E-03   -0.16150E-03 29500   0.305E-01    0.422E-02
DAV:  11    -0.171951646336E+04   -0.55627E-04   -0.61046E-04 22120   0.181E-01    0.149E-02
DAV:  12    -0.171951656589E+04   -0.10253E-03   -0.87539E-04 21730   0.967E-02    0.342E-02
DAV:  13    -0.171951658783E+04   -0.21941E-04   -0.24089E-04 19580   0.696E-02    0.209E-02
DAV:  14    -0.171951659029E+04   -0.24562E-05   -0.14717E-04 19110   0.357E-02
   1 F= -.17195166E+04 E0= -.17194866E+04  d E =-.599468E-01

  free  energy   TOTEN  =     -1719.51659029 eV
  energy  without entropy=    -1719.45664349  energy(sigma->0) =    -1719.48661689
```

VASP's last iterations for it, and its energy in eV, were these.

```
       N       E                     dE             d eps       ncg     rms          rms(c)
...
DAV:  12    -0.343907605887E+04   -0.15028E-02   -0.20117E-02 12088   0.632E-01    0.153E-01
DAV:  13    -0.343907655679E+04   -0.49792E-03   -0.80802E-03  9504   0.503E-01    0.125E-01
DAV:  14    -0.343907686911E+04   -0.31232E-03   -0.46575E-03  8048   0.364E-01    0.730E-02
DAV:  15    -0.343907694982E+04   -0.80713E-04   -0.27814E-03  7872   0.260E-01    0.372E-02
DAV:  16    -0.343907712467E+04   -0.17485E-03   -0.25519E-03  7104   0.169E-01    0.536E-02
DAV:  17    -0.343907717775E+04   -0.53082E-04   -0.94236E-04  6544   0.117E-01
   1 F= -.34390772E+04 E0= -.34390258E+04  d E =-.102762E+00

  free  energy   TOTEN  =     -3439.07717775 eV
  energy  without entropy=    -3438.97441582  energy(sigma->0) =    -3439.02579679
```

With the second sampling of k, which measures the error of the first, it gave this.

```
   1 F= -.34390597E+04 E0= -.34390007E+04  d E =-.117981E+00
```

With these settings the largest force in the small cell was 0.083 eV/Å, so its atoms were relaxed again, which left 0.056 eV/Å on a 6×4×3 mesh. The perfect supercell's energy is −3439.0258 eV, or −35.8232 eV per atom, against −1719.4866/48 = −35.8226 from the small cell on that mesh. On the denser mesh the supercell's is −3439.0007 eV, which is the one that the defects are compared with. The runs have no spin.

A defect's formation energy is

E_f = E_defect − E_perfect − Σ n_i μ_i,

where n_i atoms of element i are added from a reservoir at the chemical potential μ_i. With no gap to speak of in these runs, the electrons screen any charge, so only neutral cells are needed.

### The chemical potentials

The potentials must add up to the crystal's energy, and mustn't be so high that another phase would grow instead. From the competing phases that the structure search had relaxed in its learned potential, those that bound this region were picked, with the pure elements, and calculated with the supercells' settings. Each takes the form that that potential puts lowest at 0 K, or a nearly equal one, so molecular elements are solids or lone molecules with no thermal energy. A phase whose cell had already been relaxed in DFT, for the crystal's stability, keeps that cell, and only its atoms move.

VASP's last line for each phase is this, with the cell that it's for.

```
Lu2Ga2          1 F= -.99495117E+02 E0= -.99487688E+02  d E =-.148591E-01
Ga10Lu6         1 F= -.34507501E+03 E0= -.34506204E+03  d E =-.259390E-01
Ga4Lu2          1 F= -.12271187E+03 E0= -.12270649E+03  d E =-.107409E-01
Ga3Lu1          1 F= -.72550555E+02 E0= -.72547978E+02  d E =-.515390E-02
Ga4             1 F= -.44131000E+02 E0= -.44128874E+02  d E =-.425191E-02
W1              1 F= -.51380535E+02 E0= -.51380155E+02  d E =-.760320E-03
Lu2             1 F= -.74594403E+02 E0= -.74586961E+02  d E =-.148844E-01
```

A phase's energy is its E0 over its atoms, and its formation energy is that less the pure elements' in the same proportions. For the crystal that is −35.8226 − (0.3333 × (−11.0322) + 0.1667 × (−37.2935) + 0.5000 × (−51.3802)) = −0.240 eV per atom.

| Phase | Space group | Energy (eV/atom) | Formation energy (eV/atom) | In the learned potential | Source |
|---|---|---|---|---|---|
| LuGa | Cmcm | −24.8719 | −0.709 | −0.657 | DFT |
| Lu₃Ga₅ | Pnma | −21.5664 | −0.686 | −0.650 | DFT |
| LuGa₂ | Imma | −20.4511 | −0.665 | −0.623 | DFT |
| LuGa₃ | Pm-3m | −18.1370 | −0.539 | −0.534 | DFT |
| Ga | Cmce | −11.0322 | 0.000 | 0.000 | DFT |
| W | Im-3m | −51.3802 | 0.000 | 0.000 | DFT |
| Lu | P6_3/mmc | −37.2935 | 0.000 | 0.000 | DFT |
| LuGa₂W₃ | P-1 | −35.8226 | −0.240 |  | DFT |

With these settings the crystal lies 93 meV per atom above a mixture of LuGa₂ and W, so no chemical potentials make it stable. A choice has to be made, and the one made here is to raise every other phase by those 93 meV per atom. The crystal then just touches that mixture, and the potentials can move only as far as the mixture's own can. This describes a metastable crystal that is kept from splitting, and a potential can exceed its pure element's by that much.

Writing Δμ for a potential less the pure element's, the crystal requires 0.3333 Δμ(Ga) + 0.1667 Δμ(Lu) + 0.5000 Δμ(W) = −0.240 eV. The region's corners are these, in eV.

| Δμ(Ga) | Δμ(Lu) | Δμ(W) | Phases that it touches |
|---|---|---|---|
| −0.40 | −0.91 | 0.09 | Lu₃Ga₅, LuGa₂, W |
| −0.07 | −1.58 | 0.09 | LuGa₂, LuGa₃, W |

Two conditions are followed in full, each the mean of the corners at one extreme. Lu-rich, where the crystal touches Lu₃Ga₅, LuGa₂ and W, has Δμ = −0.40 eV for Ga, −0.91 eV for Lu and 0.09 eV for W. Lu-poor, where the crystal touches LuGa₂, LuGa₃ and W, has Δμ = −0.07 eV for Ga, −1.58 eV for Lu and 0.09 eV for W.

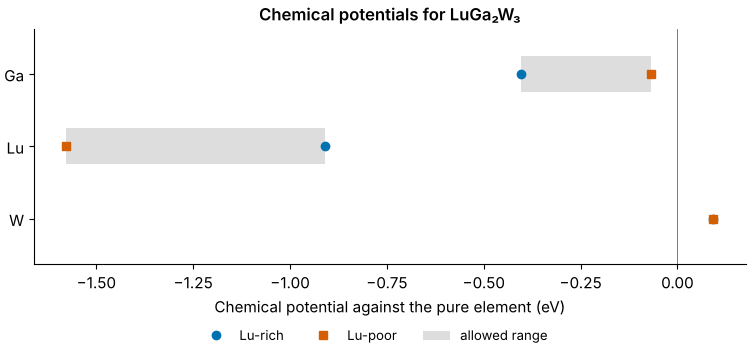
The range over which each element's chemical potential can vary, and its values under the two conditions that are used. The ranges aren't independent, since the potentials must add up to the crystal's own energy.

### Choosing each defect's site

The small cell has 24 distinct sites. Its vectors are (6.568, 0.000, 0.000), (3.283, 8.804, 0.000) and (1.639, 0.004, 14.193) Å.

| Site | Fractional coordinates | In the small cell | Nearest atom (Å) |
|---|---|---|---|
| Ga1 | 0.633 0.125 0.213 | 2 |  |
| Ga2 | 0.295 0.873 0.961 | 2 |  |
| Ga3 | 0.115 0.374 0.788 | 2 |  |
| Ga4 | 0.383 0.626 0.212 | 2 |  |
| Ga5 | 0.885 0.624 0.038 | 2 |  |
| Ga6 | 0.472 0.624 0.038 | 2 |  |
| Ga7 | 0.136 0.125 0.213 | 2 |  |
| Ga8 | 0.851 0.873 0.961 | 2 |  |
| Lu1 | 0.276 0.374 0.149 | 2 |  |
| Lu2 | 0.475 0.120 0.857 | 2 |  |
| Lu3 | 0.026 0.874 0.148 | 2 |  |
| Lu4 | 0.223 0.626 0.852 | 2 |  |
| W1 | 0.188 0.375 0.498 | 2 |  |
| W2 | 0.478 0.375 0.339 | 2 |  |
| W3 | 0.273 0.125 0.661 | 2 |  |
| W4 | 0.562 0.125 0.502 | 2 |  |
| W5 | 0.350 0.125 0.351 | 2 |  |
| W6 | 0.400 0.375 0.650 | 2 |  |
| W7 | 0.938 0.875 0.498 | 2 |  |
| W8 | 0.228 0.875 0.339 | 2 |  |
| W9 | 0.022 0.625 0.661 | 2 |  |
| W10 | 0.312 0.625 0.501 | 2 |  |
| W11 | 0.100 0.625 0.350 | 2 |  |
| W12 | 0.150 0.875 0.649 | 2 |  |

No interstitial was tried. Every vacancy and antisite was first relaxed, shaken and neutral, in the potential PET-OMat, with the far atoms held, and the lowest site of each kind went on to DFT. The table gives the energy that it returned for each, in eV, with a star where the relaxation hadn't ended. The perfect supercell's was −802.444.

| Defect | Sites | Chosen |
|---|---|---|
| Ga vacancy | Ga1 −797.909; Ga2 −798.516; Ga3 −797.878; Ga4 −797.879; Ga5 −798.438; Ga6 −798.443; Ga7 −797.898; Ga8 −798.528 | Ga8 |
| Ga-on-Lu antisite | Lu1 −799.183; Lu2 −799.186; Lu3 −799.313; Lu4 −799.346 | Lu4 |
| Ga-on-W antisite | W1 −791.711; W2 −791.929; W3 −791.914; W4 −791.721; W5 −792.027; W6 −792.046; W7 −791.718; W8 −791.919; W9 −791.928; W10 −791.712; W11 −791.983; W12 −792.022 | W6 |
| Lu vacancy | Lu1 −795.749; Lu2 −795.727; Lu3 −795.814; Lu4 −795.785 | Lu3 |
| Lu-on-Ga antisite | Ga1 −800.583; Ga2 −801.731; Ga3 −800.633; Ga4 −800.604; Ga5 −801.816; Ga6 −801.840; Ga7 −800.569; Ga8 −801.732 | Ga6 |
| Lu-on-W antisite | W1 −792.356; W2 −792.992; W3 −793.032; W4 −792.360; W5 −792.414; W6 −792.489; W7 −792.355; W8 −793.021; W9 −793.005; W10 −792.366; W11 −792.447; W12 −792.484 | W3 |
| W vacancy | W1 −786.119; W2 −786.648; W3 −786.635; W4 −786.130; W5 −787.799; W6 −787.727; W7 −786.132; W8 −786.641; W9 −786.648; W10 −786.130; W11 −787.692; W12 −787.689 | W5 |
| W-on-Ga antisite | Ga1 −809.967; Ga2 −809.882; Ga3 −809.972; Ga4 −809.975; Ga5 −809.850; Ga6 −809.856; Ga7 −809.967; Ga8 −809.884 | Ga4 |
| W-on-Lu antisite | Lu1 −808.454; Lu2 −808.387; Lu3 −808.574; Lu4 −808.605 | Lu4 |

Together these 72 relaxations took 1 min of wall time on 60 CPU cores.

### The defects, one by one

Each energy's error bar adds these in quadrature, in this order: its change with the second sampling of k, and the energy that the optimiser still expected to gain, or that of the last three steps where a large force was left. The sum goes up to the next 0.01 eV, unless it's within 0.003 eV of the one below, and is never under 0.01 eV. In VASP's lines F is the free energy and E0 the energy without smearing, which is the one used, and the count of steps starts again whenever the program did.

#### The Ga vacancy, on site Ga8

##### Charge 0

VASP printed this energy after each step of the relaxation, in eV, and then these last iterations.

```
   1 F= -.34265259E+04 E0= -.34264664E+04  d E =-.118915E+00
   1 F= -.34265869E+04 E0= -.34265288E+04  d E =-.342659E+04
   2 F= -.34266055E+04 E0= -.34265484E+04  d E =-.342661E+04
   3 F= -.34266133E+04 E0= -.34265568E+04  d E =-.342661E+04
   4 F= -.34266175E+04 E0= -.34265615E+04  d E =-.342662E+04
   5 F= -.34266203E+04 E0= -.34265641E+04  d E =-.342662E+04
   6 F= -.34266184E+04 E0= -.34265617E+04  d E =-.342662E+04
   7 F= -.34266219E+04 E0= -.34265655E+04  d E =-.342662E+04
   8 F= -.34266221E+04 E0= -.34265660E+04  d E =-.342662E+04
   9 F= -.34266225E+04 E0= -.34265664E+04  d E =-.342662E+04
   1 F= -.34266228E+04 E0= -.34265665E+04  d E =-.112597E+00

       N       E                     dE             d eps       ncg     rms          rms(c)
...
DAV:   2    -0.342662754162E+04    0.21092E-01   -0.19840E-01 15280   0.407E+00    0.358E-01
DAV:   3    -0.342662187924E+04    0.56624E-02   -0.50528E-02 14144   0.165E+00    0.185E-01
DAV:   4    -0.342662230847E+04   -0.42923E-03   -0.23847E-02 13520   0.957E-01    0.113E-01
DAV:   5    -0.342662265345E+04   -0.34498E-03   -0.77848E-03 13256   0.559E-01    0.654E-02
DAV:   6    -0.342662278642E+04   -0.13297E-03   -0.24173E-03  9928   0.217E-01    0.529E-02
DAV:   7    -0.342662280809E+04   -0.21672E-04   -0.67414E-04  6496   0.150E-01
   1 F= -.34266228E+04 E0= -.34265665E+04  d E =-.112597E+00

  free  energy   TOTEN  =     -3426.62280809 eV
  energy  without entropy=    -3426.51021092  energy(sigma->0) =    -3426.56650951
```

It started from PET-OMat's structure, slightly shaken. In 11 steps F fell by 0.10 eV, E0 ended at −3426.5665 eV, and the largest force ended at 0.044 eV/Å.

Its atoms are Ga 1 to 31, Lu 32 to 47 and W 48 to 95. These are the relaxed atoms nearest to the defect, and any others that moved far.

| Atom | From the defect (Å) | Offset x, y, z (Å) | Moved (Å) |
|---|---|---|---|
| Ga22 | 2.27 | −0.29 −2.00 1.01 | 0.27 |
| Ga4 | 2.28 | −0.04 2.04 1.02 | 0.22 |
| Ga31 | 2.38 | −0.17 0.02 −2.38 | 0.10 |
| Lu34 | 3.00 | 1.46 −0.01 2.62 | 0.04 |
| Lu35 | 3.00 | 1.47 −2.15 −1.50 | 0.05 |
| Lu37 | 3.08 | 1.45 2.22 −1.56 | 0.03 |
| Lu46 | 3.18 | −1.80 0.05 2.62 | 0.02 |
| Lu33 | 3.20 | −1.81 2.18 −1.49 | 0.01 |
| Lu47 | 3.23 | −1.79 −2.19 −1.56 | 0.04 |
| Ga2 | 3.38 | 3.38 0.06 0.00 | 0.45 |
| Ga27 | 3.69 | 2.74 2.21 1.09 | 0.20 |
| Ga18 | 3.74 | −3.74 −0.03 0.00 | 0.11 |
| Ga24 | 3.92 | −3.07 −2.17 1.09 | 0.10 |
| Ga15 | 3.95 | 3.09 0.03 −2.46 | 0.04 |

E_defect − E_perfect = −3426.5665 − (−3439.0258) = 12.459 eV.

With the second sampling of k the same atoms gave this.

```
   1 F= -.34265867E+04 E0= -.34265221E+04  d E =-.129031E+00
```

There the difference is −3426.5221 − (−3439.0007) = 12.479 eV, which is the one used, as that mesh is denser. The error bar is √(0.019² + 0.000²), which is rounded to 0.02 eV.

Against the pure elements, E_f = 12.479 + (−11.032) = 1.45 ± 0.02 eV. It becomes 1.45 + (−0.40) = 1.04 eV when Lu-rich and 1.45 + (−0.07) = 1.38 eV when Lu-poor.

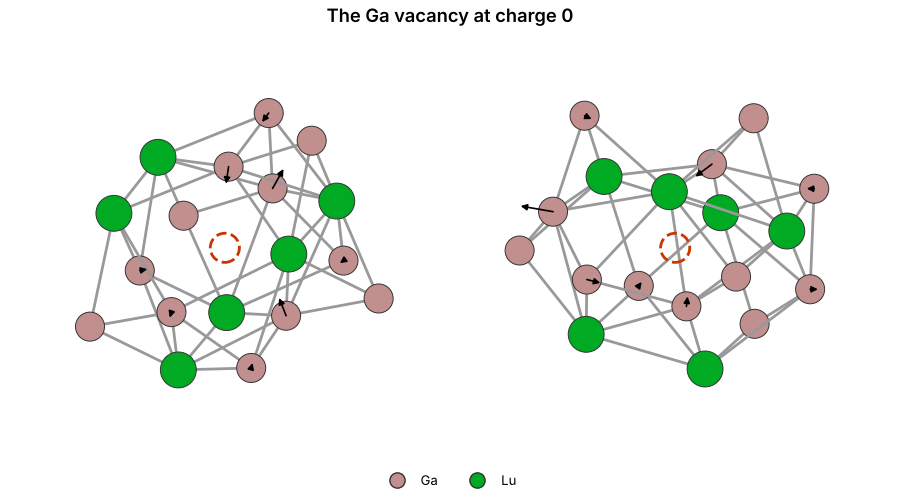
The relaxed atoms within 4.3 Å of the Ga vacancy at charge 0, in two views. The dashed ring is the site that was emptied. An arrow starts at an atom's new place and shows the move that brought it there, 2 times enlarged, where that is over 0.1 Å.

#### The Ga-on-Lu antisite, on site Lu4

##### Charge 0

VASP printed this energy after each step of the relaxation, in eV, and then these last iterations.

```
   1 F= -.34108616E+04 E0= -.34108022E+04  d E =-.118897E+00
   1 F= -.34109522E+04 E0= -.34108939E+04  d E =-.341095E+04
   2 F= -.34109762E+04 E0= -.34109187E+04  d E =-.341098E+04
   3 F= -.34109820E+04 E0= -.34109248E+04  d E =-.341098E+04
   4 F= -.34109838E+04 E0= -.34109267E+04  d E =-.341098E+04
   5 F= -.34109850E+04 E0= -.34109281E+04  d E =-.341098E+04
   6 F= -.34109861E+04 E0= -.34109294E+04  d E =-.341099E+04
   7 F= -.34109831E+04 E0= -.34109267E+04  d E =-.341098E+04
   8 F= -.34109878E+04 E0= -.34109312E+04  d E =-.341099E+04
   9 F= -.34109811E+04 E0= -.34109241E+04  d E =-.341098E+04
  10 F= -.34109895E+04 E0= -.34109328E+04  d E =-.341099E+04
  11 F= -.34109838E+04 E0= -.34109274E+04  d E =-.341098E+04
  12 F= -.34109914E+04 E0= -.34109347E+04  d E =-.341099E+04
  13 F= -.34109917E+04 E0= -.34109350E+04  d E =-.341099E+04
   1 F= -.34109925E+04 E0= -.34109358E+04  d E =-.113381E+00

       N       E                     dE             d eps       ncg     rms          rms(c)
...
DAV:   2    -0.341099601834E+04    0.31590E-01   -0.23589E-01 14632   0.400E+00    0.457E-01
DAV:   3    -0.341099117982E+04    0.48385E-02   -0.73892E-02 13528   0.184E+00    0.236E-01
DAV:   4    -0.341099160977E+04   -0.42995E-03   -0.37286E-02 13104   0.105E+00    0.139E-01
DAV:   5    -0.341099245000E+04   -0.84023E-03   -0.13201E-02 14472   0.576E-01    0.850E-02
DAV:   6    -0.341099253505E+04   -0.85050E-04   -0.27072E-03 11384   0.237E-01    0.626E-02
DAV:   7    -0.341099251724E+04    0.17815E-04   -0.68944E-04  7152   0.175E-01
   1 F= -.34109925E+04 E0= -.34109358E+04  d E =-.113381E+00

  free  energy   TOTEN  =     -3410.99251724 eV
  energy  without entropy=    -3410.87913643  energy(sigma->0) =    -3410.93582683
```

It started from PET-OMat's structure, slightly shaken. In 15 steps F fell by 0.13 eV, E0 ended at −3410.9358 eV, and the largest force ended at 0.022 eV/Å.

Its atoms are Ga 1 to 33, Lu 34 to 48 and W 49 to 96. These are the relaxed atoms nearest to the defect, and any others that moved far.

| Atom | From the defect (Å) | Offset x, y, z (Å) | Moved (Å) |
|---|---|---|---|
| Ga33 (the defect's) | 0.00 | 0.00 0.00 0.00 | 0.70 |
| W81 | 2.65 | −1.64 −0.02 −2.08 | 0.06 |
| W93 | 2.66 | 1.65 −0.01 −2.08 | 0.06 |
| Ga16 | 2.75 | −1.59 2.23 −0.22 | 0.07 |
| Ga31 | 2.76 | 1.60 2.24 −0.22 | 0.07 |
| Ga27 | 2.77 | 1.59 −2.25 −0.21 | 0.08 |
| Ga19 | 2.78 | −1.59 −2.27 −0.21 | 0.08 |
| W84 | 3.13 | 0.00 2.21 −2.22 | 0.04 |
| W78 | 3.15 | 0.00 −2.24 −2.22 | 0.05 |
| Lu48 | 3.21 | 3.14 −0.01 0.70 | 0.15 |
| Lu41 | 3.21 | −3.14 −0.01 0.70 | 0.15 |
| Ga18 | 3.33 | 1.30 2.10 2.23 | 0.18 |
| Ga10 | 3.36 | −1.32 2.11 2.25 | 0.15 |
| Ga23 | 3.36 | −1.28 −2.15 2.24 | 0.09 |

E_defect − E_perfect = −3410.9358 − (−3439.0258) = 28.090 eV.

With the second sampling of k the same atoms gave this.

```
   1 F= -.34109857E+04 E0= -.34109276E+04  d E =-.116327E+00
```

There the difference is −3410.9276 − (−3439.0007) = 28.073 eV, which is the one used, as that mesh is denser. The error bar is √(0.017² + 0.001²), which is rounded to 0.02 eV.

Against the pure elements, E_f = 28.073 − (−11.032) + (−37.293) = 1.81 ± 0.02 eV. It becomes 1.81 − (−0.40) + (−0.91) = 1.31 eV when Lu-rich and 1.81 − (−0.07) + (−1.58) = 0.30 eV when Lu-poor.

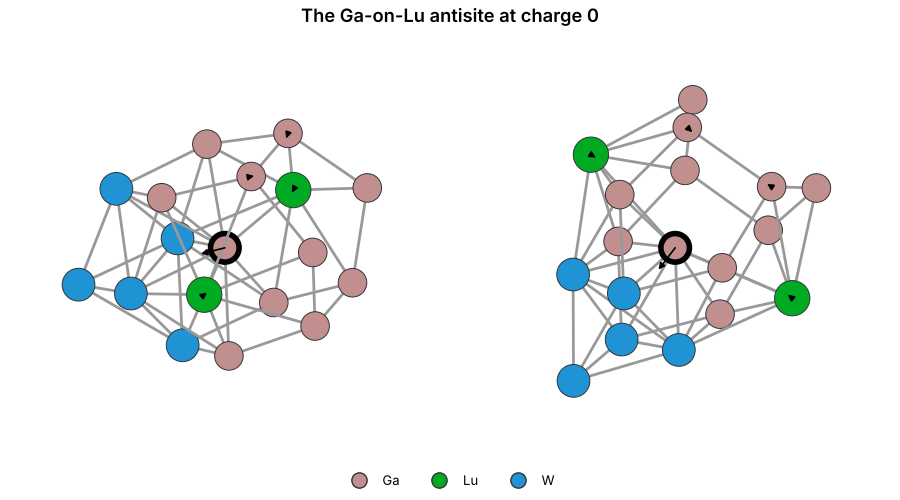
The relaxed atoms within 4.4 Å of the Ga-on-Lu antisite at charge 0, in two views. The defect's own atom has a thick black ring. An arrow starts at an atom's new place and shows the move that brought it there, at true scale, where that is over 0.1 Å.

#### The Ga-on-W antisite, on site W6

##### Charge 0

VASP printed this energy after each step of the relaxation, in eV, and then these last iterations.

```
   1 F= -.33980734E+04 E0= -.33980089E+04  d E =-.129016E+00
   1 F= -.33981563E+04 E0= -.33980917E+04  d E =-.339816E+04
   2 F= -.33981766E+04 E0= -.33981122E+04  d E =-.339818E+04
   3 F= -.33981787E+04 E0= -.33981143E+04  d E =-.339818E+04
   4 F= -.33981803E+04 E0= -.33981159E+04  d E =-.339818E+04
   1 F= -.33981803E+04 E0= -.33981159E+04  d E =-.128868E+00

       N       E                     dE             d eps       ncg     rms          rms(c)
DAV:   1    -0.339819689481E+04   -0.33982E+04   -0.98571E-01 14168   0.224E+00    0.553E-01
DAV:   2    -0.339818247973E+04    0.14415E-01   -0.10171E-01 14344   0.218E+00    0.381E-01
DAV:   3    -0.339817998421E+04    0.24955E-02   -0.27324E-02 12968   0.926E-01    0.178E-01
DAV:   4    -0.339818015232E+04   -0.16811E-03   -0.16156E-02 13424   0.712E-01    0.100E-01
DAV:   5    -0.339818031780E+04   -0.16548E-03   -0.34040E-03 10504   0.420E-01    0.665E-02
DAV:   6    -0.339818033512E+04   -0.17318E-04   -0.89873E-04  8016   0.131E-01
   1 F= -.33981803E+04 E0= -.33981159E+04  d E =-.128868E+00

  free  energy   TOTEN  =     -3398.18033512 eV
  energy  without entropy=    -3398.05146674  energy(sigma->0) =    -3398.11590093
```

It started from PET-OMat's structure, slightly shaken. In 6 steps F fell by 0.11 eV, E0 ended at −3398.1159 eV, and the largest force ended at 0.040 eV/Å.

Its atoms are Ga 1 to 33, Lu 34 to 49 and W 50 to 96. These are the relaxed atoms nearest to the defect, and any others that moved far.

| Atom | From the defect (Å) | Offset x, y, z (Å) | Moved (Å) |
|---|---|---|---|
| Ga33 (the defect's) | 0.00 | 0.00 0.00 0.00 | 0.09 |
| Ga19 | 2.57 | −1.63 −0.01 1.99 | 0.06 |
| Ga27 | 2.58 | 1.63 −0.01 1.99 | 0.06 |
| W74 | 2.67 | −1.68 0.00 −2.07 | 0.05 |
| W85 | 2.67 | 1.68 0.00 −2.07 | 0.05 |
| W93 | 2.78 | 1.68 2.21 0.23 | 0.03 |
| W76 | 2.78 | −1.67 −2.21 0.24 | 0.04 |
| W81 | 2.79 | −1.67 2.22 0.23 | 0.04 |
| W87 | 2.80 | 1.68 −2.23 0.23 | 0.04 |
| W82 | 2.91 | 0.00 2.15 −1.96 | 0.07 |
| W77 | 2.91 | 0.01 −2.16 −1.95 | 0.07 |
| W67 | 3.31 | −3.31 0.00 0.08 | 0.03 |
| W90 | 3.31 | 3.31 0.00 0.08 | 0.03 |
| Lu45 | 3.73 | 0.00 2.25 2.98 | 0.03 |

E_defect − E_perfect = −3398.1159 − (−3439.0258) = 40.910 eV.

With the second sampling of k the same atoms gave this.

```
   1 F= -.33981198E+04 E0= -.33980514E+04  d E =-.136707E+00
```

There the difference is −3398.0514 − (−3439.0007) = 40.949 eV, which is the one used, as that mesh is denser. The error bar is √(0.039² + 0.000²), which is rounded to 0.04 eV.

Against the pure elements, E_f = 40.949 − (−11.032) + (−51.380) = 0.60 ± 0.04 eV. It becomes 0.60 − (−0.40) + (0.09) = 1.10 eV when Lu-rich and 0.60 − (−0.07) + (0.09) = 0.76 eV when Lu-poor.

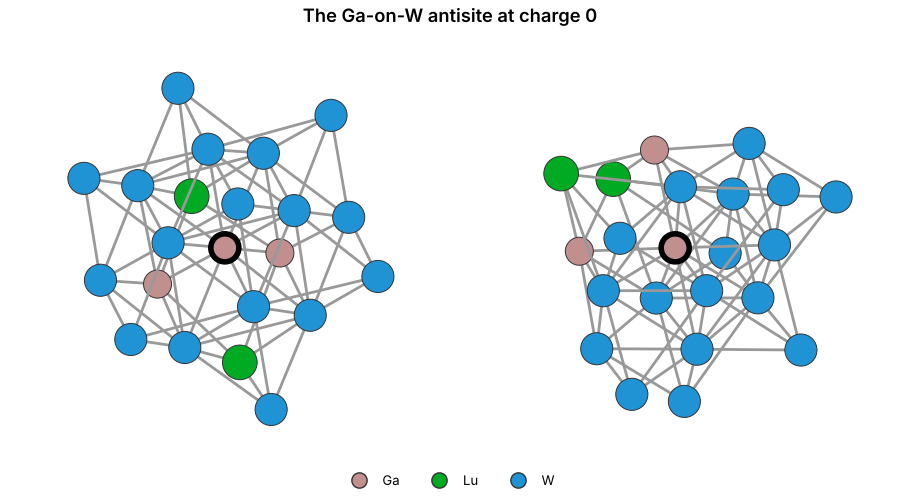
The relaxed atoms within 4.5 Å of the Ga-on-W antisite at charge 0, in two views. The defect's own atom has a thick black ring. No atom here has moved over 0.1 Å.

#### The Lu vacancy, on site Lu3

##### Charge 0

VASP printed this energy after each step of the relaxation, in eV, and then these last iterations.

```
   1 F= -.33987697E+04 E0= -.33987062E+04  d E =-.126947E+00
   1 F= -.33988547E+04 E0= -.33987942E+04  d E =-.339885E+04
   2 F= -.33988816E+04 E0= -.33988222E+04  d E =-.339888E+04
   3 F= -.33988898E+04 E0= -.33988312E+04  d E =-.339889E+04
   4 F= -.33988912E+04 E0= -.33988328E+04  d E =-.339889E+04
   5 F= -.33988908E+04 E0= -.33988328E+04  d E =-.339889E+04
   6 F= -.33988917E+04 E0= -.33988337E+04  d E =-.339889E+04
   7 F= -.33988921E+04 E0= -.33988339E+04  d E =-.339889E+04
   1 F= -.33988916E+04 E0= -.33988333E+04  d E =-.116701E+00

       N       E                     dE             d eps       ncg     rms          rms(c)
...
DAV:   2    -0.339889768731E+04    0.27264E-01   -0.22600E-01 14608   0.391E+00    0.416E-01
DAV:   3    -0.339889064890E+04    0.70384E-02   -0.56679E-02 13960   0.158E+00    0.205E-01
DAV:   4    -0.339889107461E+04   -0.42572E-03   -0.29490E-02 12704   0.879E-01    0.132E-01
DAV:   5    -0.339889145126E+04   -0.37665E-03   -0.80647E-03 12496   0.561E-01    0.763E-02
DAV:   6    -0.339889161642E+04   -0.16516E-03   -0.29518E-03 12512   0.203E-01    0.632E-02
DAV:   7    -0.339889161827E+04   -0.18465E-05   -0.41114E-04  5792   0.121E-01
   1 F= -.33988916E+04 E0= -.33988333E+04  d E =-.116701E+00

  free  energy   TOTEN  =     -3398.89161827 eV
  energy  without entropy=    -3398.77491688  energy(sigma->0) =    -3398.83326758
```

It started from PET-OMat's structure, slightly shaken. In 9 steps F fell by 0.12 eV, E0 ended at −3398.8333 eV, and the largest force ended at 0.022 eV/Å.

Its atoms are Ga 1 to 32, Lu 33 to 47 and W 48 to 95. These are the relaxed atoms nearest to the defect, and any others that moved far.

| Atom | From the defect (Å) | Offset x, y, z (Å) | Moved (Å) |
|---|---|---|---|
| Ga21 | 2.68 | 1.47 −2.06 0.88 | 0.21 |
| Ga13 | 2.68 | −1.46 −2.07 0.88 | 0.20 |
| Ga17 | 2.76 | −1.51 2.11 0.93 | 0.16 |
| Ga9 | 2.78 | 1.52 2.14 0.92 | 0.15 |
| Ga10 | 2.95 | −1.34 −0.02 −2.63 | 0.14 |
| Ga18 | 2.96 | 1.35 −0.02 −2.63 | 0.12 |
| Ga12 | 3.02 | 1.34 2.23 −1.53 | 0.13 |
| Ga20 | 3.03 | −1.36 2.23 −1.53 | 0.11 |
| W79 | 3.20 | 1.62 0.02 2.75 | 0.04 |
| Lu39 | 3.20 | −3.20 0.05 −0.05 | 0.08 |
| W67 | 3.20 | −1.62 0.02 2.76 | 0.04 |
| Lu46 | 3.20 | 3.20 0.05 −0.05 | 0.09 |
| Ga24 | 3.32 | 1.93 −2.19 −1.57 | 0.01 |
| Ga6 | 3.32 | −1.94 −2.19 −1.56 | 0.02 |

E_defect − E_perfect = −3398.8333 − (−3439.0258) = 40.193 eV.

With the second sampling of k the same atoms gave this.

```
   1 F= -.33988738E+04 E0= -.33988125E+04  d E =-.122741E+00
```

There the difference is −3398.8125 − (−3439.0007) = 40.188 eV, which is the one used, as that mesh is denser. The error bar is √(0.004² + 0.001²), which is rounded to 0.01 eV.

Against the pure elements, E_f = 40.188 + (−37.293) = 2.89 ± 0.01 eV. It becomes 2.89 + (−0.91) = 1.99 eV when Lu-rich and 2.89 + (−1.58) = 1.32 eV when Lu-poor.

#### The Lu-on-Ga antisite, on site Ga6

##### Charge 0

VASP printed this energy after each step of the relaxation, in eV, and then these last iterations.

```
   1 F= -.34631991E+04 E0= -.34631383E+04  d E =-.121613E+00
   1 F= -.34633223E+04 E0= -.34632614E+04  d E =-.346332E+04
   2 F= -.34633393E+04 E0= -.34632784E+04  d E =-.346334E+04
   3 F= -.34633431E+04 E0= -.34632824E+04  d E =-.346334E+04
   4 F= -.34633439E+04 E0= -.34632832E+04  d E =-.346334E+04
   5 F= -.34633456E+04 E0= -.34632848E+04  d E =-.346335E+04
   6 F= -.34633459E+04 E0= -.34632851E+04  d E =-.346335E+04
   7 F= -.34633464E+04 E0= -.34632857E+04  d E =-.346335E+04
   8 F= -.34633465E+04 E0= -.34632858E+04  d E =-.346335E+04
   9 F= -.34633467E+04 E0= -.34632859E+04  d E =-.346335E+04
   1 F= -.34633468E+04 E0= -.34632860E+04  d E =-.121460E+00

       N       E                     dE             d eps       ncg     rms          rms(c)
DAV:   1    -0.346335513691E+04   -0.34634E+04   -0.25522E-01 13968   0.151E+00    0.358E-01
DAV:   2    -0.346334757441E+04    0.75625E-02   -0.40030E-02 14528   0.165E+00    0.229E-01
DAV:   3    -0.346334648951E+04    0.10849E-02   -0.11666E-02 12144   0.718E-01    0.111E-01
DAV:   4    -0.346334671757E+04   -0.22806E-03   -0.66569E-03 11936   0.404E-01    0.662E-02
DAV:   5    -0.346334677071E+04   -0.53135E-04   -0.14082E-03  9696   0.254E-01
   1 F= -.34633468E+04 E0= -.34632860E+04  d E =-.121460E+00

  free  energy   TOTEN  =     -3463.34677071 eV
  energy  without entropy=    -3463.22531050  energy(sigma->0) =    -3463.28604060
```

It started from PET-OMat's structure, slightly shaken. In 11 steps F fell by 0.15 eV, E0 ended at −3463.2860 eV, and the largest force ended at 0.046 eV/Å.

Its atoms are Ga 1 to 31, Lu 32 to 48 and W 49 to 96. These are the relaxed atoms nearest to the defect, and any others that moved far.

| Atom | From the defect (Å) | Offset x, y, z (Å) | Moved (Å) |
|---|---|---|---|
| Lu40 (the defect's) | 0.00 | 0.00 0.00 0.00 | 0.99 |
| Ga29 | 2.66 | 0.66 −2.34 −1.06 | 0.29 |
| Ga21 | 2.67 | 0.72 0.00 2.57 | 0.05 |
| Ga18 | 2.67 | 0.79 2.32 −1.07 | 0.31 |
| Ga6 | 2.98 | −2.98 −0.05 0.06 | 0.11 |
| Lu44 | 3.00 | −0.94 −0.02 −2.85 | 0.27 |
| Lu43 | 3.04 | −0.93 2.30 1.76 | 0.18 |
| Lu41 | 3.06 | −0.95 −2.34 1.73 | 0.15 |
| Ga10 | 3.18 | −2.18 2.07 −1.03 | 0.25 |
| Ga23 | 3.21 | −2.14 −2.16 −1.02 | 0.15 |
| Lu48 | 3.44 | 2.31 0.00 −2.55 | 0.06 |
| Ga22 | 3.53 | 3.53 0.00 0.08 | 0.17 |
| Lu45 | 3.54 | 2.30 −2.19 1.56 | 0.08 |
| Lu47 | 3.55 | 2.31 2.22 1.54 | 0.05 |

E_defect − E_perfect = −3463.2860 − (−3439.0258) = −24.260 eV.

With the second sampling of k the same atoms gave this.

```
   1 F= -.34633265E+04 E0= -.34632648E+04  d E =-.123370E+00
```

There the difference is −3463.2648 − (−3439.0007) = −24.264 eV, which is the one used, as that mesh is denser. The error bar is √(0.004² + 0.001²), which is rounded to 0.01 eV.

Against the pure elements, E_f = −24.264 + (−11.032) − (−37.293) = 2.00 ± 0.01 eV. It becomes 2.00 + (−0.40) − (−0.91) = 2.50 eV when Lu-rich and 2.00 + (−0.07) − (−1.58) = 3.51 eV when Lu-poor.

#### The Lu-on-W antisite, on site W3

##### Charge 0

VASP printed this energy after each step of the relaxation, in eV, and then these last iterations.

```
   1 F= -.34239791E+04 E0= -.34239095E+04  d E =-.139289E+00
   1 F= -.34240671E+04 E0= -.34239988E+04  d E =-.342407E+04
   2 F= -.34240847E+04 E0= -.34240165E+04  d E =-.342408E+04
   3 F= -.34240860E+04 E0= -.34240178E+04  d E =-.342409E+04
   4 F= -.34240865E+04 E0= -.34240183E+04  d E =-.342409E+04
   5 F= -.34240869E+04 E0= -.34240187E+04  d E =-.342409E+04
   6 F= -.34240873E+04 E0= -.34240190E+04  d E =-.342409E+04
   1 F= -.34240875E+04 E0= -.34240191E+04  d E =-.136787E+00

       N       E                     dE             d eps       ncg     rms          rms(c)
...
DAV:   2    -0.342409467688E+04    0.12140E-01   -0.16848E-01 16088   0.389E+00    0.366E-01
DAV:   3    -0.342408667334E+04    0.80035E-02   -0.44364E-02 13352   0.164E+00    0.183E-01
DAV:   4    -0.342408718727E+04   -0.51393E-03   -0.18894E-02 13936   0.831E-01    0.109E-01
DAV:   5    -0.342408734797E+04   -0.16071E-03   -0.62038E-03 12440   0.543E-01    0.754E-02
DAV:   6    -0.342408748672E+04   -0.13874E-03   -0.21021E-03 11552   0.188E-01    0.610E-02
DAV:   7    -0.342408750638E+04   -0.19656E-04   -0.49489E-04  6208   0.123E-01
   1 F= -.34240875E+04 E0= -.34240191E+04  d E =-.136787E+00

  free  energy   TOTEN  =     -3424.08750638 eV
  energy  without entropy=    -3423.95071969  energy(sigma->0) =    -3424.01911303
```

It started from PET-OMat's structure, slightly shaken. In 8 steps F fell by 0.11 eV, E0 ended at −3424.0191 eV, and the largest force ended at 0.018 eV/Å.

Its atoms are Ga 1 to 32, Lu 33 to 49 and W 50 to 96. These are the relaxed atoms nearest to the defect, and any others that moved far.

| Atom | From the defect (Å) | Offset x, y, z (Å) | Moved (Å) |
|---|---|---|---|
| Lu49 (the defect's) | 0.00 | 0.00 0.00 0.00 | 0.09 |
| Ga15 | 2.83 | 0.00 −2.25 1.72 | 0.06 |
| Ga19 | 2.84 | −0.01 2.25 1.73 | 0.06 |
| W78 | 2.84 | 1.69 2.27 −0.26 | 0.09 |
| W73 | 2.84 | 1.68 −2.28 −0.26 | 0.09 |
| W61 | 2.85 | −1.70 −2.27 −0.26 | 0.09 |
| W67 | 2.85 | −1.70 2.27 −0.25 | 0.09 |
| W76 | 2.91 | 1.68 0.00 −2.38 | 0.06 |
| W88 | 2.92 | −1.69 0.00 −2.38 | 0.06 |
| Lu38 | 3.20 | −1.67 0.03 2.73 | 0.10 |
| W74 | 3.24 | 0.00 2.20 −2.38 | 0.00 |
| W68 | 3.25 | −0.01 −2.20 −2.39 | 0.00 |
| Lu42 | 3.25 | 1.65 −0.06 2.80 | 0.11 |
| W87 | 3.28 | 3.27 0.01 −0.10 | 0.01 |

E_defect − E_perfect = −3424.0191 − (−3439.0258) = 15.007 eV.

With the second sampling of k the same atoms gave this.

```
   1 F= -.34240361E+04 E0= -.34239602E+04  d E =-.151753E+00
```

There the difference is −3423.9602 − (−3439.0007) = 15.040 eV, which is the one used, as that mesh is denser. The error bar is √(0.034² + 0.000²), which is rounded to 0.04 eV.

Against the pure elements, E_f = 15.040 − (−37.293) + (−51.380) = 0.95 ± 0.04 eV. It becomes 0.95 − (−0.91) + (0.09) = 1.96 eV when Lu-rich and 0.95 − (−1.58) + (0.09) = 2.62 eV when Lu-poor.

#### The W vacancy, on site W5

##### Charge 0

VASP printed this energy after each step of the relaxation, in eV, and then these last iterations.

```
   1 F= -.33849887E+04 E0= -.33849172E+04  d E =-.143004E+00
   1 F= -.33851081E+04 E0= -.33850381E+04  d E =-.338511E+04
   2 F= -.33851286E+04 E0= -.33850591E+04  d E =-.338513E+04
   3 F= -.33851328E+04 E0= -.33850636E+04  d E =-.338513E+04
   4 F= -.33851336E+04 E0= -.33850646E+04  d E =-.338513E+04
   5 F= -.33851343E+04 E0= -.33850653E+04  d E =-.338513E+04
   6 F= -.33851348E+04 E0= -.33850658E+04  d E =-.338513E+04
   1 F= -.33851351E+04 E0= -.33850661E+04  d E =-.138086E+00

       N       E                     dE             d eps       ncg     rms          rms(c)
...
DAV:   2    -0.338514956870E+04    0.24977E-01   -0.34039E-01 16056   0.504E+00    0.499E-01
DAV:   3    -0.338513376842E+04    0.15800E-01   -0.10096E-01 14416   0.278E+00    0.233E-01
DAV:   4    -0.338513431582E+04   -0.54740E-03   -0.34099E-02 13056   0.109E+00    0.144E-01
DAV:   5    -0.338513489082E+04   -0.57500E-03   -0.10492E-02 13960   0.569E-01    0.891E-02
DAV:   6    -0.338513505805E+04   -0.16723E-03   -0.26658E-03 11536   0.227E-01    0.637E-02
DAV:   7    -0.338513509838E+04   -0.40338E-04   -0.73538E-04  7248   0.169E-01
   1 F= -.33851351E+04 E0= -.33850661E+04  d E =-.138086E+00

  free  energy   TOTEN  =     -3385.13509838 eV
  energy  without entropy=    -3384.99701215  energy(sigma->0) =    -3385.06605527
```

It started from PET-OMat's structure, slightly shaken. In 8 steps F fell by 0.15 eV, E0 ended at −3385.0661 eV, and the largest force ended at 0.027 eV/Å.

Its atoms are Ga 1 to 32, Lu 33 to 48 and W 49 to 95. These are the relaxed atoms nearest to the defect, and any others that moved far.

| Atom | From the defect (Å) | Offset x, y, z (Å) | Moved (Å) |
|---|---|---|---|
| Ga17 | 2.10 | 1.30 0.00 −1.65 | 0.45 |
| Ga25 | 2.10 | −1.30 0.00 −1.65 | 0.45 |
| W76 | 2.61 | 1.61 0.00 2.06 | 0.08 |
| W87 | 2.61 | −1.61 0.00 2.06 | 0.08 |
| W56 | 2.79 | −1.67 −2.23 −0.14 | 0.05 |
| W74 | 2.79 | 1.66 2.23 −0.13 | 0.05 |
| W68 | 2.79 | 1.67 −2.23 −0.14 | 0.05 |
| W62 | 2.79 | −1.68 2.23 −0.13 | 0.06 |
| W67 | 2.96 | 0.00 −2.16 2.02 | 0.07 |
| W73 | 2.97 | 0.00 2.17 2.03 | 0.07 |
| W88 | 3.28 | 3.28 0.00 −0.02 | 0.02 |
| W65 | 3.28 | −3.28 −0.01 −0.02 | 0.01 |
| Lu41 | 3.68 | 0.00 2.25 −2.91 | 0.08 |
| Lu39 | 3.71 | 0.00 −2.20 −2.98 | 0.06 |

E_defect − E_perfect = −3385.0661 − (−3439.0258) = 53.960 eV.

With the second sampling of k the same atoms gave this.

```
   1 F= -.33850982E+04 E0= -.33850243E+04  d E =-.147776E+00
```

There the difference is −3385.0243 − (−3439.0007) = 53.976 eV, which is the one used, as that mesh is denser. The error bar is √(0.017² + 0.000²), which is rounded to 0.02 eV.

Against the pure elements, E_f = 53.976 + (−51.380) = 2.60 ± 0.02 eV. It becomes 2.60 + (0.09) = 2.69 eV when Lu-rich and 2.60 + (0.09) = 2.69 eV when Lu-poor.

#### The W-on-Ga antisite, on site Ga4

##### Charge 0

VASP printed this energy after each step of the relaxation, in eV, and then these last iterations.

```
   1 F= -.34763609E+04 E0= -.34762936E+04  d E =-.134658E+00
   1 F= -.34765241E+04 E0= -.34764610E+04  d E =-.347652E+04
   2 F= -.34765529E+04 E0= -.34764898E+04  d E =-.347655E+04
   3 F= -.34765555E+04 E0= -.34764924E+04  d E =-.347656E+04
   4 F= -.34765576E+04 E0= -.34764946E+04  d E =-.347656E+04
   5 F= -.34765590E+04 E0= -.34764962E+04  d E =-.347656E+04
   6 F= -.34765593E+04 E0= -.34764963E+04  d E =-.347656E+04
   7 F= -.34765602E+04 E0= -.34764972E+04  d E =-.347656E+04
   1 F= -.34765604E+04 E0= -.34764974E+04  d E =-.125934E+00

       N       E                     dE             d eps       ncg     rms          rms(c)
...
DAV:   2    -0.347656386054E+04    0.12013E-01   -0.11044E-01 14496   0.285E+00    0.383E-01
DAV:   3    -0.347656002696E+04    0.38336E-02   -0.29521E-02 12264   0.154E+00    0.219E-01
DAV:   4    -0.347656017897E+04   -0.15201E-03   -0.23578E-02 13168   0.754E-01    0.116E-01
DAV:   5    -0.347656037257E+04   -0.19360E-03   -0.52710E-03 10432   0.415E-01    0.841E-02
DAV:   6    -0.347656044812E+04   -0.75547E-04   -0.20395E-03 11008   0.157E-01    0.600E-02
DAV:   7    -0.347656041276E+04    0.35362E-04   -0.41434E-04  5928   0.157E-01
   1 F= -.34765604E+04 E0= -.34764974E+04  d E =-.125934E+00

  free  energy   TOTEN  =     -3476.56041276 eV
  energy  without entropy=    -3476.43447912  energy(sigma->0) =    -3476.49744594
```

It started from PET-OMat's structure, slightly shaken. In 9 steps F fell by 0.20 eV, E0 ended at −3476.4974 eV, and the largest force ended at 0.025 eV/Å.

Its atoms are Ga 1 to 31, Lu 32 to 47 and W 48 to 96. These are the relaxed atoms nearest to the defect, and any others that moved far.

| Atom | From the defect (Å) | Offset x, y, z (Å) | Moved (Å) |
|---|---|---|---|
| W72 (the defect's) | 0.00 | 0.00 0.00 0.00 | 0.12 |
| W95 | 2.50 | 1.65 −0.04 1.88 | 0.05 |
| W83 | 2.50 | −1.66 −0.04 1.88 | 0.03 |
| Ga23 | 2.60 | 0.22 −0.04 −2.59 | 0.06 |
| W80 | 2.77 | 0.00 2.18 1.72 | 0.04 |
| W74 | 2.84 | −0.01 −2.25 1.73 | 0.05 |
| Lu42 | 2.92 | −1.63 2.16 −1.09 | 0.06 |
| Lu40 | 2.98 | −1.62 −2.26 −1.07 | 0.05 |
| Lu44 | 2.99 | 1.62 −2.26 −1.09 | 0.06 |
| Lu46 | 3.00 | 1.63 2.24 −1.17 | 0.08 |
| Ga28 | 3.21 | 3.21 −0.02 −0.13 | 0.08 |
| Ga13 | 3.22 | −3.22 −0.03 −0.14 | 0.07 |
| Ga21 | 3.99 | 3.01 −0.04 −2.61 | 0.03 |
| W82 | 4.01 | −0.01 −0.04 4.01 | 0.03 |

E_defect − E_perfect = −3476.4974 − (−3439.0258) = −37.472 eV.

With the second sampling of k the same atoms gave this.

```
   1 F= -.34765247E+04 E0= -.34764567E+04  d E =-.136123E+00
```

There the difference is −3476.4567 − (−3439.0007) = −37.456 eV, which is the one used, as that mesh is denser. The error bar is √(0.016² + 0.000²), which is rounded to 0.02 eV.

Against the pure elements, E_f = −37.456 + (−11.032) − (−51.380) = 2.89 ± 0.02 eV. It becomes 2.89 + (−0.40) − (0.09) = 2.40 eV when Lu-rich and 2.89 + (−0.07) − (0.09) = 2.73 eV when Lu-poor.

#### The W-on-Lu antisite, on site Lu4

##### Charge 0

VASP printed this energy after each step of the relaxation, in eV, and then these last iterations.

```
   1 F= -.34500583E+04 E0= -.34499904E+04  d E =-.135793E+00
   1 F= -.34501821E+04 E0= -.34501148E+04  d E =-.345018E+04
   2 F= -.34501995E+04 E0= -.34501329E+04  d E =-.345020E+04
   3 F= -.34502037E+04 E0= -.34501373E+04  d E =-.345020E+04
   4 F= -.34502060E+04 E0= -.34501398E+04  d E =-.345021E+04
   5 F= -.34502093E+04 E0= -.34501433E+04  d E =-.345021E+04
   6 F= -.34502110E+04 E0= -.34501455E+04  d E =-.345021E+04
   7 F= -.34502140E+04 E0= -.34501487E+04  d E =-.345021E+04
   8 F= -.34502157E+04 E0= -.34501504E+04  d E =-.345022E+04
   9 F= -.34502163E+04 E0= -.34501511E+04  d E =-.345022E+04
  10 F= -.34502173E+04 E0= -.34501522E+04  d E =-.345022E+04
  11 F= -.34502177E+04 E0= -.34501528E+04  d E =-.345022E+04
  12 F= -.34502188E+04 E0= -.34501541E+04  d E =-.345022E+04
  13 F= -.34502189E+04 E0= -.34501544E+04  d E =-.345022E+04
   1 F= -.34502197E+04 E0= -.34501550E+04  d E =-.129481E+00

       N       E                     dE             d eps       ncg     rms          rms(c)
...
DAV:   3    -0.345021386020E+04    0.11705E-01   -0.30306E-01 12984   0.240E+00    0.414E-01
DAV:   4    -0.345021703270E+04   -0.31725E-02   -0.11388E-01 13208   0.152E+00    0.233E-01
DAV:   5    -0.345021950426E+04   -0.24716E-02   -0.35497E-02 14600   0.841E-01    0.163E-01
DAV:   6    -0.345021964160E+04   -0.13733E-03   -0.62905E-03 14072   0.374E-01    0.113E-01
DAV:   7    -0.345021963929E+04    0.23019E-05   -0.21489E-03 11448   0.285E-01    0.530E-02
DAV:   8    -0.345021970659E+04   -0.67292E-04   -0.10462E-03  8200   0.239E-01
   1 F= -.34502197E+04 E0= -.34501550E+04  d E =-.129481E+00

  free  energy   TOTEN  =     -3450.21970659 eV
  energy  without entropy=    -3450.09022588  energy(sigma->0) =    -3450.15496623
```

It started from PET-OMat's structure, slightly shaken. In 15 steps F fell by 0.16 eV, E0 ended at −3450.1550 eV, and the largest force ended at 0.024 eV/Å.

Its atoms are Ga 1 to 32, Lu 33 to 47 and W 48 to 96. These are the relaxed atoms nearest to the defect, and any others that moved far.

| Atom | From the defect (Å) | Offset x, y, z (Å) | Moved (Å) |
|---|---|---|---|
| W72 (the defect's) | 0.00 | 0.00 0.00 0.00 | 0.71 |
| W81 | 2.59 | −1.63 −0.01 −2.01 | 0.01 |
| W93 | 2.59 | 1.64 −0.01 −2.01 | 0.01 |
| Ga16 | 2.74 | −1.63 2.20 −0.20 | 0.03 |
| Ga31 | 2.75 | 1.64 2.20 −0.20 | 0.03 |
| Ga27 | 2.75 | 1.63 −2.21 −0.20 | 0.03 |
| Ga19 | 2.76 | −1.62 −2.22 −0.20 | 0.03 |
| W84 | 3.11 | 0.00 2.22 −2.18 | 0.03 |
| W78 | 3.13 | 0.01 −2.24 −2.18 | 0.03 |
| Lu40 | 3.29 | −3.20 −0.01 0.74 | 0.10 |
| Lu47 | 3.30 | 3.21 −0.01 0.74 | 0.09 |
| Ga18 | 3.31 | 1.30 2.08 2.23 | 0.19 |
| Ga23 | 3.33 | −1.30 −2.10 2.23 | 0.12 |
| Ga10 | 3.33 | −1.32 2.09 2.23 | 0.16 |

E_defect − E_perfect = −3450.1550 − (−3439.0258) = −11.129 eV.

With the second sampling of k the same atoms gave this.

```
   1 F= -.34501841E+04 E0= -.34501128E+04  d E =-.142654E+00
```

There the difference is −3450.1128 − (−3439.0007) = −11.112 eV, which is the one used, as that mesh is denser. The error bar is √(0.017² + 0.000²), which is rounded to 0.02 eV.

Against the pure elements, E_f = −11.112 + (−37.293) − (−51.380) = 2.97 ± 0.02 eV. It becomes 2.97 + (−0.91) − (0.09) = 1.97 eV when Lu-rich and 2.97 + (−1.58) − (0.09) = 1.30 eV when Lu-poor.

### All the formation energies

| Defect | Lu-rich (eV) | Lu-poor (eV) | Error bar (eV) |
|---|---|---|---|
| Ga vacancy | 1.04 | 1.38 | 0.02 |
| Ga-on-Lu antisite | 1.31 | 0.30 | 0.02 |
| Ga-on-W antisite | 1.10 | 0.76 | 0.04 |
| Lu vacancy | 1.99 | 1.32 | 0.01 |
| Lu-on-Ga antisite | 2.50 | 3.51 | 0.01 |
| Lu-on-W antisite | 1.96 | 2.62 | 0.04 |
| W vacancy | 2.69 | 2.69 | 0.02 |
| W-on-Ga antisite | 2.40 | 2.73 | 0.02 |
| W-on-Lu antisite | 1.97 | 1.30 | 0.02 |

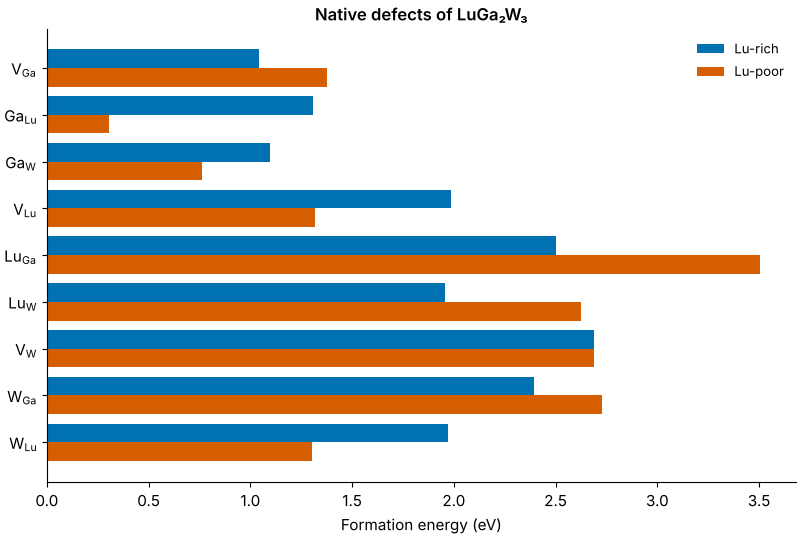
Each defect's formation energy under Lu-rich and Lu-poor conditions. V is a vacancy. A pair of elements is an atom of the first on a site of the second.

### Disorder that keeps the composition

A set of defects that keeps the composition has an energy that depends on no chemical potential. Its members are far apart. In its error bar their changes with k add with their signs.

| Set | Defects | Their E_f against the pure elements (eV) | Sum (eV) | For each defect (eV) |
|---|---|---|---|---|
| Ga–W exchange | Ga-on-W antisite, W-on-Ga antisite | (0.60) + (2.89) | 3.49 ± 0.06 | 1.75 |
| Ga–Lu exchange | Ga-on-Lu antisite, Lu-on-Ga antisite | (1.81) + (2.00) | 3.81 ± 0.03 | 1.90 |
| Lu–W exchange | Lu-on-W antisite, W-on-Lu antisite | (0.95) + (2.97) | 3.93 ± 0.06 | 1.96 |
| Schottky set | 2 × Ga vacancy, Lu vacancy, 3 × W vacancy | 2 × (1.45) + (2.89) + 3 × (2.60), with 6 atoms returned to the crystal at −0.240 each | 12.14 ± 0.09 | 2.02 |

### Limits

The supercell has 96 atoms, and no larger one was tried. Each kind was calculated on one site, from one start. Clusters and impurities are left out, so the cheapest defect is only that among defects of single atoms. The error bars cover the k-points, and the unfinished relaxation, and leave out the cell's size, the functional and any lower minimum that no start found.
